# Simulated properties of Rb3SrCaCdCl9, polymorph F4 (part 5 of 7)

The nominal charges in Rb3SrCaCdCl9 are Rb +1, Sr +2, Ca +2, Cd +2 and Cl -1. A structure search gave the polymorphs and their orderings their names. “The learned potential” is the interatomic potential of that search. PET-MAD and PET-OMat are open learned potentials, and are named wherever they're used. Our DFT code, like VASP, is a plane-wave DFT code. These logs supplement a report on the compound, whose other calculations supply the inputs that aren't derived here.

F4-294, an ordering of polymorph F4, as relaxed in r²SCAN+rVV10 with no U, in fractional coordinates:
P1; a 10.451, b 12.120, c 16.546, α 82.1, β 71.6, γ 64.5
Rb 0.828 0.007 0.337
Rb 0.009 0.998 0.999
Rb 0.626 0.000 0.668
Rb 0.913 0.506 0.669
Rb 0.250 0.508 0.998
Rb 0.081 0.502 0.333
Rb 0.341 0.003 0.337
Rb 0.502 0.995 0.999
Rb 0.164 0.999 0.668
Rb 0.419 0.509 0.664
Rb 0.733 0.507 0.004
Rb 0.575 0.502 0.330
Sr 0.124 0.754 0.496
Sr 0.784 0.759 0.172
Sr 0.703 0.254 0.837
Sr 0.044 0.246 0.165
Ca 0.208 0.253 0.831
Ca 0.957 0.749 0.834
Ca 0.375 0.248 0.499
Ca 0.870 0.259 0.502
Cd 0.292 0.747 0.162
Cd 0.534 0.258 0.170
Cd 0.622 0.752 0.505
Cd 0.453 0.756 0.834
Cl 0.835 0.996 0.841
Cl 0.006 0.011 0.493
Cl 0.170 0.989 0.163
Cl 0.430 0.752 0.999
Cl 0.715 0.757 0.797
Cl 0.073 0.750 0.120
Cl 0.143 0.749 0.322
Cl 0.838 0.756 0.547
Cl 0.102 0.752 0.670
Cl 0.415 0.504 0.167
Cl 0.084 0.502 0.828
Cl 0.253 0.495 0.500
Cl 0.143 0.256 0.456
Cl 0.937 0.256 0.885
Cl 0.520 0.253 0.331
Cl 0.545 0.258 0.011
Cl 0.229 0.244 0.665
Cl 0.277 0.253 0.215
Cl 0.328 0.999 0.836
Cl 0.495 0.998 0.500
Cl 0.657 0.016 0.169
Cl 0.813 0.745 0.998
Cl 0.193 0.752 0.870
Cl 0.503 0.754 0.208
Cl 0.767 0.755 0.346
Cl 0.411 0.748 0.459
Cl 0.478 0.761 0.669
Cl 0.912 0.503 0.170
Cl 0.575 0.516 0.832
Cl 0.743 0.509 0.508
Cl 0.603 0.248 0.542
Cl 0.476 0.253 0.782
Cl 0.881 0.260 0.338
Cl 0.204 0.252 0.993
Cl 0.865 0.254 0.665
Cl 0.797 0.254 0.124
Rb has 8 Cl at 3.27–3.94 Å; Sr has 6 Cl at 2.80–2.86 Å; Ca has 6 Cl at 2.66–2.78 Å; Cd has 6 Cl at 2.58–2.70 Å.
By those neighbours, the Rb polyhedra share corners, edges and faces with one another and form a three-dimensional network; the Sr polyhedra share corners with one another and form isolated groups; the Ca polyhedra share corners with one another and form chains; the Cd polyhedra share corners with one another and form isolated groups. All the bonds between cations and anions together form a three-dimensional network.

F4-1518, an ordering of polymorph F4, as relaxed in r²SCAN+rVV10 with no U, in fractional coordinates:
P1; a 10.495, b 12.033, c 16.583, α 82.0, β 72.1, γ 64.3
Rb 0.147 0.983 0.688
Rb 0.002 0.986 0.009
Rb 0.340 0.989 0.334
Rb 0.098 0.502 0.316
Rb 0.744 0.512 0.000
Rb 0.927 0.514 0.663
Rb 0.621 0.989 0.676
Rb 0.490 0.986 0.013
Rb 0.829 0.993 0.334
Rb 0.596 0.499 0.316
Rb 0.248 0.511 0.995
Rb 0.436 0.511 0.653
Sr 0.202 0.250 0.833
Sr 0.133 0.744 0.499
Sr 0.699 0.249 0.835
Sr 0.883 0.252 0.500
Ca 0.383 0.238 0.496
Ca 0.541 0.248 0.168
Ca 0.793 0.747 0.168
Ca 0.044 0.245 0.164
Cd 0.293 0.747 0.162
Cd 0.948 0.750 0.836
Cd 0.451 0.749 0.833
Cd 0.628 0.751 0.499
Cl 0.673 0.996 0.173
Cl 0.503 0.989 0.483
Cl 0.338 0.987 0.846
Cl 0.198 0.249 0.004
Cl 0.275 0.239 0.208
Cl 0.927 0.241 0.893
Cl 0.240 0.219 0.660
Cl 0.162 0.259 0.440
Cl 0.528 0.254 0.332
Cl 0.061 0.511 0.847
Cl 0.418 0.502 0.166
Cl 0.256 0.486 0.509
Cl 0.840 0.771 0.535
Cl 0.065 0.738 0.134
Cl 0.092 0.729 0.677
Cl 0.824 0.760 0.999
Cl 0.163 0.751 0.323
Cl 0.718 0.738 0.806
Cl 0.165 0.991 0.161
Cl 0.050 0.996 0.504
Cl 0.818 0.987 0.824
Cl 0.546 0.244 0.006
Cl 0.809 0.253 0.124
Cl 0.476 0.262 0.771
Cl 0.875 0.260 0.671
Cl 0.614 0.228 0.541
Cl 0.896 0.245 0.328
Cl 0.557 0.513 0.832
Cl 0.916 0.498 0.163
Cl 0.757 0.513 0.513
Cl 0.425 0.721 0.460
Cl 0.521 0.754 0.192
Cl 0.484 0.768 0.667
Cl 0.418 0.741 0.000
Cl 0.770 0.736 0.335
Cl 0.179 0.764 0.864
Rb has 6 to 9 Cl at 3.27–3.97 Å (uncounted ones from 3.97); Sr has 6 Cl at 2.78–2.86 Å; Ca has 6 Cl at 2.66–2.75 Å; Cd has 6 Cl at 2.57–2.71 Å.
By those neighbours, the Rb polyhedra share corners, edges and faces with one another and form a three-dimensional network; the Sr polyhedra share corners with one another and form chains; the Ca polyhedra share corners with one another and form sheets; the Cd polyhedra share corners with one another and form chains. All the bonds between cations and anions together form a three-dimensional network.

F4-916, an ordering of polymorph F4, as relaxed in r²SCAN+rVV10 with no U, in fractional coordinates:
P1; a 10.531, b 12.037, c 16.603, α 81.9, β 71.6, γ 64.2
Rb 0.174 0.992 0.662
Rb 0.023 0.989 0.999
Rb 0.305 0.990 0.340
Rb 0.583 0.515 0.336
Rb 0.212 0.524 0.002
Rb 0.413 0.516 0.665
Rb 0.644 0.994 0.666
Rb 0.509 0.981 0.997
Rb 0.827 0.989 0.362
Rb 0.071 0.527 0.336
Rb 0.747 0.499 0.984
Rb 0.921 0.510 0.663
Sr 0.543 0.255 0.166
Sr 0.372 0.257 0.501
Sr 0.047 0.250 0.165
Sr 0.711 0.250 0.831
Ca 0.961 0.745 0.833
Ca 0.459 0.753 0.833
Ca 0.789 0.756 0.167
Ca 0.874 0.256 0.500
Cd 0.121 0.759 0.501
Cd 0.213 0.250 0.833
Cd 0.294 0.750 0.169
Cd 0.623 0.752 0.500
Cl 0.187 0.988 0.154
Cl 0.998 0.000 0.508
Cl 0.828 0.991 0.852
Cl 0.844 0.719 0.000
Cl 0.520 0.759 0.199
Cl 0.197 0.748 0.861
Cl 0.086 0.753 0.664
Cl 0.387 0.752 0.475
Cl 0.159 0.774 0.337
Cl 0.087 0.496 0.825
Cl 0.400 0.517 0.193
Cl 0.240 0.519 0.498
Cl 0.607 0.254 0.551
Cl 0.824 0.256 0.106
Cl 0.227 0.243 0.675
Cl 0.208 0.253 0.990
Cl 0.554 0.245 0.334
Cl 0.473 0.251 0.784
Cl 0.685 0.998 0.134
Cl 0.498 0.994 0.502
Cl 0.337 0.001 0.839
Cl 0.423 0.734 0.003
Cl 0.059 0.752 0.142
Cl 0.723 0.755 0.801
Cl 0.496 0.762 0.663
Cl 0.859 0.757 0.526
Cl 0.739 0.765 0.337
Cl 0.604 0.510 0.811
Cl 0.913 0.509 0.183
Cl 0.746 0.511 0.499
Cl 0.139 0.260 0.452
Cl 0.268 0.248 0.225
Cl 0.877 0.250 0.661
Cl 0.531 0.308 0.998
Cl 0.895 0.237 0.338
Cl 0.958 0.241 0.874
Rb has 7 to 10 Cl at 3.22–4.04 Å (uncounted ones from 3.99); Sr has 6 Cl at 2.79–2.87 Å; Ca has 6 Cl at 2.66–2.77 Å; Cd has 6 Cl at 2.56–2.70 Å.
By those neighbours, the Rb polyhedra share corners, edges and faces with one another and form a three-dimensional network; the Sr polyhedra share corners with one another and form chains; the Ca polyhedra share corners with one another and form isolated groups and chains; the Cd polyhedra share corners with one another and form isolated groups and chains. All the bonds between cations and anions together form a three-dimensional network.

F4-1, one ordering of polymorph F4, as relaxed in r²SCAN+rVV10 with no U, in fractional coordinates:
P1; a 10.440, b 12.139, c 16.512, α 82.3, β 71.6, γ 64.6
Rb 0.830 0.006 0.332
Rb 0.982 0.004 0.999
Rb 0.682 0.004 0.664
Rb 0.906 0.501 0.671
Rb 0.255 0.501 0.001
Rb 0.081 0.501 0.335
Rb 0.332 0.007 0.332
Rb 0.494 0.004 0.003
Rb 0.165 0.004 0.662
Rb 0.415 0.501 0.668
Rb 0.749 0.500 0.003
Rb 0.580 0.502 0.335
Sr 0.288 0.753 0.167
Sr 0.209 0.245 0.834
Sr 0.952 0.758 0.834
Sr 0.623 0.754 0.501
Ca 0.543 0.248 0.164
Ca 0.371 0.259 0.497
Ca 0.035 0.259 0.170
Ca 0.874 0.248 0.503
Cd 0.124 0.752 0.500
Cd 0.788 0.752 0.168
Cd 0.702 0.259 0.834
Cd 0.457 0.747 0.834
Cl 0.827 0.015 0.833
Cl 0.997 0.999 0.501
Cl 0.162 0.011 0.169
Cl 0.449 0.746 0.993
Cl 0.714 0.755 0.787
Cl 0.049 0.754 0.121
Cl 0.131 0.754 0.341
Cl 0.864 0.749 0.547
Cl 0.111 0.754 0.659
Cl 0.420 0.495 0.166
Cl 0.077 0.502 0.835
Cl 0.251 0.508 0.497
Cl 0.143 0.252 0.458
Cl 0.919 0.256 0.878
Cl 0.520 0.253 0.331
Cl 0.563 0.250 0.997
Cl 0.221 0.256 0.661
Cl 0.268 0.256 0.210
Cl 0.329 0.989 0.838
Cl 0.496 0.012 0.499
Cl 0.663 0.999 0.167
Cl 0.798 0.756 0.009
Cl 0.195 0.747 0.880
Cl 0.528 0.752 0.214
Cl 0.779 0.753 0.326
Cl 0.382 0.757 0.454
Cl 0.466 0.750 0.675
Cl 0.909 0.508 0.169
Cl 0.581 0.501 0.833
Cl 0.750 0.495 0.503
Cl 0.600 0.254 0.542
Cl 0.490 0.252 0.789
Cl 0.890 0.255 0.336
Cl 0.187 0.256 0.006
Cl 0.850 0.250 0.671
Cl 0.813 0.250 0.125
Rb has 8 Cl at 3.31–3.95 Å; Sr has 6 Cl at 2.80–2.84 Å; Ca has 6 Cl at 2.67–2.72 Å; Cd has 6 Cl at 2.57–2.71 Å.
By those neighbours, the Rb polyhedra share corners and edges with one another and form a three-dimensional network; the Sr polyhedra share corners with one another and form isolated groups; the Ca polyhedra share corners with one another and form chains; the Cd polyhedra share corners with one another and form isolated groups. All the bonds between cations and anions together form a three-dimensional network.

A calculation below may use another cell or other axes, or relax the structure again.

## Thermal expansion and heat capacity of polymorph F4

The phonons here are calculated in the learned interatomic potential that was used for the structure search.

A harmonic crystal doesn't expand. A real one does because its frequencies change with strain, so that straining it can lower the phonons' free energy at the cost of some elastic energy. Two routes are taken. The first expands to first order about the static structure, which gives every direction. The second finds the least of the free energy over several volumes, which also gives the bulk modulus against temperature, but it keeps the static shape of the cell at each volume. Neither includes the change of frequency that the phonons' own amplitudes bring.

Polymorph F4 is an ensemble of orderings. The values are for ordering F4-1518 (P1, 60 atoms) and ordering F4-916 (P1, 60 atoms), which stand for 21% and 17% of its weight at 300 K, each for itself and for any uncalculated orderings that are assigned to it. Its values are their averages with those weights, scaled to add up to one, at every temperature, and a spread is their weighted standard deviation. Each is a periodic ordering, so disorder within a crystal isn't included.

### Ordering F4-1518

The ordering (P1, 60 atoms) was taken from DFT and relaxed again in the learned potential, since phonons need a structure at rest in the forces that are used. Its volume went from 29.937 to 29.660 Å³ per atom, a change of −0.9%, and the furthest that an atom moved within the cell was 0.048 Å. The conventional cell is then a = 10.468, b = 11.988 and c = 16.528 Å, with α = 82.1°, β = 72.2° and γ = 64.3°.

The force constants come from moving each of the 60 atoms of the primitive cell by ±0.02 Å along three axes, in a supercell of 1260 atoms whose shortest repeat is 36.9 Å. On a mesh of 8×6×4 wave vectors, which avoids Γ, the frequencies reach 9.30 THz and average 3.64 THz. As interpolated, the lowest is imaginary, at 0.43i THz, and the 0.25% of the modes that are imaginary or under 0.1 THz are left out of every sum.

The softest interpolated modes were calculated again in supercells that hold their wave vectors, which are given in the conventional cell's reciprocal axes.

| q | Atoms in the supercell | Lowest mode as interpolated (THz) | Calculated directly (THz) |
| --- | --- | --- | --- |
| (0, 1/2, 0) | 120 | 0.46i | 0.48i |

The mesh's modes are spread as follows, per atom of the crystal. Each mode is divided among the elements by their shares of its kinetic energy.

| Frequency (THz) | All | Cl | Ca | Rb | Sr | Cd |
| --- | --- | --- | --- | --- | --- | --- |
| 0.00 to 0.31 | 0.0108 | 0.0064 | 0.0001 | 0.0036 | 0.0003 | 0.0003 |
| 0.31 to 0.62 | 0.0576 | 0.0252 | 0.0007 | 0.0276 | 0.0019 | 0.0022 |
| 0.62 to 0.93 | 0.1269 | 0.0460 | 0.0015 | 0.0698 | 0.0043 | 0.0054 |
| 0.93 to 1.24 | 0.1743 | 0.0576 | 0.0018 | 0.1015 | 0.0058 | 0.0075 |
| 1.24 to 1.55 | 0.1974 | 0.0655 | 0.0021 | 0.1102 | 0.0077 | 0.0119 |
| 1.55 to 1.86 | 0.1804 | 0.0764 | 0.0035 | 0.0736 | 0.0110 | 0.0159 |
| 1.86 to 2.17 | 0.1951 | 0.1009 | 0.0044 | 0.0616 | 0.0117 | 0.0166 |
| 2.17 to 2.48 | 0.2010 | 0.1198 | 0.0035 | 0.0469 | 0.0113 | 0.0195 |
| 2.48 to 2.79 | 0.1802 | 0.1144 | 0.0034 | 0.0308 | 0.0126 | 0.0190 |
| 2.79 to 3.10 | 0.1910 | 0.1337 | 0.0045 | 0.0244 | 0.0101 | 0.0184 |
| 3.10 to 3.41 | 0.2024 | 0.1470 | 0.0059 | 0.0214 | 0.0117 | 0.0165 |
| 3.41 to 3.72 | 0.1627 | 0.1228 | 0.0060 | 0.0129 | 0.0112 | 0.0099 |
| 3.72 to 4.03 | 0.1396 | 0.1107 | 0.0062 | 0.0066 | 0.0088 | 0.0073 |
| 4.03 to 4.34 | 0.0976 | 0.0672 | 0.0052 | 0.0031 | 0.0100 | 0.0121 |
| 4.34 to 4.65 | 0.0715 | 0.0392 | 0.0042 | 0.0014 | 0.0171 | 0.0096 |
| 4.65 to 4.96 | 0.0488 | 0.0294 | 0.0061 | 0.0005 | 0.0081 | 0.0046 |
| 4.96 to 5.27 | 0.0531 | 0.0313 | 0.0105 | 0.0004 | 0.0065 | 0.0044 |
| 5.27 to 5.58 | 0.0503 | 0.0322 | 0.0092 | 0.0003 | 0.0058 | 0.0029 |
| 5.58 to 5.89 | 0.0582 | 0.0358 | 0.0108 | 0.0002 | 0.0092 | 0.0021 |
| 5.89 to 6.20 | 0.0420 | 0.0302 | 0.0070 | 0.0001 | 0.0031 | 0.0016 |
| 6.20 to 6.51 | 0.0556 | 0.0376 | 0.0103 | 0.0001 | 0.0067 | 0.0009 |
| 6.51 to 6.82 | 0.0236 | 0.0173 | 0.0046 | 0.0000 | 0.0011 | 0.0005 |
| 6.82 to 7.13 | 0.0641 | 0.0482 | 0.0108 | 0.0001 | 0.0030 | 0.0020 |
| 7.13 to 7.44 | 0.0653 | 0.0490 | 0.0092 | 0.0001 | 0.0050 | 0.0020 |
| 7.44 to 7.75 | 0.0771 | 0.0573 | 0.0118 | 0.0001 | 0.0051 | 0.0029 |
| 7.75 to 8.06 | 0.0656 | 0.0471 | 0.0130 | 0.0001 | 0.0042 | 0.0012 |
| 8.06 to 8.37 | 0.0689 | 0.0535 | 0.0111 | 0.0002 | 0.0030 | 0.0012 |
| 8.37 to 8.68 | 0.0700 | 0.0526 | 0.0144 | 0.0002 | 0.0020 | 0.0007 |
| 8.68 to 8.99 | 0.0457 | 0.0311 | 0.0128 | 0.0002 | 0.0012 | 0.0004 |
| 8.99 to 9.30 | 0.0158 | 0.0094 | 0.0055 | 0.0001 | 0.0006 | 0.0002 |

#### Heat capacity and entropy

With x = hν/kT, a mode adds k·x²eˣ/(eˣ − 1)² to the heat capacity, k[x/(eˣ − 1) − ln(1 − e⁻ˣ)] to the entropy, and hν/2 + kT ln(1 − e⁻ˣ) to the free energy. These are averaged over the mesh, and given per atom. The mean square frequency is 18.64 THz², which corresponds to a Debye temperature of (h/k)·√(5⟨ν²⟩/3) = 268 K.

| T (K) | Free energy (meV) | Energy (meV) | Entropy (k) | Cv (k) | Cv (J/(g K)) |
| --- | --- | --- | --- | --- | --- |
| 0 | 22.58 | 22.58 | 0.0000 | 0.0000 | 0.0000 |
| 30 | 22.12 | 23.46 | 0.5189 | 0.8636 | 0.1321 |
| 40 | 21.55 | 24.35 | 0.8144 | 1.1965 | 0.1830 |
| 50 | 20.72 | 25.51 | 1.1119 | 1.4717 | 0.2251 |
| 75 | 17.55 | 29.25 | 1.8097 | 1.9643 | 0.3004 |
| 100 | 12.98 | 33.84 | 2.4205 | 2.2731 | 0.3476 |
| 125 | 7.18 | 38.97 | 2.9506 | 2.4713 | 0.3779 |
| 150 | 0.32 | 44.44 | 3.4135 | 2.6020 | 0.3979 |
| 200 | −16.12 | 56.02 | 4.1854 | 2.7540 | 0.4211 |
| 250 | −35.54 | 68.07 | 4.8093 | 2.8334 | 0.4333 |
| 300 | −57.41 | 80.39 | 5.3303 | 2.8794 | 0.4403 |
| 350 | −81.36 | 92.86 | 5.7765 | 2.9082 | 0.4447 |
| 400 | −107.11 | 105.43 | 6.1662 | 2.9273 | 0.4476 |
| 450 | −134.44 | 118.08 | 6.5118 | 2.9406 | 0.4497 |
| 500 | −163.17 | 130.77 | 6.8221 | 2.9503 | 0.4512 |
| 600 | −224.36 | 156.25 | 7.3613 | 2.9630 | 0.4531 |
| 700 | −289.81 | 181.82 | 7.8186 | 2.9707 | 0.4543 |
| 800 | −358.93 | 207.44 | 8.2157 | 2.9757 | 0.4550 |
| 900 | −431.27 | 233.10 | 8.5664 | 2.9792 | 0.4556 |
| 1000 | −506.47 | 258.79 | 8.8804 | 2.9817 | 0.4560 |

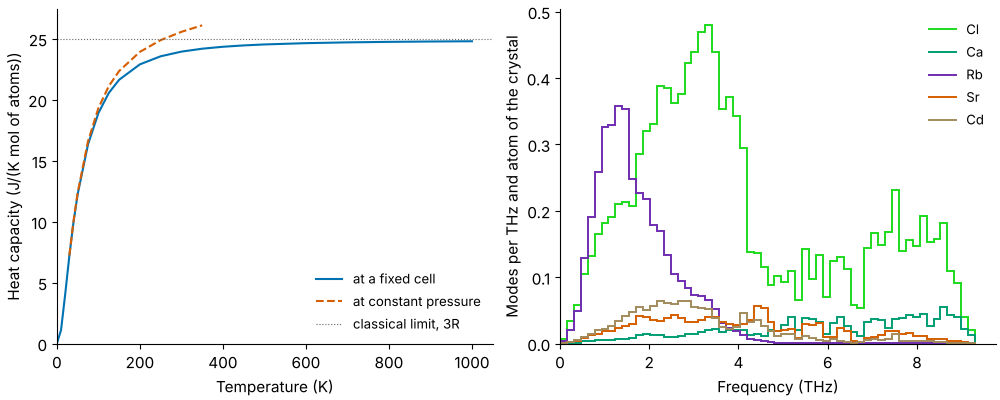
The lattice's heat capacity in ordering F4-1518 (left), and the density of the phonons from which it comes, divided among the elements by their shares of each mode's kinetic energy (right). The curve at constant pressure ends before the strain from warming passes 1.7% in the mean or 3% in one direction.

#### Stiffness

The cell was strained by ±0.6% in each of the six Voigt directions, with shears as engineering strains, and its atoms were relaxed each time. x, y and z are the Cartesian axes in which the conventional cell's unit vectors are a = (1.000, 0.000, −0.001), b = (0.433, 0.901, 0.000), c = (0.307, 0.006, 0.952). Stresses are in GPa, and positive in tension.

| Strain | xx | yy | zz | yz | xz | xy | Energy (meV/atom) | Largest shift (Å) |
| --- | --- | --- | --- | --- | --- | --- | --- | --- |
| +xx | 0.275 | 0.120 | 0.082 | 0.000 | −0.008 | 0.003 | 0.156 | 0.024 |
| −xx | −0.287 | −0.123 | −0.086 | 0.000 | 0.010 | −0.002 | 0.161 | 0.021 |
| +yy | 0.117 | 0.329 | 0.123 | 0.010 | −0.010 | −0.001 | 0.184 | 0.092 |
| −yy | −0.124 | −0.336 | −0.131 | −0.006 | 0.013 | 0.004 | 0.189 | 0.063 |
| +zz | 0.081 | 0.125 | 0.278 | −0.003 | 0.001 | −0.001 | 0.158 | 0.024 |
| −zz | −0.086 | −0.129 | −0.289 | 0.004 | 0.000 | 0.001 | 0.160 | 0.027 |
| +yz | −0.001 | 0.007 | −0.003 | 0.061 | 0.000 | 0.000 | 0.036 | 0.013 |
| −yz | −0.001 | −0.009 | 0.004 | −0.059 | 0.000 | 0.001 | 0.035 | 0.023 |
| +xz | −0.009 | −0.010 | 0.000 | 0.000 | 0.037 | −0.005 | 0.023 | 0.033 |
| −xz | 0.009 | 0.011 | 0.000 | 0.000 | −0.035 | 0.005 | 0.019 | 0.031 |
| +xy | 0.002 | −0.004 | −0.001 | 0.000 | −0.005 | 0.058 | 0.034 | 0.019 |
| −xy | −0.003 | 0.002 | 0.001 | 0.000 | 0.005 | −0.058 | 0.032 | 0.020 |

Each column of the stiffness is the difference between two such stresses over 0.012. So C₁₁ = (0.275 − (−0.287))/0.012 = 46.8 GPa. Making the matrix symmetric and giving it the relaxed structure's symmetry changes no entry by more than 0.1 GPa.

| C (GPa) | xx | yy | zz | yz | xz | xy |
| --- | --- | --- | --- | --- | --- | --- |
| xx | 46.8 | 20.2 | 14.0 | 0.0 | −1.4 | 0.4 |
| yy | 20.2 | 55.4 | 21.2 | 1.3 | −1.8 | −0.5 |
| zz | 14.0 | 21.2 | 47.3 | −0.6 | 0.1 | −0.2 |
| yz | 0.0 | 1.3 | −0.6 | 10.0 | 0.0 | 0.0 |
| xz | −1.4 | −1.8 | 0.1 | 0.0 | 6.0 | −0.8 |
| xy | 0.4 | −0.5 | −0.2 | 0.0 | −0.8 | 9.6 |

Its least eigenvalue is 5.7 GPa, so it resists every strain. Its inverse is the compliance S, and one over the sum of S's upper left nine entries is the static bulk modulus under even pressure, 28.2 GPa.

#### Grüneisen parameters

The force constants were calculated again in each of the twelve strained cells. A mode with eigenvector e and angular frequency ω then has γᵢ = −⟨e|∂D/∂εᵢ|e⟩/(2ω²) = −∂ln ω/∂εᵢ, where D is the dynamical matrix, and its volume parameter is the mean of γ along x, y and z. The optical modes at Γ are these. Modes within 0.005 THz share their mean. No separate long-range electric term is added to the phonons, so the splitting of longitudinal from transverse optical modes is missing at Γ and rough near it.

| Mode | THz | Mostly | γ xx | γ yy | γ zz | γ volume |
| --- | --- | --- | --- | --- | --- | --- |
| 4 | 0.41 | Rb 50% | 5.89 | 23.40 | −8.99 | 6.77 |
| 5 | 0.48 | Rb 65% | 2.16 | 2.24 | −0.53 | 1.29 |
| 6 | 0.54 | Rb 58% | 3.90 | −6.27 | 8.89 | 2.17 |
| 7 | 0.62 | Cl 51% | 3.94 | −2.44 | 1.13 | 0.88 |
| 8 | 0.63 | Rb 54% | 0.74 | −1.26 | −2.09 | −0.87 |
| 9 | 0.71 | Rb 53% | 2.14 | 8.63 | 1.38 | 4.05 |
| 10 | 0.81 | Rb 59% | 3.47 | 2.39 | 1.04 | 2.30 |
| 11 | 0.84 | Cl 46% | 3.28 | 3.56 | 0.83 | 2.56 |
| 12 | 0.84 | Rb 52% | 2.92 | 0.09 | 0.20 | 1.07 |
| 13 | 0.93 | Rb 50% | 2.06 | 1.04 | 1.33 | 1.48 |
| 14 | 0.99 | Rb 60% | 2.58 | 2.75 | 0.91 | 2.08 |
| 15 | 1.00 | Rb 67% | 2.50 | 5.24 | 2.00 | 3.25 |
| 16 | 1.04 | Rb 56% | 0.89 | 2.80 | 2.12 | 1.94 |
| 17 | 1.06 | Rb 55% | 1.45 | 8.38 | 0.89 | 3.57 |
| 18 | 1.12 | Rb 54% | 1.97 | 3.32 | 1.20 | 2.16 |
| 19 | 1.13 | Rb 52% | 1.57 | 1.94 | 3.29 | 2.27 |
| 20 | 1.13 | Rb 67% | 1.83 | 2.08 | 1.39 | 1.76 |
| 21 | 1.16 | Rb 61% | 2.15 | 3.42 | 2.14 | 2.57 |
| 22 | 1.21 | Rb 56% | 2.67 | 2.05 | 2.38 | 2.37 |
| 23 | 1.23 | Rb 57% | 1.40 | 6.04 | 1.42 | 2.95 |
| 24 | 1.27 | Rb 55% | 1.46 | 3.81 | 1.53 | 2.26 |
| 25 | 1.31 | Rb 45% | 1.91 | 3.06 | 2.26 | 2.41 |
| 26 | 1.32 | Rb 56% | 2.27 | 0.98 | 1.78 | 1.68 |
| 27 | 1.33 | Rb 46% | 1.68 | 4.02 | 1.71 | 2.47 |
| 28 | 1.39 | Rb 51% | 1.66 | 2.91 | 0.39 | 1.65 |
| 29 | 1.43 | Rb 47% | 2.16 | 0.78 | 1.54 | 1.50 |
| 30 | 1.46 | Rb 44% | 2.16 | 1.15 | 2.77 | 2.02 |
| 31 | 1.48 | Rb 49% | 1.30 | 1.49 | 2.88 | 1.89 |
| 32 | 1.49 | Rb 52% | 2.60 | 2.75 | 1.83 | 2.39 |
| 33 | 1.51 | Rb 57% | 2.64 | 1.03 | 2.19 | 1.95 |
| 34 | 1.52 | Rb 52% | 2.07 | 2.31 | 1.65 | 2.01 |
| 35 | 1.53 | Rb 54% | 2.07 | 2.31 | 1.65 | 2.01 |
| 36 | 1.55 | Cl 37% | 3.42 | 0.16 | −0.36 | 1.07 |
| 37 | 1.56 | Rb 57% | 1.97 | 2.45 | 2.28 | 2.23 |
| 38 | 1.59 | Rb 62% | 2.16 | 1.45 | 1.54 | 1.71 |
| 39 | 1.66 | Rb 52% | 2.00 | 1.57 | 1.70 | 1.75 |
| 40 | 1.67 | Cl 42% | 1.65 | 1.44 | 2.26 | 1.78 |
| 41 | 1.72 | Rb 47% | 2.33 | 1.98 | 1.92 | 2.08 |
| 42 | 1.73 | Cl 42% | 2.03 | 1.65 | 2.06 | 1.91 |
| 43 | 1.76 | Rb 49% | 1.61 | 2.42 | 2.35 | 2.13 |
| 44 | 1.77 | Cl 47% | 2.00 | 3.24 | 1.66 | 2.30 |
| 45 | 1.79 | Rb 50% | 2.01 | 3.27 | 1.68 | 2.32 |
| 46 | 1.81 | Cl 43% | 2.02 | 2.46 | 1.78 | 2.09 |
| 47 | 1.81 | Rb 41% | 2.02 | 2.46 | 1.78 | 2.09 |
| 48 | 1.88 | Cl 54% | 1.96 | 2.79 | 1.98 | 2.24 |
| 49 | 1.89 | Cl 42% | 1.46 | 1.53 | 1.70 | 1.56 |
| 50 | 1.92 | Cl 42% | 1.74 | 3.84 | 1.68 | 2.42 |
| 51 | 1.94 | Cl 43% | 1.47 | 2.58 | 1.56 | 1.87 |
| 52 | 1.97 | Cl 46% | 1.86 | 2.62 | 2.01 | 2.16 |
| 53 | 1.97 | Cl 51% | 2.00 | 2.67 | 2.06 | 2.24 |
| 54 | 1.98 | Cl 42% | 1.56 | 2.32 | 1.45 | 1.78 |
| 55 | 2.04 | Cl 55% | 1.95 | 4.64 | 1.79 | 2.80 |
| 56 | 2.11 | Cl 45% | 2.40 | 1.90 | 2.36 | 2.22 |
| 57 | 2.14 | Cl 50% | 2.02 | 2.80 | 1.76 | 2.19 |
| 58 | 2.16 | Cl 53% | 1.48 | 2.01 | 1.62 | 1.70 |
| 59 | 2.16 | Cl 56% | 2.74 | 0.90 | 2.58 | 2.08 |
| 60 | 2.20 | Cl 61% | 2.59 | 2.19 | 1.60 | 2.13 |
| 61 | 2.23 | Cl 57% | 2.24 | 1.71 | 1.62 | 1.86 |
| 62 | 2.27 | Cl 51% | 1.97 | 2.14 | 2.04 | 2.05 |
| 63 | 2.29 | Cl 64% | 2.05 | 1.39 | 1.88 | 1.77 |
| 64 | 2.31 | Cl 66% | 1.99 | 1.74 | 2.50 | 2.08 |
| 65 | 2.33 | Cl 60% | 1.54 | 1.44 | 2.19 | 1.72 |
| 66 | 2.38 | Cl 63% | 1.15 | 1.60 | 1.93 | 1.56 |
| 67 | 2.40 | Cl 75% | 1.77 | 1.35 | 1.50 | 1.54 |
| 68 | 2.44 | Cl 68% | 1.72 | 2.24 | 1.50 | 1.82 |
| 69 | 2.46 | Cl 79% | 1.93 | 2.35 | 1.43 | 1.90 |
| 70 | 2.50 | Cl 69% | 1.56 | 1.03 | 2.04 | 1.54 |
| 71 | 2.51 | Cl 58% | 1.45 | 0.71 | 1.66 | 1.27 |
| 72 | 2.54 | Cl 76% | 1.39 | 1.19 | 1.39 | 1.32 |
| 73 | 2.57 | Cl 59% | 1.39 | 2.37 | 1.32 | 1.69 |
| 74 | 2.60 | Cl 65% | 2.04 | 1.22 | 2.01 | 1.76 |
| 75 | 2.68 | Cl 61% | 2.07 | 0.45 | 2.69 | 1.74 |
| 76 | 2.70 | Cl 71% | 2.14 | 1.34 | 1.79 | 1.76 |
| 77 | 2.71 | Cl 74% | 1.26 | 1.47 | 2.16 | 1.63 |
| 78 | 2.72 | Cl 68% | 2.10 | 0.89 | 1.68 | 1.56 |
| 79 | 2.77 | Cl 71% | 2.60 | 1.01 | 1.86 | 1.82 |
| 80 | 2.79 | Cl 67% | 1.46 | 0.99 | 2.48 | 1.64 |
| 81 | 2.82 | Cl 62% | 1.49 | 1.58 | 1.22 | 1.43 |
| 82 | 2.83 | Cl 73% | 1.57 | 2.12 | 1.65 | 1.78 |
| 83 | 2.89 | Cl 69% | 1.49 | 1.27 | 1.55 | 1.43 |
| 84 | 2.91 | Cl 71% | 1.27 | 2.69 | 1.39 | 1.78 |
| 85 | 2.92 | Cl 65% | 1.31 | 1.15 | 2.40 | 1.62 |
| 86 | 2.93 | Cl 64% | 1.84 | 1.27 | 1.92 | 1.68 |
| 87 | 2.94 | Cl 80% | 1.43 | 2.07 | 1.65 | 1.72 |
| 88 | 3.00 | Cl 69% | 1.71 | 2.16 | 2.24 | 2.04 |
| 89 | 3.02 | Cl 70% | 1.56 | 1.89 | 1.81 | 1.75 |
| 90 | 3.06 | Cl 70% | 1.80 | 2.57 | 2.17 | 2.18 |
| 91 | 3.09 | Cl 75% | 1.59 | 0.81 | 2.67 | 1.69 |
| 92 | 3.11 | Cl 71% | 1.39 | 1.98 | 1.05 | 1.47 |
| 93 | 3.13 | Cl 74% | 2.70 | 1.56 | 2.30 | 2.19 |
| 94 | 3.14 | Cl 72% | 1.68 | 1.37 | 1.91 | 1.65 |
| 95 | 3.18 | Cl 74% | 2.46 | 1.96 | 2.27 | 2.23 |
| 96 | 3.21 | Cl 71% | 1.85 | 1.62 | 1.77 | 1.75 |
| 97 | 3.21 | Cl 60% | 1.85 | 1.62 | 1.77 | 1.75 |
| 98 | 3.25 | Cl 76% | 1.79 | 2.49 | 2.23 | 2.17 |
| 99 | 3.26 | Cl 69% | 1.68 | 1.86 | 1.82 | 1.79 |
| 100 | 3.28 | Cl 75% | 1.79 | 2.09 | 2.42 | 2.10 |
| 101 | 3.30 | Cl 67% | 1.13 | 2.36 | 1.54 | 1.67 |
| 102 | 3.31 | Cl 78% | 1.61 | 1.94 | 1.69 | 1.75 |
| 103 | 3.39 | Cl 77% | 1.56 | 2.76 | 1.64 | 1.99 |
| 104 | 3.40 | Cl 69% | 1.56 | 2.06 | 1.84 | 1.82 |
| 105 | 3.41 | Cl 75% | 1.64 | 1.91 | 1.26 | 1.60 |
| 106 | 3.42 | Cl 70% | 1.93 | 1.57 | 1.89 | 1.80 |
| 107 | 3.44 | Cl 74% | 0.98 | 1.44 | 2.55 | 1.66 |
| 108 | 3.49 | Cl 61% | 0.83 | 1.89 | 1.17 | 1.30 |
| 109 | 3.50 | Cl 80% | 1.49 | 2.35 | 1.74 | 1.86 |
| 110 | 3.54 | Cl 83% | 1.41 | 2.46 | 1.40 | 1.76 |
| 111 | 3.54 | Cl 71% | 1.41 | 2.46 | 1.40 | 1.76 |
| 112 | 3.59 | Cl 80% | 2.45 | 1.25 | 2.18 | 1.96 |
| 113 | 3.67 | Cl 71% | 1.51 | 1.63 | 1.24 | 1.46 |
| 114 | 3.68 | Cl 80% | 1.44 | 1.96 | 1.61 | 1.67 |
| 115 | 3.71 | Cl 86% | 1.09 | 1.97 | 1.30 | 1.45 |
| 116 | 3.73 | Cl 88% | 1.38 | 1.96 | 1.02 | 1.46 |
| 117 | 3.75 | Cl 79% | 1.76 | 1.12 | 2.28 | 1.72 |
| 118 | 3.79 | Cl 84% | 2.40 | 1.76 | 2.04 | 2.06 |
| 119 | 3.84 | Cl 90% | 2.15 | 2.01 | 1.37 | 1.84 |
| 120 | 3.89 | Cl 82% | 1.53 | 1.65 | 1.69 | 1.63 |
| 121 | 3.91 | Cl 89% | 1.69 | 1.90 | 1.62 | 1.74 |
| 122 | 3.93 | Cl 87% | 1.44 | 1.99 | 1.60 | 1.68 |
| 123 | 3.97 | Cl 69% | 1.08 | 2.04 | 0.63 | 1.25 |
| 124 | 4.04 | Cl 73% | 1.46 | 1.53 | 1.78 | 1.59 |
| 125 | 4.06 | Cl 70% | 0.30 | 1.36 | 2.19 | 1.29 |
| 126 | 4.11 | Cl 82% | 1.80 | 1.02 | 2.09 | 1.64 |
| 127 | 4.16 | Cl 58% | 0.53 | 1.51 | 1.91 | 1.32 |
| 128 | 4.18 | Cl 53% | 2.81 | 0.76 | 0.50 | 1.36 |
| 129 | 4.25 | Cl 56% | 0.40 | 2.36 | 1.31 | 1.36 |
| 130 | 4.45 | Cl 47% | 0.05 | 0.75 | 2.83 | 1.21 |
| 131 | 4.53 | Cl 98% | 2.67 | 0.10 | 2.58 | 1.78 |
| 132 | 4.65 | Cl 44% | −0.08 | 3.07 | 0.10 | 1.03 |
| 133 | 4.73 | Cl 66% | 1.98 | 3.07 | 1.54 | 2.20 |
| 134 | 4.76 | Cl 52% | 1.16 | 3.08 | 0.91 | 1.71 |
| 135 | 4.97 | Sr 37% | 3.73 | 0.02 | 0.08 | 1.28 |
| 136 | 5.11 | Cl 55% | 0.07 | 0.47 | 3.20 | 1.25 |
| 137 | 5.34 | Cl 57% | 0.51 | 0.15 | 3.27 | 1.31 |
| 138 | 5.53 | Cl 82% | 1.55 | 3.31 | 2.64 | 2.50 |
| 139 | 5.61 | Cl 37% | 3.98 | 0.22 | −0.49 | 1.23 |
| 140 | 5.69 | Sr 39% | 1.18 | 1.73 | 0.60 | 1.17 |
| 141 | 5.71 | Cl 53% | 1.48 | 1.33 | 1.73 | 1.51 |
| 142 | 5.82 | Cl 51% | 1.76 | 0.33 | 1.84 | 1.31 |
| 143 | 5.86 | Cl 78% | 1.05 | 1.58 | 3.28 | 1.97 |
| 144 | 5.94 | Cl 81% | 1.20 | 3.56 | 2.02 | 2.26 |
| 145 | 6.05 | Cl 62% | 0.54 | 4.49 | 0.12 | 1.72 |
| 146 | 6.17 | Cl 48% | 0.67 | 0.75 | 2.95 | 1.46 |
| 147 | 6.20 | Cl 89% | 4.65 | 1.33 | 0.17 | 2.05 |
| 148 | 6.28 | Cl 41% | 3.25 | −0.03 | 0.60 | 1.28 |
| 149 | 6.35 | Cl 78% | 2.03 | 2.18 | 1.55 | 1.92 |
| 150 | 6.47 | Cl 93% | 2.51 | 0.66 | 1.80 | 1.65 |
| 151 | 6.57 | Cl 79% | 1.45 | 3.39 | 1.60 | 2.15 |
| 152 | 6.85 | Cl 76% | 2.22 | 1.86 | 0.89 | 1.66 |
| 153 | 6.90 | Cl 69% | 0.77 | 2.58 | 2.24 | 1.86 |
| 154 | 6.98 | Cl 85% | 0.73 | 2.03 | 2.43 | 1.73 |
| 155 | 7.02 | Cl 83% | 0.92 | 2.14 | 2.00 | 1.69 |
| 156 | 7.11 | Cl 90% | 1.52 | 2.34 | 0.62 | 1.49 |
| 157 | 7.21 | Ca 55% | 2.63 | 1.07 | 0.70 | 1.47 |
| 158 | 7.27 | Ca 47% | 1.97 | 2.04 | 1.09 | 1.70 |
| 159 | 7.48 | Cl 77% | 0.77 | 2.41 | 2.08 | 1.75 |
| 160 | 7.50 | Cl 83% | 2.35 | 2.44 | 0.19 | 1.66 |
| 161 | 7.51 | Cl 80% | 1.41 | 2.61 | 1.23 | 1.75 |
| 162 | 7.62 | Cl 76% | 0.70 | 2.40 | 2.18 | 1.76 |
| 163 | 7.69 | Cl 78% | 1.51 | 2.05 | 1.14 | 1.56 |
| 164 | 7.71 | Cl 60% | 4.53 | 1.86 | −0.20 | 2.06 |
| 165 | 7.74 | Cl 84% | 1.55 | 1.67 | 0.97 | 1.40 |
| 166 | 7.77 | Cl 79% | 0.81 | 1.99 | 2.16 | 1.66 |
| 167 | 7.80 | Cl 80% | 1.21 | 1.13 | 1.87 | 1.40 |
| 168 | 7.94 | Cl 79% | 1.30 | 2.49 | 1.05 | 1.62 |
| 169 | 7.98 | Cl 65% | 3.92 | 0.83 | 0.66 | 1.80 |
| 170 | 8.04 | Cl 69% | 2.10 | 1.18 | 1.49 | 1.59 |
| 171 | 8.11 | Cl 86% | 0.97 | 2.25 | 1.07 | 1.43 |
| 172 | 8.21 | Cl 78% | 0.52 | 1.96 | 1.73 | 1.40 |
| 173 | 8.22 | Cl 81% | 0.54 | 2.23 | 1.56 | 1.44 |
| 174 | 8.30 | Cl 63% | 2.55 | 0.66 | 0.96 | 1.39 |
| 175 | 8.41 | Cl 66% | 0.49 | 2.87 | 1.50 | 1.62 |
| 176 | 8.49 | Cl 86% | 0.91 | 2.64 | 0.90 | 1.48 |
| 177 | 8.60 | Cl 84% | 0.62 | 1.72 | 1.60 | 1.31 |
| 178 | 8.61 | Cl 69% | 0.68 | 0.92 | 2.64 | 1.41 |
| 179 | 8.76 | Cl 78% | 0.86 | 1.94 | 1.33 | 1.38 |
| 180 | 8.81 | Cl 55% | 0.40 | 0.40 | 3.00 | 1.27 |

Over the whole mesh, with the branches numbered by frequency at each wave vector:

| Branch | Range (THz) | Mean γ | Its standard deviation | Heat capacity at 300 K (k) | Mostly |
| --- | --- | --- | --- | --- | --- |
| 1 | 0.43i to 0.45 | 13.77 | 20.50 | 0.677 | Cl 61% |
| 2 | 0.38i to 0.53 | 4.25 | 12.54 | 0.864 | Cl 54% |
| 3 | 0.31 to 0.60 | 2.91 | 3.21 | 0.999 | Rb 49% |
| 4 | 0.40 to 0.65 | 1.82 | 2.03 | 0.999 | Rb 52% |
| 5 | 0.48 to 0.72 | 1.04 | 0.98 | 0.999 | Rb 51% |
| 6 | 0.51 to 0.75 | 1.28 | 0.84 | 0.999 | Rb 54% |
| 7 | 0.58 to 0.78 | 1.15 | 0.75 | 0.999 | Rb 54% |
| 8 | 0.64 to 0.83 | 1.10 | 0.63 | 0.999 | Rb 54% |
| 9 | 0.70 to 0.85 | 1.36 | 0.74 | 0.999 | Rb 55% |
| 10 | 0.77 to 0.88 | 1.32 | 0.70 | 0.999 | Rb 55% |
| 11 | 0.81 to 0.91 | 1.44 | 0.62 | 0.998 | Rb 56% |
| 12 | 0.86 to 0.94 | 1.64 | 0.63 | 0.998 | Rb 57% |
| 13 | 0.90 to 0.98 | 1.60 | 0.56 | 0.998 | Rb 57% |
| 14 | 0.93 to 1.00 | 1.76 | 0.63 | 0.998 | Rb 58% |
| 15 | 0.96 to 1.03 | 1.77 | 0.50 | 0.998 | Rb 60% |
| 16 | 0.97 to 1.08 | 1.93 | 0.61 | 0.998 | Rb 60% |
| 17 | 1.01 to 1.09 | 1.95 | 0.46 | 0.998 | Rb 59% |
| 18 | 1.03 to 1.12 | 2.13 | 0.52 | 0.997 | Rb 59% |
| 19 | 1.06 to 1.16 | 1.92 | 0.41 | 0.997 | Rb 57% |
| 20 | 1.10 to 1.18 | 1.92 | 0.36 | 0.997 | Rb 57% |
| 21 | 1.13 to 1.21 | 1.97 | 0.41 | 0.997 | Rb 57% |
| 22 | 1.17 to 1.23 | 2.04 | 0.35 | 0.997 | Rb 57% |
| 23 | 1.20 to 1.26 | 2.03 | 0.36 | 0.997 | Rb 56% |
| 24 | 1.22 to 1.30 | 2.07 | 0.33 | 0.997 | Rb 56% |
| 25 | 1.25 to 1.32 | 2.12 | 0.34 | 0.996 | Rb 56% |
| 26 | 1.29 to 1.36 | 2.10 | 0.35 | 0.996 | Rb 57% |
| 27 | 1.30 to 1.37 | 2.05 | 0.27 | 0.996 | Rb 57% |
| 28 | 1.34 to 1.41 | 2.06 | 0.30 | 0.996 | Rb 56% |
| 29 | 1.36 to 1.44 | 2.03 | 0.31 | 0.996 | Rb 56% |
| 30 | 1.39 to 1.47 | 2.14 | 0.29 | 0.996 | Rb 55% |
| 31 | 1.41 to 1.50 | 2.15 | 0.27 | 0.996 | Rb 54% |
| 32 | 1.44 to 1.52 | 2.17 | 0.28 | 0.995 | Rb 56% |
| 33 | 1.47 to 1.53 | 2.14 | 0.24 | 0.995 | Rb 55% |
| 34 | 1.49 to 1.57 | 2.07 | 0.22 | 0.995 | Rb 56% |
| 35 | 1.51 to 1.60 | 2.10 | 0.21 | 0.995 | Rb 54% |
| 36 | 1.54 to 1.63 | 2.05 | 0.20 | 0.995 | Rb 50% |
| 37 | 1.57 to 1.67 | 2.16 | 0.28 | 0.994 | Rb 47% |
| 38 | 1.59 to 1.69 | 2.04 | 0.27 | 0.994 | Rb 43% |
| 39 | 1.64 to 1.71 | 2.04 | 0.29 | 0.994 | Cl 41% |
| 40 | 1.65 to 1.76 | 2.10 | 0.29 | 0.994 | Cl 44% |
| 41 | 1.69 to 1.78 | 2.08 | 0.25 | 0.994 | Cl 45% |
| 42 | 1.70 to 1.81 | 2.06 | 0.25 | 0.993 | Cl 46% |
| 43 | 1.73 to 1.84 | 2.05 | 0.22 | 0.993 | Cl 47% |
| 44 | 1.75 to 1.86 | 2.09 | 0.29 | 0.993 | Cl 47% |
| 45 | 1.77 to 1.88 | 2.15 | 0.29 | 0.993 | Cl 47% |
| 46 | 1.78 to 1.90 | 2.10 | 0.24 | 0.993 | Cl 48% |
| 47 | 1.82 to 1.93 | 2.18 | 0.26 | 0.992 | Cl 48% |
| 48 | 1.84 to 1.96 | 2.19 | 0.28 | 0.992 | Cl 49% |
| 49 | 1.87 to 1.98 | 2.13 | 0.28 | 0.992 | Cl 50% |
| 50 | 1.90 to 2.01 | 2.17 | 0.26 | 0.992 | Cl 51% |
| 51 | 1.92 to 2.04 | 2.16 | 0.19 | 0.992 | Cl 51% |
| 52 | 1.94 to 2.07 | 2.17 | 0.22 | 0.991 | Cl 53% |
| 53 | 1.98 to 2.10 | 2.15 | 0.21 | 0.991 | Cl 53% |
| 54 | 2.01 to 2.12 | 2.09 | 0.19 | 0.991 | Cl 53% |
| 55 | 2.05 to 2.15 | 2.11 | 0.24 | 0.991 | Cl 53% |
| 56 | 2.09 to 2.18 | 2.08 | 0.24 | 0.990 | Cl 54% |
| 57 | 2.11 to 2.20 | 2.16 | 0.24 | 0.990 | Cl 55% |
| 58 | 2.14 to 2.22 | 2.14 | 0.26 | 0.990 | Cl 56% |
| 59 | 2.16 to 2.25 | 2.14 | 0.24 | 0.990 | Cl 57% |
| 60 | 2.19 to 2.27 | 2.14 | 0.23 | 0.989 | Cl 58% |
| 61 | 2.22 to 2.28 | 2.11 | 0.23 | 0.989 | Cl 58% |
| 62 | 2.25 to 2.32 | 2.04 | 0.19 | 0.989 | Cl 58% |
| 63 | 2.28 to 2.35 | 1.98 | 0.18 | 0.989 | Cl 59% |
| 64 | 2.29 to 2.38 | 1.94 | 0.19 | 0.988 | Cl 59% |
| 65 | 2.32 to 2.41 | 1.93 | 0.19 | 0.988 | Cl 60% |
| 66 | 2.34 to 2.43 | 1.89 | 0.20 | 0.988 | Cl 60% |
| 67 | 2.37 to 2.45 | 1.87 | 0.16 | 0.988 | Cl 61% |
| 68 | 2.39 to 2.49 | 1.88 | 0.17 | 0.987 | Cl 61% |
| 69 | 2.42 to 2.53 | 1.83 | 0.19 | 0.987 | Cl 63% |
| 70 | 2.44 to 2.55 | 1.76 | 0.17 | 0.987 | Cl 63% |
| 71 | 2.46 to 2.58 | 1.74 | 0.18 | 0.987 | Cl 63% |
| 72 | 2.49 to 2.61 | 1.72 | 0.19 | 0.986 | Cl 62% |
| 73 | 2.52 to 2.65 | 1.70 | 0.15 | 0.986 | Cl 62% |
| 74 | 2.55 to 2.68 | 1.68 | 0.16 | 0.986 | Cl 62% |
| 75 | 2.57 to 2.71 | 1.73 | 0.15 | 0.985 | Cl 64% |
| 76 | 2.61 to 2.73 | 1.69 | 0.16 | 0.985 | Cl 63% |
| 77 | 2.64 to 2.76 | 1.67 | 0.13 | 0.985 | Cl 64% |
| 78 | 2.67 to 2.79 | 1.70 | 0.15 | 0.984 | Cl 64% |
| 79 | 2.70 to 2.81 | 1.70 | 0.17 | 0.984 | Cl 66% |
| 80 | 2.72 to 2.83 | 1.75 | 0.15 | 0.984 | Cl 67% |
| 81 | 2.76 to 2.87 | 1.77 | 0.18 | 0.983 | Cl 67% |
| 82 | 2.79 to 2.89 | 1.76 | 0.16 | 0.983 | Cl 69% |
| 83 | 2.81 to 2.92 | 1.74 | 0.15 | 0.983 | Cl 69% |
| 84 | 2.84 to 2.95 | 1.75 | 0.14 | 0.982 | Cl 68% |
| 85 | 2.85 to 2.97 | 1.72 | 0.15 | 0.982 | Cl 69% |
| 86 | 2.88 to 2.99 | 1.71 | 0.15 | 0.982 | Cl 70% |
| 87 | 2.93 to 3.01 | 1.71 | 0.13 | 0.981 | Cl 71% |
| 88 | 2.95 to 3.04 | 1.72 | 0.16 | 0.981 | Cl 71% |
| 89 | 2.97 to 3.06 | 1.73 | 0.15 | 0.981 | Cl 71% |
| 90 | 2.99 to 3.10 | 1.72 | 0.13 | 0.980 | Cl 72% |
| 91 | 3.03 to 3.12 | 1.76 | 0.15 | 0.980 | Cl 72% |
| 92 | 3.06 to 3.14 | 1.73 | 0.14 | 0.980 | Cl 73% |
| 93 | 3.08 to 3.17 | 1.72 | 0.16 | 0.979 | Cl 72% |
| 94 | 3.11 to 3.20 | 1.75 | 0.16 | 0.979 | Cl 72% |
| 95 | 3.13 to 3.22 | 1.78 | 0.13 | 0.979 | Cl 73% |
| 96 | 3.15 to 3.25 | 1.73 | 0.15 | 0.978 | Cl 72% |
| 97 | 3.18 to 3.27 | 1.78 | 0.17 | 0.978 | Cl 74% |
| 98 | 3.22 to 3.30 | 1.74 | 0.16 | 0.978 | Cl 72% |
| 99 | 3.24 to 3.32 | 1.74 | 0.15 | 0.977 | Cl 73% |
| 100 | 3.26 to 3.35 | 1.77 | 0.16 | 0.977 | Cl 73% |
| 101 | 3.29 to 3.39 | 1.76 | 0.19 | 0.977 | Cl 73% |
| 102 | 3.32 to 3.41 | 1.78 | 0.17 | 0.976 | Cl 74% |
| 103 | 3.35 to 3.44 | 1.74 | 0.17 | 0.976 | Cl 72% |
| 104 | 3.37 to 3.46 | 1.75 | 0.15 | 0.976 | Cl 73% |
| 105 | 3.39 to 3.48 | 1.70 | 0.14 | 0.975 | Cl 73% |
| 106 | 3.41 to 3.50 | 1.72 | 0.15 | 0.975 | Cl 74% |
| 107 | 3.45 to 3.53 | 1.74 | 0.11 | 0.974 | Cl 75% |
| 108 | 3.48 to 3.56 | 1.75 | 0.13 | 0.974 | Cl 75% |
| 109 | 3.50 to 3.59 | 1.65 | 0.14 | 0.974 | Cl 76% |
| 110 | 3.53 to 3.64 | 1.62 | 0.12 | 0.973 | Cl 75% |
| 111 | 3.56 to 3.66 | 1.63 | 0.16 | 0.973 | Cl 77% |
| 112 | 3.59 to 3.72 | 1.62 | 0.15 | 0.972 | Cl 77% |
| 113 | 3.64 to 3.75 | 1.58 | 0.13 | 0.971 | Cl 78% |
| 114 | 3.67 to 3.78 | 1.58 | 0.12 | 0.971 | Cl 80% |
| 115 | 3.70 to 3.83 | 1.57 | 0.12 | 0.970 | Cl 80% |
| 116 | 3.73 to 3.85 | 1.59 | 0.11 | 0.970 | Cl 81% |
| 117 | 3.75 to 3.89 | 1.64 | 0.14 | 0.969 | Cl 80% |
| 118 | 3.80 to 3.92 | 1.68 | 0.11 | 0.969 | Cl 78% |
| 119 | 3.83 to 3.96 | 1.64 | 0.09 | 0.968 | Cl 80% |
| 120 | 3.87 to 4.00 | 1.60 | 0.12 | 0.967 | Cl 80% |
| 121 | 3.91 to 4.03 | 1.61 | 0.12 | 0.967 | Cl 78% |
| 122 | 3.93 to 4.07 | 1.57 | 0.15 | 0.966 | Cl 76% |
| 123 | 3.96 to 4.14 | 1.52 | 0.17 | 0.965 | Cl 74% |
| 124 | 4.03 to 4.16 | 1.50 | 0.14 | 0.965 | Cl 74% |
| 125 | 4.07 to 4.23 | 1.46 | 0.13 | 0.964 | Cl 72% |
| 126 | 4.10 to 4.28 | 1.37 | 0.12 | 0.963 | Cl 68% |
| 127 | 4.14 to 4.33 | 1.35 | 0.10 | 0.962 | Cl 61% |
| 128 | 4.18 to 4.43 | 1.30 | 0.09 | 0.961 | Cl 55% |
| 129 | 4.27 to 4.48 | 1.31 | 0.10 | 0.960 | Cl 53% |
| 130 | 4.40 to 4.53 | 1.38 | 0.17 | 0.958 | Cl 60% |
| 131 | 4.47 to 4.67 | 1.36 | 0.17 | 0.957 | Cl 58% |
| 132 | 4.55 to 4.74 | 1.24 | 0.11 | 0.956 | Cl 47% |
| 133 | 4.58 to 4.84 | 1.50 | 0.44 | 0.954 | Cl 55% |
| 134 | 4.71 to 4.98 | 1.51 | 0.40 | 0.951 | Cl 62% |
| 135 | 4.83 to 5.12 | 1.49 | 0.33 | 0.949 | Cl 63% |
| 136 | 4.92 to 5.17 | 1.35 | 0.20 | 0.947 | Cl 60% |
| 137 | 4.97 to 5.31 | 1.37 | 0.15 | 0.945 | Cl 59% |
| 138 | 5.05 to 5.51 | 1.56 | 0.32 | 0.943 | Cl 62% |
| 139 | 5.15 to 5.58 | 1.52 | 0.23 | 0.941 | Cl 61% |
| 140 | 5.22 to 5.68 | 1.63 | 0.27 | 0.939 | Cl 61% |
| 141 | 5.37 to 5.72 | 1.46 | 0.22 | 0.937 | Cl 59% |
| 142 | 5.51 to 5.82 | 1.72 | 0.33 | 0.935 | Cl 63% |
| 143 | 5.56 to 5.88 | 1.56 | 0.27 | 0.933 | Cl 58% |
| 144 | 5.64 to 5.94 | 1.73 | 0.24 | 0.931 | Cl 68% |
| 145 | 5.73 to 6.13 | 1.74 | 0.22 | 0.928 | Cl 70% |
| 146 | 5.83 to 6.21 | 1.87 | 0.24 | 0.926 | Cl 74% |
| 147 | 6.07 to 6.29 | 1.85 | 0.22 | 0.923 | Cl 71% |
| 148 | 6.15 to 6.40 | 1.80 | 0.23 | 0.921 | Cl 68% |
| 149 | 6.23 to 6.48 | 1.69 | 0.22 | 0.919 | Cl 64% |
| 150 | 6.30 to 6.54 | 1.90 | 0.22 | 0.916 | Cl 71% |
| 151 | 6.37 to 6.66 | 1.96 | 0.23 | 0.913 | Cl 71% |
| 152 | 6.70 to 6.87 | 1.91 | 0.15 | 0.907 | Cl 76% |
| 153 | 6.86 to 6.96 | 1.78 | 0.10 | 0.904 | Cl 75% |
| 154 | 6.90 to 7.06 | 1.83 | 0.11 | 0.902 | Cl 75% |
| 155 | 7.02 to 7.11 | 1.84 | 0.12 | 0.900 | Cl 75% |
| 156 | 7.07 to 7.24 | 1.76 | 0.17 | 0.898 | Cl 75% |
| 157 | 7.12 to 7.34 | 1.75 | 0.18 | 0.896 | Cl 72% |
| 158 | 7.22 to 7.42 | 1.66 | 0.09 | 0.894 | Cl 74% |
| 159 | 7.28 to 7.48 | 1.65 | 0.08 | 0.892 | Cl 78% |
| 160 | 7.33 to 7.52 | 1.66 | 0.15 | 0.890 | Cl 78% |
| 161 | 7.45 to 7.58 | 1.72 | 0.10 | 0.888 | Cl 78% |
| 162 | 7.50 to 7.64 | 1.70 | 0.05 | 0.887 | Cl 75% |
| 163 | 7.56 to 7.69 | 1.67 | 0.16 | 0.885 | Cl 74% |
| 164 | 7.63 to 7.73 | 1.62 | 0.13 | 0.883 | Cl 69% |
| 165 | 7.73 to 7.83 | 1.61 | 0.15 | 0.880 | Cl 73% |
| 166 | 7.79 to 7.91 | 1.75 | 0.17 | 0.878 | Cl 69% |
| 167 | 7.84 to 8.00 | 1.59 | 0.12 | 0.876 | Cl 74% |
| 168 | 7.94 to 8.11 | 1.59 | 0.13 | 0.873 | Cl 71% |
| 169 | 7.97 to 8.16 | 1.55 | 0.07 | 0.871 | Cl 75% |
| 170 | 8.05 to 8.25 | 1.44 | 0.06 | 0.869 | Cl 77% |
| 171 | 8.14 to 8.33 | 1.41 | 0.04 | 0.867 | Cl 82% |
| 172 | 8.18 to 8.47 | 1.36 | 0.09 | 0.864 | Cl 79% |
| 173 | 8.26 to 8.53 | 1.35 | 0.07 | 0.862 | Cl 76% |
| 174 | 8.32 to 8.61 | 1.35 | 0.06 | 0.860 | Cl 76% |
| 175 | 8.43 to 8.68 | 1.39 | 0.07 | 0.858 | Cl 75% |
| 176 | 8.49 to 8.76 | 1.37 | 0.05 | 0.855 | Cl 70% |
| 177 | 8.58 to 8.85 | 1.41 | 0.04 | 0.853 | Cl 72% |
| 178 | 8.60 to 8.91 | 1.39 | 0.05 | 0.850 | Cl 72% |
| 179 | 8.77 to 9.06 | 1.39 | 0.06 | 0.847 | Cl 66% |
| 180 | 8.83 to 9.30 | 1.31 | 0.08 | 0.841 | Cl 59% |

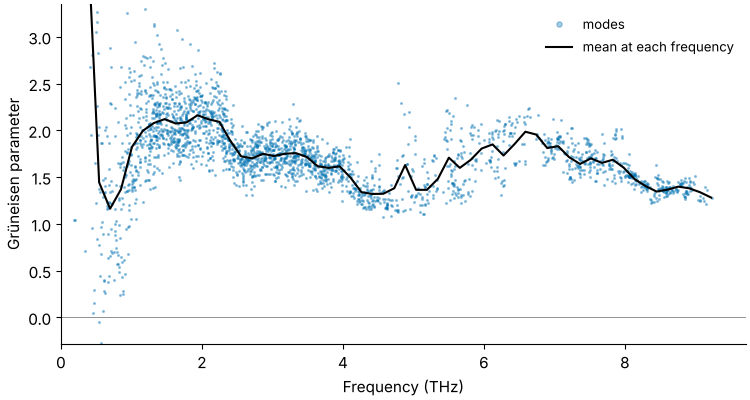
The volume Grüneisen parameters of 2,500 modes of ordering F4-1518 picked at random from the mesh, of which 32 lie outside the plot. A positive one softens as the crystal swells. Modes with a negative one hold 0.5% of the heat capacity at 300 K.

#### Expansion to first order

Warming at a fixed cell builds up a thermal pressure, positive in compression, whose slope with temperature is Σ c·γᵢ/V over the modes, where c is a mode's heat capacity. Letting the cell yield turns that into α = S·Σ c·γ/V. At 300 K, Cv = 2.8794 k per atom and V = 29.660 Å³ per atom, so Cv/V = 1.3404 MPa/K.

| Direction | γ, weighted by heat capacity | Thermal pressure's slope (MPa/K) | α (10⁻⁶/K) |
| --- | --- | --- | --- |
| xx | 1.902 | 2.549 | 38.18 |
| yy | 1.962 | 2.630 | 29.59 |
| zz | 1.688 | 2.262 | 22.58 |
| yz | −0.330 | −0.442 | −46.76 |
| xz | 0.393 | 0.526 | 106.46 |
| xy | −0.007 | −0.009 | 7.73 |

The first three add up to a volume coefficient of 90.4×10⁻⁶/K, and the shears are engineering strains. The tensor's principal values are −30.4, 33.7, 87.0×10⁻⁶/K. Zero-point motion alone swells the static cell by 0.72% in volume. The heat capacity at constant pressure adds T·V·α·C·α, which is 0.1952 k per atom at 300 K.

| T (K) | γ = αBV/Cv | α along a (10⁻⁶/K) | along b | along c | α volume | Volume over the static one (%) | Cp (J/(K mol of atoms)) |
| --- | --- | --- | --- | --- | --- | --- | --- |
| 30 | 2.341 | 17.41 | 13.17 | 27.98 | 33.38 | 0.767 | 7.223 |
| 40 | 2.208 | 21.17 | 17.60 | 34.17 | 43.60 | 0.806 | 10.027 |
| 50 | 2.130 | 24.19 | 20.82 | 38.67 | 51.75 | 0.853 | 12.361 |
| 75 | 2.028 | 29.37 | 25.94 | 45.47 | 65.75 | 1.002 | 16.590 |
| 100 | 1.978 | 32.44 | 28.86 | 49.03 | 74.22 | 1.178 | 19.307 |
| 125 | 1.950 | 34.34 | 30.66 | 51.09 | 79.56 | 1.370 | 21.109 |
| 150 | 1.934 | 35.57 | 31.82 | 52.36 | 83.05 | 1.574 | 22.352 |
| 200 | 1.915 | 36.97 | 33.14 | 53.78 | 87.06 | 2.000 | 23.922 |
| 250 | 1.906 | 37.70 | 33.83 | 54.50 | 89.15 | 2.441 | 24.884 |
| 300 | 1.901 | 38.11 | 34.22 | 54.90 | 90.35 | 2.890 | 25.564 |
| 350 | 1.898 | 38.37 | 34.47 | 55.16 | 91.10 | 3.344 | 26.097 |

Under 30 K the mesh is too coarse for the few modes that count. By 400 K the strain from warming has passed 1.7% in the mean or 3% in one direction, and a theory of first order gives no value.

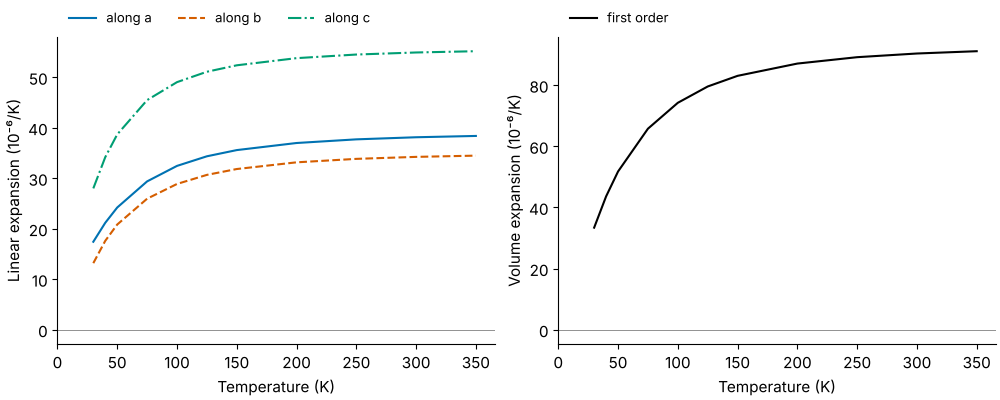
The coefficients of thermal expansion of ordering F4-1518, along the conventional cell's axes to first order (left) and of its volume (right). The first-order curves end before the strain from warming passes 1.7% in the mean or 3% in one direction.

#### The quasi-harmonic approximation over volume

At each of these volumes the cell's shape and the atoms were relaxed in the static potential, and the phonons were calculated again. Energies are in meV per atom, the static one being measured from the static minimum.

| Change (%) | Volume (Å³/atom) | Static energy | Static pressure (GPa) | Lowest mode (THz) | Mean (THz) | Phonons' free energy at 0 K | 300 K | 600 K | 900 K | In the fit |
| --- | --- | --- | --- | --- | --- | --- | --- | --- | --- | --- |
| −3.5 | 28.622 | 3.42 | 1.088 | 0.32i | 3.857 | 23.93 | −52.92 | −215.78 | −418.61 | no |
| −2.0 | 29.067 | 1.09 | 0.597 | 0.38i | 3.762 | 23.34 | −54.79 | −219.32 | −423.81 | no |
| −1.0 | 29.363 | 0.27 | 0.290 | 0.40i | 3.700 | 22.96 | −56.06 | −221.74 | −427.38 | no |
| 0.0 | 29.660 | 0.00 | 0.000 | 0.43i | 3.640 | 22.58 | −57.38 | −224.27 | −431.14 | no |
| 1.0 | 29.956 | 0.26 | −0.274 | 0.49i | 3.581 | 22.22 | −58.65 | −226.70 | −434.72 | no |
| 2.0 | 30.253 | 1.00 | −0.532 | 0.57i | 3.521 | 21.85 | −59.82 | −228.81 | −437.73 | no |
| 3.5 | 30.698 | 2.90 | −0.871 | 0.51i | 3.444 | 21.37 | −62.01 | −233.30 | −444.61 | no |
| 5.0 | 31.143 | 5.78 | −1.199 | 0.48i | 3.362 | 20.86 | −64.12 | −237.41 | −450.72 | no |
| 7.0 | 31.736 | 10.87 | −1.557 | 0.44i | 3.271 | 20.30 | −66.06 | −241.12 | −456.22 | no |
| 9.5 | 32.477 | 19.03 | −1.953 | 0.42i | 3.165 | 19.63 | −69.09 | −247.22 | −465.44 | no |

Modes that are imaginary or under 0.1 THz are left out of the sums, and take their entropy with them. So the fit uses the longest run of volumes round the static one in which a real lowest mode keeps a third of its frequency, the share that is left out changes by under 0.05%, the cell relaxed, and the results lie on smooth curves.

Fewer than five volumes remain, or the least free energy lies outside them even at 0 K, so this route gives no value.

#### Error bars

The first-order calculation was repeated with a supercell of 540 atoms, a mesh of 6×6×4 and strains of ±1.0%. Its lowest mode is 0.46i THz. At 300 K the two runs give the following.

| Run | α along a (10⁻⁶/K) | along b | along c | α volume | γ = αBV/Cv | Static B (GPa) | Cp (J/(K mol of atoms)) | Entropy (J/(K mol of atoms)) |
| --- | --- | --- | --- | --- | --- | --- | --- | --- |
| Main | 38.11 | 34.22 | 54.90 | 90.35 | 1.90 | 28.20 | 25.56 | 44.32 |
| Repeated | 44.60 | 20.93 | 64.98 | 83.58 | 1.75 | 28.07 | 25.54 | 44.30 |

The potential was tested against r²SCAN+rVV10 in a cell of 60 atoms of ordering F4-1518, at rest and with every atom moved at random by about 0.06 Å along each axis, one way and then the opposite way. The part of the forces that changes sign is harmonic, and the part that keeps its sign is anharmonic.

| Part | DFT's rms force (eV/Å) | The potential's over DFT's, by least squares | Rms miss |
| --- | --- | --- | --- |
| Harmonic | 0.3100 | 1.00 | 4% |
| Anharmonic | 0.0719 | 1.02 | 3% |

Scaling each set of constants to match DFT gives a further row. The expansion goes as the cubic constants over the square of the harmonic ones, γ as their plain ratio, B as the harmonic ones, and the entropy as −1.5R times their logarithm.

| Value | Source | Arithmetic | Change |
| --- | --- | --- | --- |
| Volume expansion, first order (10⁻⁶/K) | supercell, mesh and strain | 83.58 − 90.35 | −6.77 |
| Volume expansion, first order (10⁻⁶/K) | the potential against DFT | 90.35 × (1.00²/1.02 − 1) | −1.77 |
| Grüneisen parameter, αBV/Cv | supercell, mesh and strain | 1.75 − 1.90 | −0.15 |
| Grüneisen parameter, αBV/Cv | the potential against DFT | 1.90 × (1.00/1.02 − 1) | −0.04 |
| Cp (J/(K mol of atoms)) | supercell, mesh and strain | 25.54 − 25.56 | −0.02 |
| Cp (J/(K mol of atoms)) | the expansion's bar | 2 × 7.00/151.13 × 1.62, which is Cp − Cv; 151.13 is the sum of the principal expansions without their signs | 0.15 |
| Vibrational entropy (J/(K mol of atoms)) | supercell, mesh and strain | 44.30 − 44.32 | −0.02 |
| Vibrational entropy (J/(K mol of atoms)) | the potential against DFT | 1.5R × ln 1.00 | 0.00 |
| Static bulk modulus (GPa) | supercell, mesh and strain | 28.07 − 28.20 | −0.13 |
| Static bulk modulus (GPa) | the potential against DFT | 28.20 × (1/1.00 − 1) | 0.00 |

A value's bar is the root of the sum of the squares of its changes, and at least one in the last place that is printed.

### Ordering F4-916

The ordering (P1, 60 atoms) was taken from DFT and relaxed again in the learned potential, since phonons need a structure at rest in the forces that are used. Its volume went from 29.970 to 29.678 Å³ per atom, a change of −1.0%, and the furthest that an atom moved within the cell was 0.447 Å. The conventional cell is then a = 10.476, b = 12.022 and c = 16.553 Å, with α = 81.8°, β = 71.5° and γ = 64.2°.

The force constants come from moving each of the 60 atoms of the primitive cell by ±0.02 Å along three axes, in a supercell of 1260 atoms whose shortest repeat is 36.8 Å. On a mesh of 8×6×4 wave vectors, which avoids Γ, the frequencies reach 9.46 THz and average 3.63 THz. As interpolated, the lowest is imaginary, at 0.47i THz, and the 0.43% of the modes that are imaginary or under 0.1 THz are left out of every sum.

The softest interpolated modes were calculated again in supercells that hold their wave vectors, which are given in the conventional cell's reciprocal axes.

| q | Atoms in the supercell | Lowest mode as interpolated (THz) | Calculated directly (THz) |
| --- | --- | --- | --- |
| (0, 1/2, 0) | 120 | 0.51i | 0.52i |

The mesh's modes are spread as follows, per atom of the crystal. Each mode is divided among the elements by their shares of its kinetic energy.

| Frequency (THz) | All | Cl | Ca | Rb | Sr | Cd |
| --- | --- | --- | --- | --- | --- | --- |
| 0.00 to 0.32 | 0.0125 | 0.0071 | 0.0001 | 0.0046 | 0.0003 | 0.0004 |
| 0.32 to 0.63 | 0.0528 | 0.0233 | 0.0006 | 0.0256 | 0.0016 | 0.0018 |
| 0.63 to 0.95 | 0.1408 | 0.0493 | 0.0018 | 0.0798 | 0.0045 | 0.0055 |
| 0.95 to 1.26 | 0.1852 | 0.0620 | 0.0019 | 0.1076 | 0.0060 | 0.0076 |
| 1.26 to 1.58 | 0.1990 | 0.0699 | 0.0024 | 0.1051 | 0.0089 | 0.0126 |
| 1.58 to 1.89 | 0.2023 | 0.0892 | 0.0034 | 0.0814 | 0.0118 | 0.0164 |
| 1.89 to 2.21 | 0.2009 | 0.1068 | 0.0036 | 0.0619 | 0.0105 | 0.0181 |
| 2.21 to 2.52 | 0.1865 | 0.1151 | 0.0033 | 0.0373 | 0.0112 | 0.0197 |
| 2.52 to 2.84 | 0.1906 | 0.1233 | 0.0040 | 0.0285 | 0.0132 | 0.0217 |
| 2.84 to 3.16 | 0.2076 | 0.1447 | 0.0044 | 0.0241 | 0.0136 | 0.0208 |
| 3.16 to 3.47 | 0.1703 | 0.1257 | 0.0046 | 0.0174 | 0.0113 | 0.0112 |
| 3.47 to 3.79 | 0.1733 | 0.1348 | 0.0056 | 0.0109 | 0.0130 | 0.0089 |
| 3.79 to 4.10 | 0.1290 | 0.0972 | 0.0047 | 0.0059 | 0.0111 | 0.0101 |
| 4.10 to 4.42 | 0.0745 | 0.0462 | 0.0044 | 0.0026 | 0.0103 | 0.0111 |
| 4.42 to 4.73 | 0.0488 | 0.0338 | 0.0055 | 0.0007 | 0.0041 | 0.0046 |
| 4.73 to 5.05 | 0.0627 | 0.0382 | 0.0111 | 0.0006 | 0.0070 | 0.0058 |
| 5.05 to 5.36 | 0.0620 | 0.0341 | 0.0133 | 0.0005 | 0.0089 | 0.0052 |
| 5.36 to 5.68 | 0.0582 | 0.0305 | 0.0144 | 0.0004 | 0.0100 | 0.0029 |
| 5.68 to 5.99 | 0.0536 | 0.0336 | 0.0087 | 0.0002 | 0.0093 | 0.0018 |
| 5.99 to 6.31 | 0.0528 | 0.0370 | 0.0080 | 0.0001 | 0.0056 | 0.0021 |
| 6.31 to 6.63 | 0.0347 | 0.0237 | 0.0070 | 0.0001 | 0.0028 | 0.0011 |
| 6.63 to 6.94 | 0.0446 | 0.0352 | 0.0061 | 0.0000 | 0.0017 | 0.0016 |
| 6.94 to 7.26 | 0.0762 | 0.0615 | 0.0072 | 0.0001 | 0.0045 | 0.0030 |
| 7.26 to 7.57 | 0.0818 | 0.0612 | 0.0122 | 0.0001 | 0.0058 | 0.0024 |
| 7.57 to 7.89 | 0.0500 | 0.0377 | 0.0063 | 0.0001 | 0.0050 | 0.0009 |
| 7.89 to 8.20 | 0.0630 | 0.0524 | 0.0051 | 0.0002 | 0.0040 | 0.0014 |
| 8.20 to 8.52 | 0.0431 | 0.0330 | 0.0082 | 0.0001 | 0.0014 | 0.0004 |
| 8.52 to 8.83 | 0.0720 | 0.0501 | 0.0202 | 0.0002 | 0.0012 | 0.0004 |
| 8.83 to 9.15 | 0.0446 | 0.0271 | 0.0164 | 0.0001 | 0.0007 | 0.0003 |
| 9.15 to 9.47 | 0.0149 | 0.0085 | 0.0058 | 0.0001 | 0.0004 | 0.0002 |

#### Heat capacity and entropy

With x = hν/kT, a mode adds k·x²eˣ/(eˣ − 1)² to the heat capacity, k[x/(eˣ − 1) − ln(1 − e⁻ˣ)] to the entropy, and hν/2 + kT ln(1 − e⁻ˣ) to the free energy. These are averaged over the mesh, and given per atom. The mean square frequency is 18.68 THz², which corresponds to a Debye temperature of (h/k)·√(5⟨ν²⟩/3) = 268 K.

| T (K) | Free energy (meV) | Energy (meV) | Entropy (k) | Cv (k) | Cv (J/(g K)) |
| --- | --- | --- | --- | --- | --- |
| 0 | 22.52 | 22.52 | 0.0000 | 0.0000 | 0.0000 |
| 30 | 22.05 | 23.40 | 0.5244 | 0.8730 | 0.1335 |
| 40 | 21.47 | 24.30 | 0.8223 | 1.2040 | 0.1841 |
| 50 | 20.63 | 25.46 | 1.1213 | 1.4766 | 0.2258 |
| 75 | 17.45 | 29.21 | 1.8200 | 1.9640 | 0.3003 |
| 100 | 12.85 | 33.80 | 2.4303 | 2.2702 | 0.3472 |
| 125 | 7.03 | 38.91 | 2.9595 | 2.4671 | 0.3773 |
| 150 | 0.15 | 44.38 | 3.4216 | 2.5972 | 0.3972 |
| 200 | −16.32 | 55.93 | 4.1921 | 2.7487 | 0.4203 |
| 250 | −35.76 | 67.96 | 4.8148 | 2.8281 | 0.4325 |
| 300 | −57.66 | 80.26 | 5.3349 | 2.8741 | 0.4395 |
| 350 | −81.63 | 92.71 | 5.7802 | 2.9029 | 0.4439 |
| 400 | −107.39 | 105.26 | 6.1692 | 2.9220 | 0.4468 |
| 450 | −134.73 | 117.88 | 6.5142 | 2.9353 | 0.4489 |
| 500 | −163.47 | 130.55 | 6.8240 | 2.9450 | 0.4504 |
| 600 | −224.67 | 155.99 | 7.3621 | 2.9577 | 0.4523 |
| 700 | −290.12 | 181.51 | 7.8187 | 2.9654 | 0.4535 |
| 800 | −359.25 | 207.09 | 8.2150 | 2.9705 | 0.4542 |
| 900 | −431.58 | 232.70 | 8.5651 | 2.9740 | 0.4548 |
| 1000 | −506.76 | 258.34 | 8.8786 | 2.9765 | 0.4552 |

#### Stiffness

The cell was strained by ±0.6% in each of the six Voigt directions, with shears as engineering strains, and its atoms were relaxed each time. x, y and z are the Cartesian axes in which the conventional cell's unit vectors are a = (1.000, 0.001, 0.001), b = (0.434, 0.901, 0.001), c = (0.316, 0.004, 0.949). Stresses are in GPa, and positive in tension.

| Strain | xx | yy | zz | yz | xz | xy | Energy (meV/atom) | Largest shift (Å) |
| --- | --- | --- | --- | --- | --- | --- | --- | --- |
| +xx | 0.275 | 0.125 | 0.081 | 0.002 | 0.002 | −0.001 | 0.156 | 0.043 |
| −xx | −0.287 | −0.129 | −0.085 | −0.001 | −0.003 | 0.000 | 0.159 | 0.036 |
| +yy | 0.124 | 0.342 | 0.121 | 0.006 | 0.002 | −0.003 | 0.194 | 0.065 |
| −yy | −0.130 | −0.349 | −0.127 | −0.005 | 0.000 | 0.003 | 0.193 | 0.068 |
| +zz | 0.080 | 0.122 | 0.281 | −0.002 | −0.002 | 0.000 | 0.160 | 0.025 |
| −zz | −0.086 | −0.125 | −0.294 | 0.002 | 0.002 | 0.000 | 0.164 | 0.025 |
| +yz | 0.001 | 0.006 | −0.002 | 0.058 | 0.000 | 0.000 | 0.032 | 0.023 |
| −yz | −0.002 | −0.006 | 0.002 | −0.057 | 0.000 | 0.000 | 0.035 | 0.025 |
| +xz | 0.003 | 0.001 | −0.002 | 0.001 | 0.037 | −0.005 | 0.023 | 0.046 |
| −xz | −0.002 | −0.001 | 0.003 | −0.001 | −0.038 | 0.005 | 0.021 | 0.032 |
| +xy | −0.001 | −0.003 | 0.000 | 0.000 | −0.004 | 0.057 | 0.034 | 0.025 |
| −xy | 0.001 | 0.003 | −0.001 | 0.000 | 0.005 | −0.058 | 0.034 | 0.023 |

Each column of the stiffness is the difference between two such stresses over 0.012. So C₁₁ = (0.275 − (−0.287))/0.012 = 46.8 GPa. Making the matrix symmetric and giving it the relaxed structure's symmetry changes no entry by more than 0.1 GPa.

| C (GPa) | xx | yy | zz | yz | xz | xy |
| --- | --- | --- | --- | --- | --- | --- |
| xx | 46.8 | 21.2 | 13.8 | 0.3 | 0.4 | −0.1 |
| yy | 21.2 | 57.6 | 20.6 | 1.0 | 0.2 | −0.5 |
| zz | 13.8 | 20.6 | 47.9 | −0.3 | −0.4 | 0.1 |
| yz | 0.3 | 1.0 | −0.3 | 9.7 | 0.1 | 0.0 |
| xz | 0.4 | 0.2 | −0.4 | 0.1 | 6.3 | −0.8 |
| xy | −0.1 | −0.5 | 0.1 | 0.0 | −0.8 | 9.5 |

Its least eigenvalue is 6.1 GPa, so it resists every strain. Its inverse is the compliance S, and one over the sum of S's upper left nine entries is the static bulk modulus under even pressure, 28.6 GPa.

#### Grüneisen parameters

The force constants were calculated again in each of the twelve strained cells. A mode with eigenvector e and angular frequency ω then has γᵢ = −⟨e|∂D/∂εᵢ|e⟩/(2ω²) = −∂ln ω/∂εᵢ, where D is the dynamical matrix, and its volume parameter is the mean of γ along x, y and z. The optical modes at Γ are these. Modes within 0.005 THz share their mean. No separate long-range electric term is added to the phonons, so the splitting of longitudinal from transverse optical modes is missing at Γ and rough near it.

| Mode | THz | Mostly | γ xx | γ yy | γ zz | γ volume |
| --- | --- | --- | --- | --- | --- | --- |
| 4 | 0.44 | Rb 62% | 18.28 | −5.50 | 1.38 | 4.72 |
| 5 | 0.46 | Cl 50% | −17.22 | 12.28 | −3.57 | −2.83 |
| 6 | 0.55 | Rb 54% | 5.86 | 7.15 | −1.96 | 3.69 |
| 7 | 0.59 | Rb 59% | −4.51 | 6.53 | −2.71 | −0.23 |
| 8 | 0.67 | Rb 66% | −1.80 | 5.42 | 2.81 | 2.15 |
| 9 | 0.68 | Cl 51% | 6.25 | 0.74 | 6.13 | 4.37 |
| 10 | 0.74 | Rb 48% | −0.94 | 1.78 | −1.06 | −0.07 |
| 11 | 0.76 | Rb 51% | −3.05 | 6.35 | −2.18 | 0.37 |
| 12 | 0.84 | Rb 67% | 2.38 | 5.17 | 1.65 | 3.07 |
| 13 | 0.88 | Rb 56% | 0.83 | 2.15 | 1.55 | 1.51 |
| 14 | 0.91 | Rb 62% | 0.47 | 3.64 | 1.03 | 1.71 |
| 15 | 0.97 | Rb 42% | 0.30 | 3.29 | 0.65 | 1.41 |
| 16 | 1.01 | Rb 52% | 1.35 | 2.56 | 1.12 | 1.68 |
| 17 | 1.03 | Rb 52% | 0.48 | 2.94 | −0.54 | 0.96 |
| 18 | 1.08 | Rb 58% | 1.67 | 3.64 | 0.63 | 1.98 |
| 19 | 1.10 | Rb 71% | 1.37 | 4.65 | 1.95 | 2.66 |
| 20 | 1.12 | Rb 53% | 1.12 | 2.59 | 2.63 | 2.11 |
| 21 | 1.17 | Rb 60% | 0.81 | 3.11 | 1.79 | 1.90 |
| 22 | 1.20 | Rb 64% | 0.94 | 4.07 | 1.29 | 2.10 |
| 23 | 1.23 | Rb 48% | −0.75 | 5.90 | 1.73 | 2.30 |
| 24 | 1.26 | Cl 54% | 2.55 | −0.32 | −0.41 | 0.60 |
| 25 | 1.29 | Rb 44% | 2.11 | 1.08 | 1.94 | 1.71 |
| 26 | 1.32 | Rb 52% | 0.93 | 4.95 | 1.89 | 2.59 |
| 27 | 1.34 | Rb 52% | 1.16 | 3.60 | 2.31 | 2.36 |
| 28 | 1.38 | Rb 47% | 0.80 | 3.30 | 1.62 | 1.91 |
| 29 | 1.41 | Rb 50% | 1.33 | 1.81 | 1.29 | 1.48 |
| 30 | 1.44 | Rb 54% | 0.43 | 3.28 | 1.37 | 1.69 |
| 31 | 1.46 | Rb 48% | 2.99 | 1.93 | 3.25 | 2.73 |
| 32 | 1.48 | Rb 60% | 1.60 | 1.60 | 1.76 | 1.66 |
| 33 | 1.49 | Rb 53% | 2.00 | 2.27 | 1.73 | 2.00 |
| 34 | 1.52 | Rb 56% | 1.99 | 1.50 | 1.80 | 1.76 |
| 35 | 1.54 | Rb 54% | 2.94 | 2.64 | 1.79 | 2.46 |
| 36 | 1.55 | Rb 46% | 1.81 | 1.42 | 2.35 | 1.86 |
| 37 | 1.59 | Rb 52% | 2.04 | 2.05 | 1.37 | 1.82 |
| 38 | 1.60 | Rb 45% | 1.46 | 0.77 | 1.93 | 1.38 |
| 39 | 1.62 | Rb 42% | 2.70 | 0.26 | 1.44 | 1.47 |
| 40 | 1.65 | Rb 48% | 2.03 | 2.37 | 2.13 | 2.18 |
| 41 | 1.66 | Rb 51% | 2.12 | 2.13 | 1.75 | 2.00 |
| 42 | 1.68 | Cl 59% | 2.63 | 1.64 | 1.58 | 1.95 |
| 43 | 1.69 | Rb 43% | 2.04 | 3.67 | 1.51 | 2.41 |
| 44 | 1.72 | Rb 35% | 0.61 | 1.34 | 1.04 | 1.00 |
| 45 | 1.74 | Rb 51% | 0.69 | 5.93 | 2.21 | 2.94 |
| 46 | 1.77 | Cl 34% | 2.12 | 0.21 | 0.58 | 0.97 |
| 47 | 1.79 | Cl 50% | 1.59 | 3.61 | 1.59 | 2.27 |
| 48 | 1.81 | Cl 43% | 1.51 | 2.37 | 1.71 | 1.86 |
| 49 | 1.83 | Rb 57% | 1.89 | 2.42 | 1.77 | 2.03 |
| 50 | 1.83 | Cl 46% | 1.89 | 2.42 | 1.77 | 2.03 |
| 51 | 1.85 | Cl 44% | 1.71 | 3.24 | 1.75 | 2.23 |
| 52 | 1.91 | Cl 51% | 0.89 | 3.52 | 1.80 | 2.07 |
| 53 | 1.93 | Cl 42% | 1.21 | 3.57 | 1.19 | 1.99 |
| 54 | 1.95 | Cl 51% | 0.81 | 3.36 | 1.67 | 1.95 |
| 55 | 2.02 | Cl 49% | 1.54 | 1.77 | 1.25 | 1.52 |
| 56 | 2.06 | Cl 54% | 1.05 | 2.79 | 1.36 | 1.73 |
| 57 | 2.08 | Cl 53% | 1.81 | 2.06 | 1.65 | 1.84 |
| 58 | 2.11 | Cl 53% | 3.30 | 1.33 | 2.01 | 2.21 |
| 59 | 2.15 | Cl 51% | 1.93 | 2.11 | 2.01 | 2.02 |
| 60 | 2.17 | Cl 47% | 2.41 | 0.97 | 2.24 | 1.87 |
| 61 | 2.20 | Rb 42% | 2.00 | 2.10 | 1.90 | 2.00 |
| 62 | 2.23 | Cl 55% | 2.02 | 2.06 | 1.82 | 1.97 |
| 63 | 2.24 | Cl 64% | 2.02 | 2.06 | 1.82 | 1.97 |
| 64 | 2.29 | Cl 66% | 2.39 | 1.25 | 1.67 | 1.77 |
| 65 | 2.31 | Cl 74% | 2.24 | 1.19 | 1.01 | 1.48 |
| 66 | 2.33 | Cl 59% | 1.50 | 0.98 | 1.47 | 1.32 |
| 67 | 2.37 | Cl 65% | 2.37 | −0.04 | 1.20 | 1.17 |
| 68 | 2.41 | Cl 66% | 1.35 | 1.89 | 1.65 | 1.63 |
| 69 | 2.42 | Cl 82% | 1.17 | 1.66 | 1.07 | 1.30 |
| 70 | 2.45 | Cl 68% | 1.62 | 0.14 | 0.97 | 0.91 |
| 71 | 2.47 | Cl 76% | 1.28 | 1.16 | 0.63 | 1.02 |
| 72 | 2.49 | Cl 78% | 0.81 | 2.19 | 1.33 | 1.44 |
| 73 | 2.59 | Cl 64% | 2.23 | 1.68 | 2.08 | 2.00 |
| 74 | 2.59 | Cl 71% | 2.23 | 1.68 | 2.08 | 2.00 |
| 75 | 2.62 | Cl 72% | 2.58 | 1.29 | 2.06 | 1.98 |
| 76 | 2.64 | Cl 66% | 2.29 | 1.29 | 1.98 | 1.86 |
| 77 | 2.65 | Cl 63% | 1.46 | 1.68 | 1.65 | 1.60 |
| 78 | 2.69 | Cl 73% | 1.66 | 1.70 | 1.78 | 1.71 |
| 79 | 2.72 | Cl 69% | 1.68 | 1.32 | 2.52 | 1.84 |
| 80 | 2.73 | Cl 67% | 1.90 | 1.41 | 1.47 | 1.60 |
| 81 | 2.78 | Cl 69% | 1.39 | 1.60 | 2.33 | 1.77 |
| 82 | 2.81 | Cl 61% | 0.97 | 2.21 | 1.91 | 1.70 |
| 83 | 2.83 | Cl 71% | 2.17 | 1.41 | 1.97 | 1.85 |
| 84 | 2.84 | Cl 72% | 2.06 | 2.12 | 2.23 | 2.14 |
| 85 | 2.90 | Cl 71% | 1.61 | 1.93 | 1.95 | 1.83 |
| 86 | 2.93 | Cl 64% | 1.44 | 0.56 | 2.54 | 1.52 |
| 87 | 2.96 | Cl 64% | 1.08 | 1.31 | 1.93 | 1.44 |
| 88 | 2.98 | Cl 65% | 1.09 | 2.49 | 2.02 | 1.86 |
| 89 | 2.99 | Cl 75% | 1.47 | 0.98 | 1.79 | 1.41 |
| 90 | 3.01 | Cl 74% | 2.03 | 1.78 | 2.13 | 1.98 |
| 91 | 3.04 | Cl 70% | 1.76 | 1.53 | 2.22 | 1.84 |
| 92 | 3.07 | Cl 64% | 1.42 | 2.63 | 1.32 | 1.79 |
| 93 | 3.12 | Cl 77% | 1.62 | 2.28 | 1.76 | 1.89 |
| 94 | 3.13 | Cl 72% | 1.55 | 1.32 | 2.09 | 1.65 |
| 95 | 3.16 | Cl 72% | 1.64 | 1.13 | 1.39 | 1.39 |
| 96 | 3.17 | Cl 66% | 1.53 | 2.24 | 1.40 | 1.72 |
| 97 | 3.17 | Cl 70% | 1.54 | 1.81 | 1.56 | 1.63 |
| 98 | 3.21 | Cl 70% | 1.27 | 1.52 | 1.95 | 1.58 |
| 99 | 3.24 | Cl 83% | 1.87 | 1.78 | 1.90 | 1.85 |
| 100 | 3.26 | Cl 76% | 1.53 | 2.15 | 1.72 | 1.80 |
| 101 | 3.29 | Cl 75% | 1.85 | 1.77 | 2.22 | 1.95 |
| 102 | 3.30 | Cl 77% | 1.85 | 1.77 | 2.22 | 1.95 |
| 103 | 3.32 | Cl 68% | 1.79 | 1.88 | 2.38 | 2.02 |
| 104 | 3.38 | Cl 69% | 1.25 | 2.43 | 1.31 | 1.66 |
| 105 | 3.39 | Cl 70% | 1.32 | 1.94 | 1.00 | 1.42 |
| 106 | 3.40 | Cl 74% | 1.88 | 1.73 | 1.56 | 1.72 |
| 107 | 3.45 | Cl 72% | 0.98 | 2.74 | 1.55 | 1.76 |
| 108 | 3.46 | Cl 75% | 1.21 | 2.21 | 1.47 | 1.63 |
| 109 | 3.48 | Cl 58% | 0.44 | 2.56 | 1.84 | 1.61 |
| 110 | 3.53 | Cl 80% | 1.74 | 1.61 | 1.83 | 1.73 |
| 111 | 3.56 | Cl 83% | 1.53 | 1.97 | 1.40 | 1.63 |
| 112 | 3.58 | Cl 73% | 0.92 | 1.85 | 1.63 | 1.46 |
| 113 | 3.63 | Cl 82% | 1.72 | 1.66 | 1.91 | 1.76 |
| 114 | 3.66 | Cl 79% | 1.29 | 2.12 | 1.82 | 1.74 |
| 115 | 3.67 | Cl 78% | 0.93 | 1.93 | 1.63 | 1.49 |
| 116 | 3.68 | Cl 56% | 0.21 | 3.15 | 0.39 | 1.25 |
| 117 | 3.73 | Cl 90% | 1.17 | 2.18 | 1.33 | 1.56 |
| 118 | 3.77 | Cl 72% | 0.75 | 2.49 | 1.11 | 1.45 |
| 119 | 3.79 | Cl 86% | 1.72 | 1.66 | 1.61 | 1.66 |
| 120 | 3.82 | Cl 74% | 0.97 | 2.29 | 1.41 | 1.56 |
| 121 | 3.84 | Cl 88% | 1.34 | 1.72 | 1.49 | 1.52 |
| 122 | 3.86 | Cl 80% | 1.26 | 2.04 | 1.81 | 1.71 |
| 123 | 3.90 | Cl 79% | 1.34 | 1.73 | 2.27 | 1.78 |
| 124 | 3.95 | Cl 83% | 2.45 | 2.01 | 1.90 | 2.12 |
| 125 | 3.97 | Cl 71% | 0.35 | 2.49 | 0.93 | 1.25 |
| 126 | 4.00 | Cl 66% | 0.54 | 2.12 | 0.59 | 1.08 |
| 127 | 4.12 | Cl 78% | 1.81 | 1.31 | 1.39 | 1.50 |
| 128 | 4.20 | Cl 60% | 2.78 | 0.51 | 0.79 | 1.36 |
| 129 | 4.48 | Cl 67% | 0.22 | 1.17 | 2.84 | 1.41 |
| 130 | 4.61 | Cl 89% | 2.15 | 0.73 | 2.31 | 1.73 |
| 131 | 4.62 | Cl 64% | 0.58 | 2.46 | 0.76 | 1.26 |
| 132 | 4.84 | Cl 72% | 3.21 | 2.34 | 1.54 | 2.37 |
| 133 | 4.88 | Cl 50% | 1.69 | 0.23 | 2.82 | 1.58 |
| 134 | 4.91 | Cl 44% | 2.81 | 0.24 | 1.49 | 1.51 |
| 135 | 5.13 | Cl 56% | −0.06 | 1.15 | 2.59 | 1.23 |
| 136 | 5.18 | Cl 36% | −0.03 | 2.85 | 0.89 | 1.23 |
| 137 | 5.30 | Cl 54% | 0.63 | 0.20 | 3.43 | 1.42 |
| 138 | 5.53 | Ca 38% | 3.47 | 0.19 | −0.20 | 1.15 |
| 139 | 5.59 | Cl 55% | 0.83 | 2.73 | 1.83 | 1.80 |
| 140 | 5.65 | Cl 49% | 0.66 | 4.15 | 1.10 | 1.97 |
| 141 | 5.73 | Cl 58% | 1.58 | 1.98 | 1.59 | 1.72 |
| 142 | 5.74 | Cl 42% | 1.92 | 1.44 | 0.92 | 1.43 |
| 143 | 5.78 | Cl 49% | 0.69 | 3.07 | 1.02 | 1.59 |
| 144 | 5.83 | Cl 50% | 1.15 | 0.38 | 2.58 | 1.37 |
| 145 | 5.95 | Cl 85% | 2.87 | 0.77 | 2.13 | 1.92 |
| 146 | 6.07 | Cl 77% | 2.29 | 2.33 | 1.66 | 2.09 |
| 147 | 6.26 | Cl 83% | 3.60 | 2.09 | 0.61 | 2.10 |
| 148 | 6.29 | Cl 73% | 1.88 | 1.95 | 2.01 | 1.95 |
| 149 | 6.40 | Cl 41% | 3.36 | 0.51 | 0.40 | 1.42 |
| 150 | 6.53 | Cl 79% | 1.25 | 2.45 | 2.28 | 1.99 |
| 151 | 6.69 | Cl 93% | 1.17 | 3.97 | 1.18 | 2.10 |
| 152 | 6.86 | Cl 83% | 1.67 | 2.29 | 1.58 | 1.85 |
| 153 | 6.87 | Cl 78% | 0.88 | 2.93 | 1.96 | 1.92 |
| 154 | 6.93 | Cl 89% | 2.01 | 1.05 | 1.80 | 1.62 |
| 155 | 7.05 | Cl 83% | 4.37 | 0.76 | 0.31 | 1.81 |
| 156 | 7.11 | Cl 84% | 0.95 | 4.95 | 0.82 | 2.24 |
| 157 | 7.13 | Cl 86% | 0.97 | 2.04 | 2.55 | 1.85 |
| 158 | 7.22 | Cl 73% | 0.61 | 2.40 | 2.73 | 1.91 |
| 159 | 7.31 | Cl 84% | 1.04 | 1.89 | 2.18 | 1.70 |
| 160 | 7.41 | Cl 73% | 1.54 | 1.53 | 2.17 | 1.75 |
| 161 | 7.47 | Ca 61% | 3.10 | 0.53 | 0.58 | 1.40 |
| 162 | 7.49 | Ca 54% | 4.14 | 0.80 | 0.28 | 1.74 |
| 163 | 7.54 | Cl 76% | 0.64 | 0.95 | 3.44 | 1.68 |
| 164 | 7.66 | Cl 82% | 1.05 | 1.65 | 2.21 | 1.63 |
| 165 | 7.69 | Cl 74% | 3.06 | 0.22 | 0.86 | 1.38 |
| 166 | 7.85 | Cl 88% | 0.65 | 2.32 | 1.56 | 1.51 |
| 167 | 7.93 | Cl 85% | 1.05 | 2.21 | 1.21 | 1.49 |
| 168 | 7.98 | Cl 89% | 1.03 | 1.70 | 1.45 | 1.39 |
| 169 | 8.05 | Cl 90% | 1.12 | 1.46 | 1.40 | 1.33 |
| 170 | 8.09 | Cl 82% | 0.52 | 2.28 | 1.59 | 1.46 |
| 171 | 8.22 | Cl 84% | 0.39 | 2.04 | 1.89 | 1.44 |
| 172 | 8.42 | Cl 73% | 0.27 | 1.85 | 2.33 | 1.48 |
| 173 | 8.46 | Cl 70% | 0.68 | 3.21 | 0.90 | 1.60 |
| 174 | 8.50 | Cl 88% | 1.09 | 1.86 | 1.34 | 1.43 |
| 175 | 8.56 | Cl 55% | 3.39 | 0.84 | 0.67 | 1.63 |
| 176 | 8.61 | Cl 79% | 1.00 | 1.91 | 1.70 | 1.54 |
| 177 | 8.67 | Cl 61% | 3.65 | 0.80 | −0.05 | 1.47 |
| 178 | 8.72 | Cl 57% | 1.04 | 1.25 | 2.03 | 1.44 |
| 179 | 8.85 | Cl 64% | 0.81 | 3.22 | 0.60 | 1.54 |
| 180 | 8.97 | Cl 59% | 0.53 | 2.12 | 1.62 | 1.42 |

Over the whole mesh, with the branches numbered by frequency at each wave vector:

| Branch | Range (THz) | Mean γ | Its standard deviation | Heat capacity at 300 K (k) | Mostly |
| --- | --- | --- | --- | --- | --- |
| 1 | 0.47i to 0.37 | −0.56 | 4.55 | 0.375 | Cl 62% |
| 2 | 0.39i to 0.53 | 3.72 | 7.48 | 0.854 | Cl 49% |
| 3 | 0.10 to 0.63 | 5.31 | 11.13 | 1.000 | Rb 48% |
| 4 | 0.23 to 0.66 | 2.88 | 5.02 | 0.999 | Rb 49% |
| 5 | 0.46 to 0.73 | 1.41 | 1.24 | 0.999 | Rb 54% |
| 6 | 0.53 to 0.77 | 1.02 | 0.90 | 0.999 | Rb 51% |
| 7 | 0.58 to 0.80 | 1.08 | 1.17 | 0.999 | Rb 54% |
| 8 | 0.66 to 0.82 | 1.06 | 1.02 | 0.999 | Rb 56% |
| 9 | 0.69 to 0.85 | 0.77 | 0.75 | 0.999 | Rb 57% |
| 10 | 0.74 to 0.88 | 0.76 | 0.57 | 0.999 | Rb 58% |
| 11 | 0.77 to 0.92 | 0.97 | 0.62 | 0.998 | Rb 58% |
| 12 | 0.82 to 0.95 | 1.16 | 0.57 | 0.998 | Rb 57% |
| 13 | 0.84 to 0.97 | 1.17 | 0.53 | 0.998 | Rb 57% |
| 14 | 0.90 to 1.00 | 1.16 | 0.41 | 0.998 | Rb 57% |
| 15 | 0.95 to 1.02 | 1.30 | 0.37 | 0.998 | Rb 58% |
| 16 | 0.97 to 1.05 | 1.32 | 0.43 | 0.998 | Rb 58% |
| 17 | 1.00 to 1.08 | 1.60 | 0.36 | 0.998 | Rb 59% |
| 18 | 1.03 to 1.11 | 1.59 | 0.37 | 0.998 | Rb 58% |
| 19 | 1.06 to 1.14 | 1.66 | 0.36 | 0.997 | Rb 58% |
| 20 | 1.09 to 1.16 | 1.60 | 0.37 | 0.997 | Rb 58% |
| 21 | 1.12 to 1.19 | 1.72 | 0.34 | 0.997 | Rb 59% |
| 22 | 1.15 to 1.21 | 1.70 | 0.40 | 0.997 | Rb 58% |
| 23 | 1.18 to 1.26 | 1.74 | 0.31 | 0.997 | Rb 58% |
| 24 | 1.21 to 1.29 | 1.76 | 0.30 | 0.997 | Rb 57% |
| 25 | 1.23 to 1.31 | 1.72 | 0.28 | 0.997 | Rb 55% |
| 26 | 1.25 to 1.33 | 1.74 | 0.29 | 0.996 | Rb 53% |
| 27 | 1.28 to 1.37 | 1.85 | 0.30 | 0.996 | Rb 53% |
| 28 | 1.31 to 1.39 | 1.89 | 0.29 | 0.996 | Rb 52% |
| 29 | 1.33 to 1.42 | 1.86 | 0.27 | 0.996 | Rb 54% |
| 30 | 1.37 to 1.45 | 1.86 | 0.26 | 0.996 | Rb 54% |
| 31 | 1.39 to 1.46 | 1.90 | 0.32 | 0.996 | Rb 53% |
| 32 | 1.41 to 1.48 | 2.02 | 0.25 | 0.996 | Rb 53% |
| 33 | 1.45 to 1.51 | 2.05 | 0.25 | 0.995 | Rb 54% |
| 34 | 1.47 to 1.55 | 2.02 | 0.26 | 0.995 | Rb 53% |
| 35 | 1.50 to 1.58 | 2.04 | 0.24 | 0.995 | Rb 51% |
| 36 | 1.52 to 1.60 | 2.05 | 0.22 | 0.995 | Rb 50% |
| 37 | 1.55 to 1.63 | 2.08 | 0.25 | 0.995 | Rb 46% |
| 38 | 1.57 to 1.66 | 2.03 | 0.23 | 0.994 | Rb 45% |
| 39 | 1.59 to 1.69 | 2.01 | 0.26 | 0.994 | Rb 42% |
| 40 | 1.62 to 1.71 | 2.06 | 0.24 | 0.994 | Cl 42% |
| 41 | 1.63 to 1.73 | 2.07 | 0.24 | 0.994 | Cl 43% |
| 42 | 1.66 to 1.77 | 2.03 | 0.19 | 0.994 | Cl 43% |
| 43 | 1.69 to 1.79 | 2.11 | 0.23 | 0.993 | Cl 44% |
| 44 | 1.72 to 1.81 | 2.11 | 0.27 | 0.993 | Cl 46% |
| 45 | 1.75 to 1.85 | 2.10 | 0.22 | 0.993 | Cl 46% |
| 46 | 1.77 to 1.88 | 2.10 | 0.24 | 0.993 | Cl 47% |
| 47 | 1.79 to 1.89 | 2.11 | 0.24 | 0.993 | Cl 48% |
| 48 | 1.80 to 1.91 | 2.12 | 0.24 | 0.993 | Cl 49% |
| 49 | 1.83 to 1.94 | 2.08 | 0.23 | 0.992 | Cl 50% |
| 50 | 1.84 to 1.97 | 2.08 | 0.24 | 0.992 | Cl 50% |
| 51 | 1.87 to 1.98 | 2.08 | 0.25 | 0.992 | Cl 51% |
| 52 | 1.91 to 2.01 | 2.07 | 0.21 | 0.992 | Cl 52% |
| 53 | 1.94 to 2.04 | 2.06 | 0.28 | 0.992 | Cl 52% |
| 54 | 1.98 to 2.06 | 2.07 | 0.23 | 0.991 | Cl 52% |
| 55 | 2.00 to 2.09 | 2.03 | 0.21 | 0.991 | Cl 53% |
| 56 | 2.04 to 2.11 | 2.02 | 0.20 | 0.991 | Cl 55% |
| 57 | 2.06 to 2.16 | 2.00 | 0.20 | 0.991 | Cl 55% |
| 58 | 2.09 to 2.17 | 2.00 | 0.19 | 0.990 | Cl 54% |
| 59 | 2.11 to 2.19 | 1.97 | 0.19 | 0.990 | Cl 54% |
| 60 | 2.16 to 2.22 | 1.91 | 0.15 | 0.990 | Cl 56% |
| 61 | 2.17 to 2.24 | 1.92 | 0.17 | 0.990 | Cl 56% |
| 62 | 2.21 to 2.26 | 1.91 | 0.18 | 0.989 | Cl 57% |
| 63 | 2.21 to 2.29 | 1.85 | 0.20 | 0.989 | Cl 59% |
| 64 | 2.25 to 2.33 | 1.82 | 0.18 | 0.989 | Cl 60% |
| 65 | 2.28 to 2.35 | 1.75 | 0.21 | 0.989 | Cl 61% |
| 66 | 2.30 to 2.40 | 1.72 | 0.22 | 0.988 | Cl 63% |
| 67 | 2.32 to 2.42 | 1.65 | 0.25 | 0.988 | Cl 63% |
| 68 | 2.35 to 2.45 | 1.66 | 0.17 | 0.988 | Cl 64% |
| 69 | 2.36 to 2.50 | 1.63 | 0.17 | 0.988 | Cl 64% |
| 70 | 2.39 to 2.53 | 1.64 | 0.19 | 0.987 | Cl 63% |
| 71 | 2.42 to 2.56 | 1.62 | 0.17 | 0.987 | Cl 64% |
| 72 | 2.44 to 2.60 | 1.60 | 0.16 | 0.987 | Cl 64% |
| 73 | 2.49 to 2.62 | 1.67 | 0.22 | 0.986 | Cl 64% |
| 74 | 2.52 to 2.65 | 1.69 | 0.19 | 0.986 | Cl 63% |
| 75 | 2.54 to 2.69 | 1.68 | 0.19 | 0.986 | Cl 64% |
| 76 | 2.58 to 2.71 | 1.64 | 0.22 | 0.985 | Cl 65% |
| 77 | 2.60 to 2.75 | 1.65 | 0.15 | 0.985 | Cl 65% |
| 78 | 2.64 to 2.76 | 1.64 | 0.16 | 0.985 | Cl 66% |
| 79 | 2.66 to 2.78 | 1.66 | 0.19 | 0.984 | Cl 66% |
| 80 | 2.69 to 2.81 | 1.64 | 0.16 | 0.984 | Cl 65% |
| 81 | 2.72 to 2.83 | 1.74 | 0.16 | 0.984 | Cl 65% |
| 82 | 2.74 to 2.86 | 1.71 | 0.15 | 0.983 | Cl 65% |
| 83 | 2.77 to 2.89 | 1.71 | 0.14 | 0.983 | Cl 65% |
| 84 | 2.79 to 2.90 | 1.70 | 0.17 | 0.983 | Cl 65% |
| 85 | 2.82 to 2.93 | 1.70 | 0.17 | 0.982 | Cl 67% |
| 86 | 2.86 to 2.95 | 1.70 | 0.15 | 0.982 | Cl 68% |
| 87 | 2.88 to 2.98 | 1.72 | 0.17 | 0.982 | Cl 69% |
| 88 | 2.91 to 3.01 | 1.69 | 0.15 | 0.982 | Cl 69% |
| 89 | 2.93 to 3.03 | 1.69 | 0.14 | 0.981 | Cl 70% |
| 90 | 2.97 to 3.06 | 1.68 | 0.12 | 0.981 | Cl 70% |
| 91 | 2.99 to 3.08 | 1.67 | 0.13 | 0.981 | Cl 70% |
| 92 | 3.00 to 3.09 | 1.66 | 0.12 | 0.980 | Cl 71% |
| 93 | 3.03 to 3.13 | 1.67 | 0.13 | 0.980 | Cl 72% |
| 94 | 3.06 to 3.15 | 1.71 | 0.12 | 0.980 | Cl 72% |
| 95 | 3.08 to 3.18 | 1.72 | 0.14 | 0.979 | Cl 73% |
| 96 | 3.11 to 3.21 | 1.71 | 0.15 | 0.979 | Cl 72% |
| 97 | 3.14 to 3.24 | 1.70 | 0.15 | 0.979 | Cl 72% |
| 98 | 3.17 to 3.26 | 1.70 | 0.15 | 0.978 | Cl 73% |
| 99 | 3.19 to 3.30 | 1.74 | 0.16 | 0.978 | Cl 73% |
| 100 | 3.23 to 3.32 | 1.74 | 0.14 | 0.977 | Cl 74% |
| 101 | 3.25 to 3.35 | 1.78 | 0.15 | 0.977 | Cl 75% |
| 102 | 3.29 to 3.38 | 1.77 | 0.11 | 0.977 | Cl 75% |
| 103 | 3.32 to 3.41 | 1.74 | 0.18 | 0.976 | Cl 75% |
| 104 | 3.33 to 3.46 | 1.70 | 0.17 | 0.976 | Cl 74% |
| 105 | 3.38 to 3.49 | 1.74 | 0.15 | 0.975 | Cl 76% |
| 106 | 3.41 to 3.51 | 1.72 | 0.15 | 0.975 | Cl 76% |
| 107 | 3.44 to 3.54 | 1.72 | 0.14 | 0.974 | Cl 78% |
| 108 | 3.47 to 3.58 | 1.67 | 0.13 | 0.974 | Cl 77% |
| 109 | 3.49 to 3.62 | 1.62 | 0.11 | 0.973 | Cl 77% |
| 110 | 3.52 to 3.64 | 1.58 | 0.11 | 0.973 | Cl 77% |
| 111 | 3.56 to 3.67 | 1.56 | 0.11 | 0.973 | Cl 77% |
| 112 | 3.58 to 3.70 | 1.57 | 0.15 | 0.972 | Cl 78% |
| 113 | 3.63 to 3.73 | 1.55 | 0.14 | 0.972 | Cl 77% |
| 114 | 3.65 to 3.75 | 1.50 | 0.09 | 0.971 | Cl 79% |
| 115 | 3.67 to 3.79 | 1.55 | 0.11 | 0.971 | Cl 78% |
| 116 | 3.69 to 3.80 | 1.56 | 0.12 | 0.970 | Cl 79% |
| 117 | 3.74 to 3.84 | 1.55 | 0.12 | 0.970 | Cl 78% |
| 118 | 3.77 to 3.88 | 1.52 | 0.10 | 0.969 | Cl 78% |
| 119 | 3.79 to 3.92 | 1.52 | 0.10 | 0.969 | Cl 78% |
| 120 | 3.82 to 3.96 | 1.49 | 0.09 | 0.968 | Cl 78% |
| 121 | 3.85 to 4.03 | 1.45 | 0.14 | 0.967 | Cl 75% |
| 122 | 3.89 to 4.08 | 1.50 | 0.17 | 0.967 | Cl 73% |
| 123 | 3.90 to 4.13 | 1.53 | 0.19 | 0.966 | Cl 71% |
| 124 | 3.97 to 4.17 | 1.43 | 0.15 | 0.965 | Cl 68% |
| 125 | 3.99 to 4.22 | 1.39 | 0.15 | 0.964 | Cl 64% |
| 126 | 4.03 to 4.28 | 1.36 | 0.12 | 0.963 | Cl 62% |
| 127 | 4.12 to 4.38 | 1.34 | 0.14 | 0.962 | Cl 63% |
| 128 | 4.17 to 4.42 | 1.31 | 0.19 | 0.961 | Cl 60% |
| 129 | 4.36 to 4.55 | 1.22 | 0.17 | 0.959 | Cl 62% |
| 130 | 4.46 to 4.68 | 1.45 | 0.27 | 0.957 | Cl 74% |
| 131 | 4.58 to 4.83 | 1.51 | 0.26 | 0.955 | Cl 70% |
| 132 | 4.67 to 4.88 | 1.59 | 0.30 | 0.953 | Cl 68% |
| 133 | 4.70 to 4.93 | 1.51 | 0.36 | 0.951 | Cl 64% |
| 134 | 4.85 to 5.03 | 1.41 | 0.21 | 0.950 | Cl 59% |
| 135 | 4.92 to 5.14 | 1.35 | 0.15 | 0.948 | Cl 54% |
| 136 | 5.02 to 5.21 | 1.35 | 0.21 | 0.946 | Cl 51% |
| 137 | 5.08 to 5.30 | 1.44 | 0.13 | 0.944 | Cl 54% |
| 138 | 5.16 to 5.48 | 1.49 | 0.23 | 0.942 | Cl 55% |
| 139 | 5.26 to 5.59 | 1.55 | 0.25 | 0.940 | Cl 56% |
| 140 | 5.30 to 5.64 | 1.67 | 0.32 | 0.939 | Cl 56% |
| 141 | 5.33 to 5.74 | 1.61 | 0.34 | 0.937 | Cl 53% |
| 142 | 5.42 to 5.77 | 1.46 | 0.29 | 0.935 | Cl 47% |
| 143 | 5.49 to 5.91 | 1.74 | 0.30 | 0.933 | Cl 61% |
| 144 | 5.61 to 5.99 | 1.69 | 0.26 | 0.931 | Cl 60% |
| 145 | 5.77 to 6.07 | 1.86 | 0.36 | 0.928 | Cl 70% |
| 146 | 5.82 to 6.14 | 1.83 | 0.25 | 0.926 | Cl 68% |
| 147 | 5.91 to 6.26 | 1.95 | 0.33 | 0.925 | Cl 71% |
| 148 | 6.07 to 6.33 | 1.98 | 0.14 | 0.922 | Cl 71% |
| 149 | 6.21 to 6.39 | 1.75 | 0.19 | 0.919 | Cl 60% |
| 150 | 6.33 to 6.60 | 1.90 | 0.22 | 0.915 | Cl 73% |
| 151 | 6.44 to 6.74 | 2.01 | 0.14 | 0.912 | Cl 74% |
| 152 | 6.65 to 6.88 | 2.00 | 0.10 | 0.908 | Cl 76% |
| 153 | 6.82 to 6.94 | 2.01 | 0.10 | 0.905 | Cl 82% |
| 154 | 6.89 to 7.02 | 1.82 | 0.14 | 0.903 | Cl 84% |
| 155 | 6.97 to 7.09 | 1.85 | 0.12 | 0.901 | Cl 82% |
| 156 | 7.03 to 7.13 | 2.10 | 0.16 | 0.900 | Cl 81% |
| 157 | 7.07 to 7.26 | 1.93 | 0.20 | 0.898 | Cl 79% |
| 158 | 7.14 to 7.30 | 1.77 | 0.10 | 0.896 | Cl 77% |
| 159 | 7.21 to 7.38 | 1.72 | 0.14 | 0.894 | Cl 74% |
| 160 | 7.29 to 7.46 | 1.76 | 0.14 | 0.892 | Cl 72% |
| 161 | 7.34 to 7.49 | 1.75 | 0.11 | 0.891 | Cl 75% |
| 162 | 7.40 to 7.59 | 1.77 | 0.08 | 0.889 | Cl 76% |
| 163 | 7.46 to 7.68 | 1.65 | 0.11 | 0.887 | Cl 80% |
| 164 | 7.58 to 7.74 | 1.54 | 0.08 | 0.884 | Cl 75% |
| 165 | 7.69 to 7.86 | 1.66 | 0.13 | 0.881 | Cl 72% |
| 166 | 7.77 to 7.94 | 1.50 | 0.07 | 0.878 | Cl 79% |
| 167 | 7.91 to 8.08 | 1.49 | 0.09 | 0.874 | Cl 81% |
| 168 | 7.99 to 8.17 | 1.42 | 0.05 | 0.872 | Cl 83% |
| 169 | 8.03 to 8.23 | 1.40 | 0.04 | 0.870 | Cl 84% |
| 170 | 8.08 to 8.27 | 1.39 | 0.04 | 0.868 | Cl 86% |
| 171 | 8.17 to 8.51 | 1.52 | 0.14 | 0.863 | Cl 73% |
| 172 | 8.37 to 8.56 | 1.49 | 0.06 | 0.860 | Cl 76% |
| 173 | 8.47 to 8.63 | 1.48 | 0.06 | 0.857 | Cl 76% |
| 174 | 8.51 to 8.78 | 1.43 | 0.08 | 0.855 | Cl 70% |
| 175 | 8.58 to 8.83 | 1.45 | 0.08 | 0.853 | Cl 70% |
| 176 | 8.61 to 8.94 | 1.43 | 0.07 | 0.851 | Cl 66% |
| 177 | 8.66 to 9.00 | 1.46 | 0.05 | 0.849 | Cl 62% |
| 178 | 8.73 to 9.07 | 1.40 | 0.07 | 0.846 | Cl 63% |
| 179 | 8.86 to 9.19 | 1.41 | 0.06 | 0.842 | Cl 59% |
| 180 | 8.98 to 9.46 | 1.35 | 0.06 | 0.835 | Cl 57% |

#### Expansion to first order

Warming at a fixed cell builds up a thermal pressure, positive in compression, whose slope with temperature is Σ c·γᵢ/V over the modes, where c is a mode's heat capacity. Letting the cell yield turns that into α = S·Σ c·γ/V. At 300 K, Cv = 2.8741 k per atom and V = 29.678 Å³ per atom, so Cv/V = 1.3370 MPa/K.

| Direction | γ, weighted by heat capacity | Thermal pressure's slope (MPa/K) | α (10⁻⁶/K) |
| --- | --- | --- | --- |
| xx | 1.517 | 2.029 | 22.41 |
| yy | 1.995 | 2.667 | 30.11 |
| zz | 1.625 | 2.173 | 25.65 |
| yz | −0.289 | −0.386 | −43.19 |
| xz | 0.034 | 0.046 | 15.26 |
| xy | 0.433 | 0.578 | 63.70 |

The first three add up to a volume coefficient of 78.2×10⁻⁶/K, and the shears are engineering strains. The tensor's principal values are −15.9, 31.7, 62.3×10⁻⁶/K. Zero-point motion alone swells the static cell by 0.69% in volume. The heat capacity at constant pressure adds T·V·α·C·α, which is 0.1520 k per atom at 300 K.

| T (K) | γ = αBV/Cv | α along a (10⁻⁶/K) | along b | along c | α volume | Volume over the static one (%) | Cp (J/(K mol of atoms)) |
| --- | --- | --- | --- | --- | --- | --- | --- |
| 30 | 1.741 | 5.21 | 32.92 | 11.53 | 24.74 | 0.718 | 7.291 |
| 40 | 1.727 | 7.90 | 37.35 | 14.44 | 33.86 | 0.747 | 10.069 |
| 50 | 1.717 | 10.24 | 40.48 | 16.97 | 41.27 | 0.785 | 12.368 |
| 75 | 1.699 | 14.51 | 45.41 | 21.55 | 54.33 | 0.906 | 16.519 |
| 100 | 1.689 | 17.20 | 48.23 | 24.39 | 62.42 | 1.052 | 19.179 |
| 125 | 1.683 | 18.92 | 49.99 | 26.19 | 67.59 | 1.215 | 20.937 |
| 150 | 1.679 | 20.06 | 51.14 | 27.36 | 70.99 | 1.389 | 22.142 |
| 200 | 1.674 | 21.37 | 52.45 | 28.71 | 74.93 | 1.755 | 23.645 |
| 250 | 1.672 | 22.06 | 53.14 | 29.41 | 76.98 | 2.135 | 24.543 |
| 300 | 1.670 | 22.46 | 53.54 | 29.81 | 78.17 | 2.523 | 25.160 |
| 350 | 1.670 | 22.71 | 53.78 | 30.06 | 78.91 | 2.916 | 25.632 |
| 400 | 1.669 | 22.87 | 53.95 | 30.23 | 79.41 | 3.312 | 26.021 |
| 450 | 1.669 | 22.99 | 54.06 | 30.35 | 79.75 | 3.710 | 26.361 |
| 500 | 1.668 | 23.07 | 54.14 | 30.43 | 80.00 | 4.109 | 26.668 |

Under 30 K the mesh is too coarse for the few modes that count. By 600 K the strain from warming has passed 1.7% in the mean or 3% in one direction, and a theory of first order gives no value.

#### The quasi-harmonic approximation over volume

At each of these volumes the cell's shape and the atoms were relaxed in the static potential, and the phonons were calculated again. Energies are in meV per atom, the static one being measured from the static minimum.

| Change (%) | Volume (Å³/atom) | Static energy | Static pressure (GPa) | Lowest mode (THz) | Mean (THz) | Phonons' free energy at 0 K | 300 K | 600 K | 900 K | In the fit |
| --- | --- | --- | --- | --- | --- | --- | --- | --- | --- | --- |
| −3.5 | 28.640 | 3.48 | 1.112 | 0.47i | 3.842 | 23.84 | −52.98 | −215.56 | −417.97 | yes |
| −2.0 | 29.085 | 1.10 | 0.608 | 0.43i | 3.750 | 23.27 | −54.98 | −219.47 | −423.82 | yes |
| −1.0 | 29.381 | 0.27 | 0.295 | 0.45i | 3.688 | 22.89 | −56.33 | −222.08 | −427.71 | yes |
| 0.0 | 29.678 | 0.00 | 0.000 | 0.47i | 3.629 | 22.52 | −57.62 | −224.58 | −431.43 | yes |
| 1.0 | 29.975 | 0.26 | −0.277 | 0.51i | 3.570 | 22.16 | −58.87 | −226.98 | −434.98 | yes |
| 2.0 | 30.272 | 1.02 | −0.537 | 0.52i | 3.515 | 21.81 | −60.14 | −229.45 | −438.67 | yes |
| 3.5 | 30.717 | 3.02 | −0.898 | 0.55i | 3.431 | 21.29 | −62.11 | −233.25 | −444.32 | no |
| 5.0 | 31.162 | 5.97 | −1.225 | 0.57i | 3.354 | 20.82 | −63.97 | −236.92 | −449.84 | no |
| 7.0 | 31.756 | 11.24 | −1.612 | 0.55i | 3.257 | 20.21 | −66.44 | −241.83 | −457.22 | no |
| 9.5 | 32.498 | 19.69 | −2.014 | 0.51i | 3.145 | 19.52 | −69.73 | −248.35 | −467.03 | no |

Modes that are imaginary or under 0.1 THz are left out of the sums, and take their entropy with them. So the fit uses the longest run of volumes round the static one in which a real lowest mode keeps a third of its frequency, the share that is left out changes by under 0.05%, the cell relaxed, and the results lie on smooth curves.

The static energy is fitted by a third-order Birch–Murnaghan curve, which gives the calculated pressures within 0.01 GPa, and the phonons' free energy by a parabola, which misses it at 300 K by at most 0.016 meV per atom. Their sum F is least at the equilibrium volume. There B = V·∂²F/∂V², α = (∂s/∂V)/B with s the entropy, and Cp = Cv + T·V·B·α².

| T (K) | Volume (Å³/atom) | B (GPa) | α volume (10⁻⁶/K) | The same to first order | Cp (J/(K mol of atoms)) |
| --- | --- | --- | --- | --- | --- |
| 0 | 29.8838 | 28.0 | 0.0 | 0.0 | 0.000 |
| 50 | 29.9099 | 27.9 | 39.1 | 41.3 | 12.441 |
| 75 | 29.9446 | 27.8 | 52.3 | 54.3 | 16.564 |
| 100 | 29.9870 | 27.6 | 60.4 | 62.4 | 19.185 |
| 125 | 30.0343 | 27.5 | 65.7 | 67.6 | 20.898 |
| 150 | 30.0849 | 27.3 | 69.1 | 71.0 | 22.055 |
| 200 | 30.1927 | 27.0 | 73.1 | 74.9 | 23.464 |

By 250 K the least free energy has left the volumes in the fit, and no value is given.

#### Error bars

A repeat of ordering F4-916 in a supercell of 540 atoms had atoms that moved by 0.28 Å under one sign of the xz strain and 0.05 Å under the other, and so fell into another minimum, so it gives no value, and the results are sensitive to those settings.

The route over volume ends at 200 K, so the two theories' difference there is carried to 300 K in proportion to the temperature.

The potential was tested against r²SCAN+rVV10 in a cell of 60 atoms of ordering F4-916, at rest and with every atom moved at random by about 0.06 Å along each axis, one way and then the opposite way. The part of the forces that changes sign is harmonic, and the part that keeps its sign is anharmonic.

| Part | DFT's rms force (eV/Å) | The potential's over DFT's, by least squares | Rms miss |
| --- | --- | --- | --- |
| Harmonic | 0.2865 | 1.00 | 4% |
| Anharmonic | 0.0516 | 1.01 | 4% |

Scaling each set of constants to match DFT gives a further row. The expansion goes as the cubic constants over the square of the harmonic ones, γ as their plain ratio, B as the harmonic ones, and the entropy as −1.5R times their logarithm.

| Value | Source | Arithmetic | Change |
| --- | --- | --- | --- |
| Volume expansion, first order (10⁻⁶/K) | the two theories | (73.12 − 74.93) × 300/200 | −2.72 |
| Volume expansion, first order (10⁻⁶/K) | the potential against DFT | 78.17 × (1.00²/1.01 − 1) | −0.77 |
| Grüneisen parameter, αBV/Cv | the two theories | −2.72 × 0.0214, which is BV/Cv in 10⁶ K | −0.06 |
| Grüneisen parameter, αBV/Cv | the potential against DFT | 1.67 × (1.00/1.01 − 1) | −0.02 |
| Cp (J/(K mol of atoms)) | the expansion's bar | 2 × 2.83/109.94 × 1.26, which is Cp − Cv; 109.94 is the sum of the principal expansions without their signs | 0.06 |
| Vibrational entropy (J/(K mol of atoms)) | the potential against DFT | 1.5R × ln 1.00 | 0.00 |
| Static bulk modulus (GPa) | the potential against DFT | 28.57 × (1/1.00 − 1) | 0.00 |

A value's bar is the root of the sum of the squares of its changes, and at least one in the last place that is printed.

### The polymorph's values

| At 300 K | Value | Error bar | The bar covers | Spread among orderings |
| --- | --- | --- | --- | --- |
| Volume expansion, first order (10⁻⁶/K) | 84.9 | ±5.1 | supercell, mesh and strain (for some orderings); the potential against DFT; the two theories (for some orderings) | 6.1 |
| Grüneisen parameter, αBV/Cv | 1.80 | ±0.11 | supercell, mesh and strain (for some orderings); the potential against DFT; the two theories (for some orderings) | 0.11 |
| Cp (J/(K mol of atoms)) | 25.38 | ±0.11 | supercell, mesh and strain (for some orderings); the expansion's bar | 0.20 |
| Vibrational entropy (J/(K mol of atoms)) | 44.34 | ±0.01 | supercell, mesh and strain (for some orderings); the potential against DFT | 0.02 |
| Static bulk modulus (GPa) | 28.4 | ±0.1 | supercell, mesh and strain (for some orderings); the potential against DFT | 0.2 |
| Cp (J/(g K)) | 0.467 | ±0.002 | supercell, mesh and strain (for some orderings); the expansion's bar | 0.004 |
| Debye temperature of the hot limit, from the mean square frequency (K) | 268 | not calculated | nothing | 0 |

The linear expansion of ordering F4-1518 at 300 K, to first order and in 10⁻⁶/K, is:

| Run | Along a | Along b | Along c | Least principal value | Middle | Greatest |
| --- | --- | --- | --- | --- | --- | --- |
| Main | 38.1 | 34.2 | 54.9 | −30.4 | 33.7 | 87.0 |
| Repeated with other settings | 44.6 | 20.9 | 65.0 | −36.6 | 20.4 | 99.8 |

As a test, six supercells were drawn from the harmonic phonons' own distribution of displacements, with zero-point motion. This is the rms force that the harmonic constants miss in them, as a share of the whole, at the first of 100, 300 and 600 K where it passes 40%. The test's supercell is smaller than the phonons', and has harmonic constants of its own. A large share need not shift an element's mean frequency much.

| T (K) | All atoms of ordering F4-1518 | Cl | Ca | Rb | Sr | Cd |
| --- | --- | --- | --- | --- | --- | --- |
| 100 | 38% | 36% | 21% | 68% | 22% | 24% |
| 300 | 55% | 54% | 29% | 74% | 34% | 45% |

| T (K) | All atoms of ordering F4-916 | Cl | Ca | Rb | Sr | Cd |
| --- | --- | --- | --- | --- | --- | --- |
| 100 | 30% | 29% | 20% | 56% | 19% | 27% |
| 300 | 85% | 85% | 30% | 96% | 34% | 38% |

Ordering F4-294's thermal expansion couldn't be calculated. In the learned potential 0.39% of its harmonic modes are imaginary beyond 0.3i THz, down to 0.65i THz, in a supercell of 1260 atoms. Most of those modes are interpolated between the supercell's own wave vectors. At q = (0, 1/2, 0) in the conventional cell's reciprocal axes, interpolation gives 0.68i THz, and a supercell that holds that wave vector gives 0.69i THz. So the structure may distort when cold. Values that start from harmonic phonons are given only where that share is at most 0.3%. Thermal motion may still hold the structure, which only dynamics can show. Ordering F4-1's thermal expansion couldn't be calculated. In the learned potential 0.38% of its harmonic modes are imaginary beyond 0.3i THz, down to 0.65i THz, in a supercell of 1260 atoms. Most of those modes are interpolated between the supercell's own wave vectors. At q = (0, 1/2, 0) in the conventional cell's reciprocal axes, interpolation gives 0.67i THz, and a supercell that holds that wave vector gives 0.69i THz. So the structure may distort when cold. Values that start from harmonic phonons are given only where that share is at most 0.3%. Thermal motion may still hold the structure, which only dynamics can show. Each error bar is the weighted mean of the orderings' own. No bar covers anharmonicity beyond the quasi-harmonic level or the functional's error. The test against DFT enters only as overall ratios of the forces in a fixed cell, and strains nothing, so the potential's error can be far over these bars, most of all in the bulk modulus. A repeat of ordering F4-916 in a supercell of 540 atoms had atoms that moved by 0.28 Å under one sign of the xz strain and 0.05 Å under the other, and so fell into another minimum, so it gives no value, and the results are sensitive to those settings. For ordering F4-1518 the route over volume gave too little to compare with, so the expansion's bar lacks the two theories' difference, which may be its largest part. With the force constants interpolated between the supercell's own wave vectors, ordering F4-1518 has imaginary modes down to 0.46i THz, which are left out of any sum that meets them. At q = (0, 1/2, 0) in the conventional cell's reciprocal axes, interpolation gives 0.46i THz, and a supercell that holds that wave vector gives 0.48i THz. So the structure may distort when cold, and values that hang on the lowest modes are unsure. For these phonons DFT's structure of ordering F4-916 was relaxed afresh in the learned potential, which changed it by −1.0% in volume and up to 0.45 Å in an atom's place. The phonons are those of the result, which can differ from the search's structure too. With the force constants interpolated between the supercell's own wave vectors, ordering F4-916 has imaginary modes down to 0.51i THz, which are left out of any sum that meets them. At q = (0, 1/2, 0) in the conventional cell's reciprocal axes, interpolation gives 0.51i THz, and a supercell that holds that wave vector gives 0.52i THz. So the structure may distort when cold, and values that hang on the lowest modes are unsure. In ordering F4-1518 55% of the rms force at 300 K isn't harmonic, so its values at that temperature and above are rough. For Rb in ordering F4-1518 68% of the rms force isn't harmonic at 100 K, so that element's motion is rough from there. In ordering F4-916 85% of the rms force at 300 K isn't harmonic, so its values at that temperature and above are rough. For Rb in ordering F4-916 56% of the rms force isn't harmonic at 100 K, so that element's motion is rough from there. No separate long-range electric term is added to the phonons, so the splitting of longitudinal from transverse optical modes is missing at Γ and rough near it. Values above room temperature assume that the phase survives.

## Powder patterns and thermal motion of polymorph F4

DFT here is VASP in r²SCAN+rVV10.

The phonons here are calculated in the learned interatomic potential that was used for the structure search.

A powder pattern is how a laboratory would recognise the phase. The lines' places follow from the cell by Bragg's law, λ = 2d sin θ, and their strengths from the structure factor F = Σ f·exp(−2π² g·U·g)·exp(2πi g·r), summed over the atoms. Here g is the reciprocal vector of length 1/d, r an atom's place, U its tensor of mean square displacements, and f its scattering strength. For X-rays f starts at the atomic number and falls with sin θ/λ, and for neutrons it's a fixed length, which doesn't grow with the atomic number. Both come from standard tables for neutral, natural atoms. The wavelength is set to λ = 1.5406 Å (copper Kα₁) throughout.

Polymorph F4 is an ensemble of orderings. Patterns were simulated for ordering F4-294 (P1, 60 atoms), ordering F4-1518 (P1, 60 atoms), ordering F4-916 (P1, 60 atoms) and ordering F4-1 (P1, 60 atoms), which stand for 46%, 21%, 17% and 16% of its weight at 300 K, each for itself and for any uncalculated orderings that are assigned to it. The drawn pattern is their sum with those weights. Each is a periodic ordering, so disorder within a crystal isn't included.

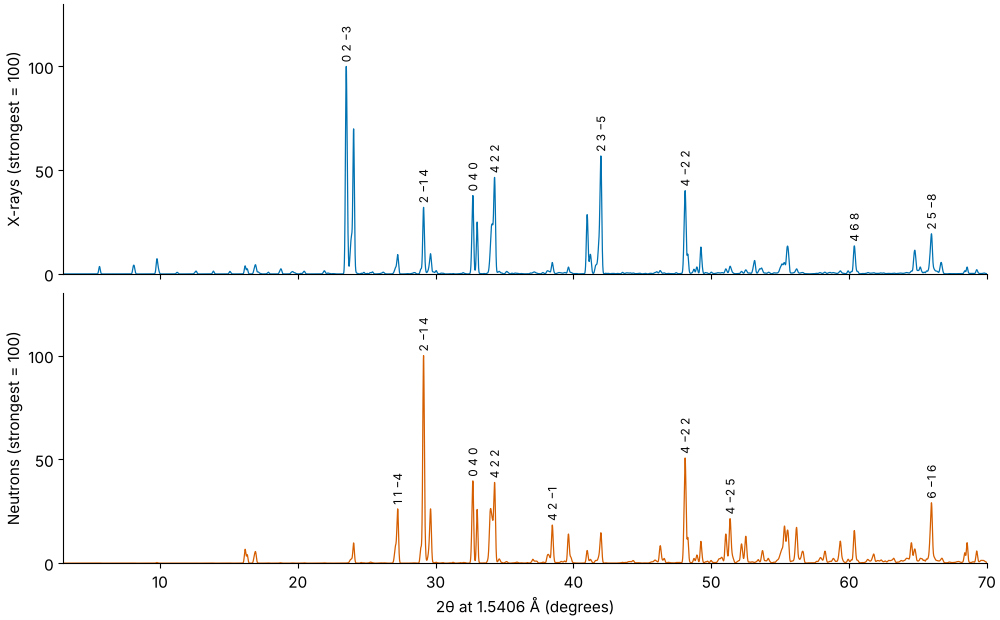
The calculated powder pattern of ordering F4-294, ordering F4-1518, ordering F4-916 and ordering F4-1, added by their weights as separate crystallites, for X-rays (top) and neutrons (bottom). Lines are given a full width of 0.12°, and some strong peaks are labelled, in the conventional cell of ordering F4-294, by the reflection that adds the most at their top. Every ordering is drawn in its static cell, since not all have an expansion. None has thermal factors, for the same reason.

### Ordering F4-294

DFT's static cell, in P1, has a = 10.451, b = 12.120 and c = 16.546 Å, with α = 82.1°, β = 71.6° and γ = 64.5°. No thermal expansion could be calculated for it, so that cell is used, and a warm sample's lines would shift.

Its harmonic phonons in the learned potential aren't all real as interpolated, so no thermal factors are applied, and the lines at high angles are too strong.

#### The strongest X-ray line, worked through

For 0 4 0, d = 2.7349 Å, so 2θ = 32.72° and sin θ/λ = 0.1828 per Å. Each element's sum is over its atoms in the calculated cell of 60, and holds their phases.

| Element | f (electrons) | Sum, real part | Imaginary part |
| --- | --- | --- | --- |
| Cl | 12.52 | 35.513 | 2.728 |
| Ca | 14.78 | 3.973 | 0.223 |
| Rb | 30.17 | 11.897 | 0.903 |
| Sr | 30.73 | 3.959 | 0.345 |
| Cd | 39.96 | 3.962 | 0.344 |

Adding f times each sum gives |F| = 1145.9 electrons. The line's strength is |F|² times the number of equivalent reflections, 2, times the Lorentz and polarisation factor (1 + cos²2θ)/(sin²θ·cos θ) = 22.4. Neutrons have the same form without the factor 1 + cos²2θ.

#### Lines

From 2θ = 3.1° to 70°, 221 distinct reflections reach 1% of the strongest for X-rays or for neutrons. These are the 150 strongest. Reflections that overlap are listed apart.

| h k l | d (Å) | 2θ (°) | Equivalents | X-ray F (electrons) | X-ray strength (strongest = 100) | Neutron F (fm) | Neutron strength (strongest = 100) |
| --- | --- | --- | --- | --- | --- | --- | --- |
| 0 0 1 | 15.6998 | 5.62 | 2 | 44.8 | 5.6 | 2.2 | 0.1 |
| 0 1 0 | 10.9395 | 8.08 | 2 | 65.3 | 5.8 | 3.0 | 0.1 |
| 1 0 0 | 9.0357 | 9.78 | 2 | 80.8 | 6.0 | 6.9 | 0.2 |
| 1 1 1 | 9.0308 | 9.79 | 2 | 85.2 | 6.7 | 8.4 | 0.3 |
| 0 2 0 | 5.4697 | 16.19 | 2 | 166.2 | 9.2 | 96.5 | 14.9 |
| 0 0 3 | 5.2333 | 16.93 | 2 | 103.9 | 3.3 | 58.8 | 5.1 |
| 2 1 1 | 5.2254 | 16.95 | 2 | 109.9 | 3.7 | 60.0 | 5.3 |
| 0 2 3 | 3.7841 | 23.49 | 2 | 532.0 | 43.6 | 0.3 | 0.0 |
| 2 −1 1 | 3.7797 | 23.52 | 2 | 528.6 | 42.9 | 2.2 | 0.0 |
| 0 2 −3 | 3.7786 | 23.53 | 2 | 533.4 | 43.7 | 0.6 | 0.0 |
| 2 3 1 | 3.7770 | 23.54 | 2 | 526.7 | 42.6 | 2.9 | 0.0 |
| 2 1 −2 | 3.6979 | 24.05 | 2 | 691.9 | 70.2 | 111.4 | 9.2 |
| 2 1 4 | 3.6975 | 24.05 | 2 | 692.4 | 70.3 | 111.8 | 9.3 |
| 1 0 −4 | 3.2730 | 27.22 | 2 | 160.2 | 2.9 | 111.0 | 7.2 |
| 1 1 5 | 3.2726 | 27.23 | 2 | 155.7 | 2.7 | 109.0 | 6.9 |
| 1 0 5 | 3.2714 | 27.24 | 2 | 154.9 | 2.7 | 109.5 | 7.0 |
| 1 1 −4 | 3.2714 | 27.24 | 2 | 150.9 | 2.6 | 109.5 | 7.0 |
| 3 1 0 | 3.2689 | 27.26 | 2 | 142.2 | 2.3 | 107.8 | 6.8 |
| 3 1 3 | 3.2683 | 27.26 | 2 | 147.9 | 2.5 | 109.4 | 7.0 |
| 3 2 3 | 3.2681 | 27.27 | 2 | 142.2 | 2.3 | 106.1 | 6.6 |
| 3 2 0 | 3.2678 | 27.27 | 2 | 145.5 | 2.4 | 105.0 | 6.4 |
| −2 1 2 | 3.0656 | 29.11 | 2 | 382.7 | 14.3 | 284.0 | 41.5 |
| 2 3 4 | 3.0640 | 29.12 | 2 | 381.8 | 14.3 | 283.4 | 41.4 |
| 2 −1 4 | 3.0625 | 29.14 | 2 | 383.6 | 14.4 | 284.9 | 41.7 |
| 2 3 −2 | 3.0613 | 29.15 | 2 | 381.3 | 14.2 | 284.3 | 41.5 |
| −1 1 4 | 3.0155 | 29.60 | 2 | 154.1 | 2.2 | 110.9 | 6.1 |
| 1 2 5 | 3.0148 | 29.61 | 2 | 151.3 | 2.2 | 109.4 | 6.0 |
| 1 −1 5 | 3.0122 | 29.63 | 2 | 143.2 | 1.9 | 107.5 | 5.8 |
| 3 0 0 | 3.0119 | 29.64 | 2 | 152.7 | 2.2 | 109.3 | 6.0 |
| 1 2 −4 | 3.0118 | 29.64 | 2 | 147.8 | 2.1 | 108.6 | 5.9 |
| 3 0 3 | 3.0107 | 29.65 | 2 | 160.0 | 2.4 | 110.8 | 6.1 |
| 3 3 3 | 3.0103 | 29.65 | 2 | 164.9 | 2.6 | 114.7 | 6.5 |
| 3 3 0 | 3.0094 | 29.66 | 2 | 163.6 | 2.5 | 114.0 | 6.5 |
| 0 4 0 | 2.7349 | 32.72 | 2 | 1145.9 | 100.0 | 491.7 | 100.0 |
| −1 2 4 | 2.6416 | 33.91 | 2 | 134.4 | 1.3 | 108.2 | 4.5 |
| 1 3 5 | 2.6409 | 33.92 | 2 | 135.2 | 1.3 | 106.8 | 4.4 |
| 3 −1 0 | 2.6389 | 33.94 | 2 | 152.4 | 1.6 | 112.5 | 4.9 |
| 1 −2 5 | 2.6379 | 33.96 | 2 | 144.4 | 1.5 | 109.8 | 4.7 |
| 3 −1 3 | 2.6377 | 33.96 | 2 | 149.9 | 1.6 | 114.4 | 5.0 |
| 1 3 −4 | 2.6375 | 33.96 | 2 | 139.7 | 1.4 | 110.9 | 4.7 |
| 3 4 3 | 2.6372 | 33.97 | 2 | 144.7 | 1.5 | 110.3 | 4.7 |
| 3 4 0 | 2.6361 | 33.98 | 2 | 146.3 | 1.5 | 109.1 | 4.6 |
| 0 0 6 | 2.6166 | 34.24 | 2 | 965.8 | 64.4 | 365.4 | 50.8 |
| 4 2 2 | 2.6127 | 34.29 | 2 | 951.8 | 62.3 | 361.8 | 49.6 |
| 2 1 −5 | 2.3398 | 38.44 | 2 | 224.1 | 2.7 | 180.2 | 10.0 |
| 2 1 7 | 2.3396 | 38.45 | 2 | 223.8 | 2.7 | 180.7 | 10.0 |
| 4 2 −1 | 2.3377 | 38.48 | 2 | 241.0 | 3.1 | 186.3 | 10.7 |
| 4 2 5 | 2.3375 | 38.48 | 2 | 238.6 | 3.0 | 185.1 | 10.5 |
| −1 3 4 | 2.2741 | 39.60 | 2 | 138.0 | 1.0 | 111.6 | 3.6 |
| 1 4 5 | 2.2736 | 39.61 | 2 | 136.8 | 0.9 | 112.0 | 3.7 |
| 3 −2 0 | 2.2723 | 39.63 | 2 | 132.4 | 0.9 | 108.8 | 3.5 |
| 3 −2 3 | 2.2712 | 39.65 | 2 | 131.1 | 0.9 | 109.7 | 3.5 |
| 1 −3 5 | 2.2709 | 39.66 | 2 | 134.1 | 0.9 | 110.9 | 3.6 |
| 3 5 3 | 2.2707 | 39.66 | 2 | 137.3 | 0.9 | 112.8 | 3.7 |
| 1 4 −4 | 2.2705 | 39.66 | 2 | 148.3 | 1.1 | 115.9 | 3.9 |
| 3 5 0 | 2.2698 | 39.68 | 2 | 122.1 | 0.7 | 109.8 | 3.5 |
| −2 3 2 | 2.2004 | 40.98 | 2 | 602.5 | 16.9 | 110.9 | 3.4 |
| 2 5 4 | 2.1993 | 41.00 | 2 | 599.0 | 16.6 | 109.5 | 3.3 |
| 2 −3 4 | 2.1982 | 41.03 | 2 | 602.6 | 16.8 | 109.2 | 3.3 |
| 2 5 −2 | 2.1972 | 41.04 | 2 | 598.2 | 16.6 | 107.1 | 3.1 |
| −2 1 5 | 2.1525 | 41.94 | 2 | 608.1 | 16.3 | 120.4 | 3.8 |
| 2 3 7 | 2.1518 | 41.95 | 2 | 608.2 | 16.3 | 121.2 | 3.9 |
| 4 0 −1 | 2.1506 | 41.98 | 2 | 600.8 | 15.9 | 118.9 | 3.7 |
| 2 −1 7 | 2.1503 | 41.98 | 2 | 612.9 | 16.5 | 122.7 | 4.0 |
| 2 3 −5 | 2.1500 | 41.99 | 2 | 610.8 | 16.4 | 121.8 | 3.9 |
| 4 4 5 | 2.1495 | 42.00 | 2 | 599.6 | 15.8 | 119.3 | 3.7 |
| 4 0 5 | 2.1494 | 42.00 | 2 | 602.1 | 15.9 | 119.1 | 3.7 |
| 4 4 −1 | 2.1486 | 42.02 | 2 | 602.7 | 16.0 | 121.1 | 3.9 |
| 0 4 6 | 1.8920 | 48.05 | 2 | 834.2 | 22.6 | 358.5 | 26.7 |
| 4 −2 2 | 1.8898 | 48.11 | 2 | 829.4 | 22.3 | 358.8 | 26.7 |
| 0 4 −6 | 1.8893 | 48.12 | 2 | 843.7 | 23.0 | 363.9 | 27.5 |
| 4 6 2 | 1.8885 | 48.14 | 2 | 825.0 | 22.0 | 357.7 | 26.5 |
| 4 2 −4 | 1.8489 | 49.24 | 2 | 691.1 | 14.7 | 238.2 | 11.3 |
| 4 2 8 | 1.8488 | 49.25 | 2 | 691.6 | 14.7 | 238.5 | 11.4 |
| 3 1 −6 | 1.7886 | 51.02 | 2 | 131.3 | 0.5 | 137.3 | 3.5 |
| 3 2 9 | 1.7883 | 51.03 | 2 | 133.0 | 0.5 | 135.0 | 3.4 |
| 3 2 −6 | 1.7881 | 51.04 | 2 | 146.5 | 0.6 | 139.3 | 3.6 |
| 3 1 9 | 1.7881 | 51.04 | 2 | 141.1 | 0.6 | 140.9 | 3.7 |
| 5 2 −2 | 1.7873 | 51.06 | 2 | 177.1 | 0.9 | 151.0 | 4.3 |
| 5 3 7 | 1.7870 | 51.07 | 2 | 164.6 | 0.8 | 143.4 | 3.9 |
| 5 2 7 | 1.7869 | 51.07 | 2 | 173.6 | 0.9 | 151.6 | 4.3 |
| 5 3 −2 | 1.7869 | 51.07 | 2 | 159.0 | 0.7 | 144.8 | 3.9 |
| −2 3 5 | 1.7793 | 51.31 | 2 | 184.6 | 1.0 | 176.8 | 5.8 |
| 2 5 7 | 1.7787 | 51.33 | 2 | 185.5 | 1.0 | 176.7 | 5.8 |
| −4 2 1 | 1.7781 | 51.34 | 2 | 199.3 | 1.1 | 182.3 | 6.2 |
| 2 −3 7 | 1.7769 | 51.38 | 2 | 188.9 | 1.0 | 179.0 | 6.0 |
| 4 6 5 | 1.7769 | 51.38 | 2 | 201.0 | 1.1 | 182.3 | 6.2 |
| 4 −2 5 | 1.7769 | 51.38 | 2 | 200.3 | 1.1 | 182.6 | 6.2 |
| 2 5 −5 | 1.7765 | 51.39 | 2 | 190.1 | 1.0 | 177.8 | 5.9 |
| 4 6 −1 | 1.7759 | 51.41 | 2 | 206.3 | 1.2 | 185.1 | 6.4 |
| 4 0 −4 | 1.7524 | 52.15 | 2 | 142.3 | 0.5 | 148.2 | 4.0 |
| 4 4 8 | 1.7517 | 52.17 | 2 | 143.5 | 0.6 | 148.0 | 4.0 |
| 4 0 8 | 1.7511 | 52.19 | 2 | 143.6 | 0.6 | 148.4 | 4.0 |
| 4 4 −4 | 1.7508 | 52.21 | 2 | 137.5 | 0.5 | 146.3 | 3.9 |
| 3 0 −6 | 1.7430 | 52.45 | 2 | 147.1 | 0.6 | 141.6 | 3.6 |
| 3 3 9 | 1.7426 | 52.47 | 2 | 152.6 | 0.6 | 146.6 | 3.9 |
| 3 0 9 | 1.7419 | 52.49 | 2 | 155.5 | 0.6 | 143.4 | 3.7 |
| 5 1 −2 | 1.7418 | 52.49 | 2 | 126.2 | 0.4 | 133.3 | 3.2 |
| 3 3 −6 | 1.7417 | 52.50 | 2 | 160.5 | 0.7 | 148.8 | 4.0 |
| 5 4 7 | 1.7412 | 52.52 | 2 | 126.2 | 0.4 | 137.5 | 3.4 |
| 5 1 7 | 1.7410 | 52.52 | 2 | 122.1 | 0.4 | 132.5 | 3.1 |
| 5 4 −2 | 1.7407 | 52.53 | 2 | 124.0 | 0.4 | 136.9 | 3.4 |
| 0 6 3 | 1.7225 | 53.13 | 2 | 436.3 | 4.9 | 4.4 | 0.0 |
| 2 −5 1 | 1.7218 | 53.15 | 2 | 434.5 | 4.9 | 2.0 | 0.0 |
| 2 7 1 | 1.7211 | 53.18 | 2 | 430.0 | 4.8 | 1.3 | 0.0 |
| 0 6 −3 | 1.7210 | 53.18 | 2 | 439.6 | 5.0 | 4.9 | 0.0 |
| 0 2 9 | 1.6626 | 55.20 | 2 | 268.7 | 1.7 | 156.4 | 4.1 |
| 0 2 −9 | 1.6612 | 55.25 | 2 | 269.9 | 1.7 | 158.2 | 4.1 |
| −3 1 6 | 1.6611 | 55.25 | 2 | 151.9 | 0.5 | 143.4 | 3.4 |
| 3 4 9 | 1.6606 | 55.27 | 2 | 146.7 | 0.5 | 140.8 | 3.3 |
| 6 1 3 | 1.6600 | 55.29 | 2 | 244.5 | 1.4 | 167.9 | 4.7 |
| 5 0 −2 | 1.6600 | 55.30 | 2 | 118.4 | 0.3 | 135.1 | 3.0 |
| 3 −1 9 | 1.6596 | 55.31 | 2 | 146.1 | 0.5 | 146.1 | 3.5 |
| 6 5 3 | 1.6594 | 55.32 | 2 | 241.6 | 1.4 | 168.7 | 4.7 |
| 3 4 −6 | 1.6593 | 55.32 | 2 | 148.5 | 0.5 | 144.0 | 3.4 |
| 5 0 7 | 1.6590 | 55.33 | 2 | 125.5 | 0.4 | 136.9 | 3.1 |
| 2 1 −8 | 1.6547 | 55.49 | 2 | 698.0 | 11.4 | 275.9 | 12.5 |
| 2 1 10 | 1.6546 | 55.49 | 2 | 696.1 | 11.3 | 273.9 | 12.3 |
| 6 3 0 | 1.6527 | 55.56 | 2 | 679.6 | 10.8 | 271.8 | 12.1 |
| 6 3 6 | 1.6526 | 55.56 | 2 | 682.3 | 10.9 | 274.5 | 12.3 |
| −2 5 2 | 1.6363 | 56.17 | 2 | 273.6 | 1.7 | 277.0 | 12.4 |
| 2 7 4 | 1.6356 | 56.19 | 2 | 270.5 | 1.7 | 275.4 | 12.2 |
| 2 −5 4 | 1.6349 | 56.22 | 2 | 274.5 | 1.7 | 279.6 | 12.6 |
| 2 7 −2 | 1.6343 | 56.24 | 2 | 270.4 | 1.7 | 278.2 | 12.4 |
| −5 1 2 | 1.5562 | 59.34 | 2 | 149.8 | 0.5 | 142.6 | 3.0 |
| 5 6 7 | 1.5553 | 59.37 | 2 | 163.6 | 0.5 | 152.6 | 3.4 |
| 5 −1 7 | 1.5551 | 59.38 | 2 | 149.4 | 0.4 | 143.7 | 3.1 |
| 5 6 −2 | 1.5544 | 59.41 | 2 | 171.3 | 0.6 | 154.6 | 3.5 |
| −4 2 4 | 1.5328 | 60.34 | 2 | 626.7 | 7.6 | 236.0 | 8.0 |
| 4 6 8 | 1.5320 | 60.37 | 2 | 621.2 | 7.5 | 233.2 | 7.8 |
| 4 −2 8 | 1.5312 | 60.40 | 2 | 631.7 | 7.7 | 237.4 | 8.1 |
| 4 6 −4 | 1.5307 | 60.43 | 2 | 625.6 | 7.5 | 234.2 | 7.9 |
| 5 −2 7 | 1.4428 | 64.54 | 2 | 153.9 | 0.4 | 150.6 | 3.0 |
| −2 5 5 | 1.4393 | 64.71 | 2 | 504.0 | 4.2 | 120.8 | 1.9 |
| 2 7 7 | 1.4388 | 64.74 | 2 | 502.4 | 4.2 | 121.3 | 1.9 |
| −4 4 1 | 1.4386 | 64.75 | 2 | 499.6 | 4.1 | 119.3 | 1.9 |
| 4 8 5 | 1.4377 | 64.80 | 2 | 497.7 | 4.1 | 121.9 | 1.9 |
| 4 −4 5 | 1.4376 | 64.80 | 2 | 504.2 | 4.2 | 121.4 | 1.9 |
| 2 −5 7 | 1.4374 | 64.81 | 2 | 514.3 | 4.4 | 126.0 | 2.1 |
| 2 7 −5 | 1.4370 | 64.83 | 2 | 510.8 | 4.3 | 124.8 | 2.0 |
| 4 8 −1 | 1.4368 | 64.84 | 2 | 504.0 | 4.2 | 125.8 | 2.1 |
| −2 3 8 | 1.4167 | 65.87 | 2 | 639.1 | 6.5 | 273.9 | 9.5 |
| 2 5 10 | 1.4164 | 65.89 | 2 | 635.5 | 6.4 | 271.6 | 9.4 |
| 6 −1 0 | 1.4152 | 65.95 | 2 | 625.5 | 6.2 | 270.6 | 9.3 |
| 2 −3 10 | 1.4149 | 65.97 | 2 | 641.2 | 6.5 | 270.5 | 9.3 |
| 2 5 −8 | 1.4147 | 65.98 | 2 | 641.0 | 6.5 | 272.1 | 9.4 |
| 6 −1 6 | 1.4146 | 65.99 | 2 | 630.8 | 6.3 | 274.5 | 9.5 |
| 6 7 6 | 1.4143 | 66.00 | 2 | 618.9 | 6.1 | 267.2 | 9.0 |
| 6 7 0 | 1.4138 | 66.03 | 2 | 619.1 | 6.1 | 265.5 | 8.9 |
| 0 8 0 | 1.3674 | 68.57 | 2 | 813.7 | 9.7 | 478.3 | 27.5 |

### Ordering F4-1518

DFT's static cell, in P1, has a = 10.495, b = 12.033 and c = 16.583 Å, with α = 82.0°, β = 72.1° and γ = 64.3°. The thermal strain comes from the learned potential's phonons in twelve strained cells. To first order it is the elastic compliance times Σ E·γ/V, where E is a mode's energy with its zero-point part, γ its Grüneisen tensor and V the volume. At 300 K that gives 1.21%, 1.09% and 1.71% along a, b and c. The cell then has a = 10.623, b = 12.164 and c = 16.868 Å, with α = 82.0°, β = 70.4° and γ = 64.2°, which is 2.9% larger in volume. The fractional coordinates are left as DFT's.

#### Thermal motion

An atom of mass m has U = Σ E·e·e*/(m·ω²), averaged over the mesh's wave vectors and summed over the branches, where E is a mode's energy with its zero-point part and e the atom's part of its eigenvector. These come from the learned potential's harmonic phonons, on a mesh of 8×6×4. A finite mesh misses a little of the longest waves' motion. At 300 K the distinct sites have the following, in Å², with B = 8π²U for the mean.

| Element and Wyckoff letter | x | y | z | Least U | Middle | Greatest | Mean U | B |
| --- | --- | --- | --- | --- | --- | --- | --- | --- |
| Cl a | 0.6731 | 0.9963 | 0.1735 | 0.0120 | 0.0696 | 0.0912 | 0.0576 | 4.55 |
| Cl a | 0.5031 | 0.9887 | 0.4827 | 0.0131 | 0.0993 | 0.1279 | 0.0801 | 6.32 |
| Cl a | 0.3375 | 0.9870 | 0.8461 | 0.0131 | 0.0687 | 0.0923 | 0.0581 | 4.58 |
| Cl a | 0.1985 | 0.2492 | 0.0038 | 0.0142 | 0.0383 | 0.0577 | 0.0367 | 2.90 |
| Cl a | 0.2755 | 0.2389 | 0.2082 | 0.0143 | 0.0290 | 0.0559 | 0.0331 | 2.61 |
| Cl a | 0.9267 | 0.2413 | 0.8929 | 0.0162 | 0.0365 | 0.0941 | 0.0489 | 3.86 |
| Cl a | 0.2400 | 0.2190 | 0.6598 | 0.0143 | 0.0312 | 0.2197 | 0.0884 | 6.98 |
| Cl a | 0.1616 | 0.2593 | 0.4396 | 0.0159 | 0.0344 | 0.0872 | 0.0458 | 3.62 |
| Cl a | 0.5276 | 0.2536 | 0.3319 | 0.0140 | 0.0337 | 0.0775 | 0.0417 | 3.29 |
| Cl a | 0.0610 | 0.5107 | 0.8467 | 0.0132 | 0.0753 | 0.1305 | 0.0730 | 5.76 |
| Cl a | 0.4180 | 0.5019 | 0.1656 | 0.0130 | 0.0542 | 0.0795 | 0.0489 | 3.86 |
| Cl a | 0.2558 | 0.4855 | 0.5090 | 0.0134 | 0.1999 | 0.2823 | 0.1652 | 13.04 |
| Cl a | 0.8398 | 0.7714 | 0.5353 | 0.0163 | 0.0442 | 0.1149 | 0.0585 | 4.62 |
| Cl a | 0.0653 | 0.7379 | 0.1340 | 0.0150 | 0.0408 | 0.0502 | 0.0353 | 2.79 |
| Cl a | 0.0919 | 0.7286 | 0.6769 | 0.0153 | 0.0500 | 0.0924 | 0.0525 | 4.15 |
| Cl a | 0.8236 | 0.7602 | 0.9994 | 0.0153 | 0.0436 | 0.1017 | 0.0535 | 4.23 |
| Cl a | 0.1631 | 0.7506 | 0.3235 | 0.0146 | 0.0487 | 0.0960 | 0.0531 | 4.19 |
| Cl a | 0.7178 | 0.7379 | 0.8061 | 0.0181 | 0.0482 | 0.1067 | 0.0577 | 4.55 |
| Cl a | 0.1649 | 0.9912 | 0.1613 | 0.0131 | 0.0668 | 0.1015 | 0.0605 | 4.77 |
| Cl a | 0.0497 | 0.9963 | 0.5043 | 0.0143 | 0.0818 | 0.1986 | 0.0982 | 7.76 |
| Cl a | 0.8184 | 0.9871 | 0.8236 | 0.0133 | 0.0861 | 0.2087 | 0.1027 | 8.11 |
| Cl a | 0.5461 | 0.2442 | 0.0064 | 0.0147 | 0.0354 | 0.0865 | 0.0455 | 3.60 |
| Cl a | 0.8094 | 0.2525 | 0.1242 | 0.0146 | 0.0331 | 0.0560 | 0.0346 | 2.73 |
| Cl a | 0.4755 | 0.2620 | 0.7713 | 0.0158 | 0.0404 | 0.0611 | 0.0391 | 3.09 |
| Cl a | 0.8748 | 0.2601 | 0.6708 | 0.0148 | 0.0432 | 0.0554 | 0.0378 | 2.99 |
| Cl a | 0.6138 | 0.2278 | 0.5411 | 0.0161 | 0.0362 | 0.1910 | 0.0811 | 6.40 |
| Cl a | 0.8956 | 0.2450 | 0.3277 | 0.0148 | 0.0368 | 0.0854 | 0.0457 | 3.60 |
| Cl a | 0.5573 | 0.5130 | 0.8323 | 0.0134 | 0.1002 | 0.1245 | 0.0794 | 6.27 |
| Cl a | 0.9157 | 0.4976 | 0.1628 | 0.0121 | 0.0594 | 0.0807 | 0.0507 | 4.01 |
| Cl a | 0.7574 | 0.5134 | 0.5131 | 0.0135 | 0.1074 | 0.1253 | 0.0820 | 6.48 |
| Cl a | 0.4249 | 0.7215 | 0.4605 | 0.0171 | 0.0516 | 0.1134 | 0.0607 | 4.80 |
| Cl a | 0.5212 | 0.7539 | 0.1925 | 0.0147 | 0.0457 | 0.0497 | 0.0367 | 2.90 |
| Cl a | 0.4843 | 0.7678 | 0.6668 | 0.0165 | 0.0364 | 0.0577 | 0.0369 | 2.91 |
| Cl a | 0.4179 | 0.7409 | 0.0003 | 0.0158 | 0.0460 | 0.0760 | 0.0459 | 3.63 |
| Cl a | 0.7700 | 0.7356 | 0.3346 | 0.0150 | 0.0505 | 0.0715 | 0.0457 | 3.61 |
| Cl a | 0.1795 | 0.7641 | 0.8641 | 0.0182 | 0.0353 | 0.0737 | 0.0424 | 3.35 |
| Ca a | 0.3827 | 0.2383 | 0.4964 | 0.0153 | 0.0159 | 0.0189 | 0.0167 | 1.32 |
| Ca a | 0.5411 | 0.2482 | 0.1681 | 0.0137 | 0.0163 | 0.0168 | 0.0156 | 1.23 |
| Ca a | 0.7926 | 0.7472 | 0.1681 | 0.0129 | 0.0171 | 0.0182 | 0.0161 | 1.27 |
| Ca a | 0.0443 | 0.2447 | 0.1644 | 0.0143 | 0.0162 | 0.0172 | 0.0159 | 1.26 |
| Rb a | 0.1468 | 0.9826 | 0.6880 | 0.0334 | 0.0471 | 0.0932 | 0.0579 | 4.57 |
| Rb a | 0.0016 | 0.9864 | 0.0092 | 0.0355 | 0.0481 | 0.1780 | 0.0872 | 6.89 |
| Rb a | 0.3400 | 0.9890 | 0.3340 | 0.0339 | 0.0378 | 0.0967 | 0.0561 | 4.43 |
| Rb a | 0.0979 | 0.5024 | 0.3162 | 0.0349 | 0.0631 | 0.1203 | 0.0728 | 5.75 |
| Rb a | 0.7437 | 0.5119 | 0.0001 | 0.0444 | 0.0521 | 0.0777 | 0.0581 | 4.58 |
| Rb a | 0.9275 | 0.5137 | 0.6632 | 0.0409 | 0.0458 | 0.1213 | 0.0693 | 5.47 |
| Rb a | 0.6214 | 0.9891 | 0.6762 | 0.0342 | 0.0445 | 0.0965 | 0.0584 | 4.61 |
| Rb a | 0.4900 | 0.9855 | 0.0126 | 0.0311 | 0.0478 | 0.1074 | 0.0621 | 4.90 |
| Rb a | 0.8287 | 0.9928 | 0.3338 | 0.0386 | 0.0496 | 0.1750 | 0.0877 | 6.93 |
| Rb a | 0.5963 | 0.4991 | 0.3163 | 0.0406 | 0.0687 | 0.0827 | 0.0640 | 5.05 |
| Rb a | 0.2482 | 0.5112 | 0.9945 | 0.0382 | 0.0521 | 0.0648 | 0.0517 | 4.08 |
| Rb a | 0.4359 | 0.5110 | 0.6526 | 0.0366 | 0.0415 | 0.0793 | 0.0525 | 4.14 |
| Sr a | 0.2022 | 0.2499 | 0.8331 | 0.0153 | 0.0160 | 0.0202 | 0.0172 | 1.36 |
| Sr a | 0.1328 | 0.7438 | 0.4994 | 0.0169 | 0.0180 | 0.0233 | 0.0194 | 1.53 |
| Sr a | 0.6989 | 0.2491 | 0.8348 | 0.0159 | 0.0178 | 0.0186 | 0.0174 | 1.38 |
| Sr a | 0.8833 | 0.2522 | 0.5002 | 0.0169 | 0.0183 | 0.0200 | 0.0184 | 1.45 |
| Cd a | 0.2927 | 0.7469 | 0.1623 | 0.0145 | 0.0167 | 0.0177 | 0.0163 | 1.29 |
| Cd a | 0.9478 | 0.7497 | 0.8365 | 0.0137 | 0.0169 | 0.0229 | 0.0178 | 1.41 |
| Cd a | 0.4505 | 0.7495 | 0.8331 | 0.0134 | 0.0197 | 0.0203 | 0.0178 | 1.41 |
| Cd a | 0.6278 | 0.7510 | 0.4993 | 0.0143 | 0.0182 | 0.0208 | 0.0178 | 1.40 |

| T (K) | Mean U of Cl | Mean U of Ca | Mean U of Rb | Mean U of Sr | Mean U of Cd |
| --- | --- | --- | --- | --- | --- |
| 0 | 0.0055 | 0.0028 | 0.0046 | 0.0021 | 0.0020 |
| 100 | 0.0205 | 0.0061 | 0.0220 | 0.0064 | 0.0061 |
| 200 | 0.0395 | 0.0110 | 0.0433 | 0.0122 | 0.0117 |
| 300 | 0.0587 | 0.0161 | 0.0648 | 0.0181 | 0.0174 |
| 400 | 0.0781 | 0.0212 | 0.0863 | 0.0240 | 0.0232 |
| 600 | 0.1169 | 0.0316 | 0.1294 | 0.0360 | 0.0347 |
| 900 | 0.1751 | 0.0473 | 0.1940 | 0.0539 | 0.0520 |

#### The strongest X-ray line, worked through

For 0 4 0, d = 2.7371 Å, so 2θ = 32.69° and sin θ/λ = 0.1827 per Å. Each element's sum is over its atoms in the calculated cell of 60, and holds their phases and thermal factors.

| Element | f (electrons) | Sum, real part | Imaginary part |
| --- | --- | --- | --- |
| Cl | 12.53 | 29.279 | −1.861 |
| Ca | 14.78 | 3.800 | −0.517 |
| Rb | 30.18 | 10.350 | −0.594 |
| Sr | 30.74 | 3.799 | −0.116 |
| Cd | 39.97 | 3.851 | −0.072 |

Adding f times each sum gives |F| = 1007.5 electrons. The line's strength is |F|² times the number of equivalent reflections, 2, times the Lorentz and polarisation factor (1 + cos²2θ)/(sin²θ·cos θ) = 22.5. Neutrons have the same form without the factor 1 + cos²2θ.

#### Lines

From 2θ = 3.1° to 70°, 241 distinct reflections reach 1% of the strongest for X-rays or for neutrons. These are the 150 strongest. Reflections that overlap are listed apart.

| h k l | d (Å) | 2θ (°) | Equivalents | X-ray F (electrons) | X-ray strength (strongest = 100) | Neutron F (fm) | Neutron strength (strongest = 100) |
| --- | --- | --- | --- | --- | --- | --- | --- |
| 0 0 1 | 15.8891 | 5.56 | 2 | 46.1 | 7.9 | 3.0 | 0.2 |
| 0 1 0 | 10.9484 | 8.07 | 2 | 112.1 | 22.1 | 6.2 | 0.3 |
| 1 1 0 | 9.1068 | 9.70 | 2 | 40.9 | 2.0 | 4.3 | 0.1 |
| 1 1 2 | 7.1524 | 12.37 | 2 | 53.5 | 2.1 | 6.3 | 0.2 |
| 0 2 0 | 5.4742 | 16.18 | 2 | 153.6 | 10.1 | 84.5 | 15.9 |
| 2 1 1 | 5.3103 | 16.68 | 2 | 113.8 | 5.2 | 55.5 | 6.4 |
| 0 0 3 | 5.2964 | 16.73 | 2 | 115.4 | 5.4 | 55.1 | 6.3 |
| 2 1 2 | 5.0702 | 17.48 | 2 | 84.0 | 2.6 | 13.3 | 0.3 |
| 2 0 1 | 4.7797 | 18.55 | 2 | 125.1 | 5.1 | 17.6 | 0.5 |
| 0 1 3 | 4.7531 | 18.65 | 2 | 142.9 | 6.6 | 22.6 | 0.9 |
| 0 2 −3 | 3.8215 | 23.26 | 2 | 498.9 | 50.6 | 9.3 | 0.1 |
| 2 −1 1 | 3.8134 | 23.31 | 2 | 515.3 | 53.7 | 8.1 | 0.1 |
| 2 3 1 | 3.8097 | 23.33 | 2 | 503.7 | 51.2 | 5.1 | 0.0 |
| 2 1 4 | 3.7920 | 23.44 | 2 | 614.1 | 75.3 | 79.0 | 6.7 |
| 0 2 3 | 3.7915 | 23.44 | 2 | 511.5 | 52.2 | 9.0 | 0.1 |
| 2 1 −2 | 3.7093 | 23.97 | 2 | 594.7 | 67.4 | 78.5 | 6.4 |
| 2 2 −2 | 3.5184 | 25.29 | 2 | 133.7 | 3.0 | 17.2 | 0.3 |
| 3 1 3 | 3.3423 | 26.65 | 2 | 127.7 | 2.5 | 91.5 | 7.1 |
| 3 2 3 | 3.3388 | 26.68 | 2 | 151.7 | 3.5 | 93.5 | 7.3 |
| 1 0 5 | 3.3375 | 26.69 | 2 | 128.4 | 2.5 | 105.7 | 9.4 |
| 1 1 5 | 3.3297 | 26.75 | 2 | 143.3 | 3.1 | 101.4 | 8.6 |
| 3 2 0 | 3.2983 | 27.01 | 2 | 130.4 | 2.5 | 94.1 | 7.3 |
| 3 1 0 | 3.2968 | 27.02 | 2 | 126.2 | 2.4 | 103.4 | 8.8 |
| 1 1 −4 | 3.2944 | 27.04 | 2 | 118.4 | 2.1 | 80.4 | 5.3 |
| 1 0 −4 | 3.2874 | 27.10 | 2 | 132.5 | 2.6 | 88.1 | 6.3 |
| 2 −1 4 | 3.1265 | 28.53 | 2 | 299.8 | 11.9 | 240.2 | 42.7 |
| 2 3 4 | 3.1080 | 28.70 | 2 | 300.2 | 11.7 | 240.0 | 42.1 |
| 2 3 −2 | 3.0777 | 28.99 | 2 | 279.8 | 10.0 | 241.5 | 41.8 |
| 3 0 3 | 3.0712 | 29.05 | 2 | 140.7 | 2.5 | 90.4 | 5.8 |
| 1 −1 5 | 3.0710 | 29.05 | 2 | 145.3 | 2.7 | 110.6 | 8.7 |
| −2 1 2 | 3.0639 | 29.12 | 2 | 295.3 | 11.0 | 243.5 | 42.2 |
| 3 3 3 | 3.0632 | 29.13 | 2 | 161.6 | 3.3 | 97.9 | 6.8 |
| 1 2 5 | 3.0527 | 29.23 | 2 | 147.1 | 2.7 | 98.3 | 6.8 |
| 1 2 −4 | 3.0368 | 29.39 | 2 | 140.2 | 2.4 | 88.7 | 5.5 |
| 3 3 0 | 3.0356 | 29.40 | 2 | 147.2 | 2.7 | 101.8 | 7.2 |
| 3 0 0 | 3.0320 | 29.44 | 2 | 142.8 | 2.5 | 106.9 | 8.0 |
| −1 1 4 | 3.0205 | 29.55 | 2 | 151.7 | 2.8 | 93.1 | 6.0 |
| 0 3 −3 | 3.0162 | 29.59 | 2 | 215.9 | 5.7 | 44.6 | 1.4 |
| 2 4 1 | 3.0063 | 29.69 | 2 | 194.1 | 4.6 | 34.9 | 0.8 |
| 0 4 0 | 2.7371 | 32.69 | 2 | 1007.5 | 100.0 | 417.9 | 100.0 |
| 1 −2 5 | 2.6824 | 33.38 | 2 | 118.9 | 1.3 | 89.2 | 4.4 |
| 3 −1 3 | 2.6802 | 33.40 | 2 | 145.1 | 2.0 | 87.4 | 4.2 |
| 3 4 3 | 2.6714 | 33.52 | 2 | 129.0 | 1.6 | 77.1 | 3.3 |
| 1 3 5 | 2.6622 | 33.64 | 2 | 121.6 | 1.4 | 102.9 | 5.8 |
| 1 3 −4 | 2.6592 | 33.68 | 2 | 127.6 | 1.5 | 82.5 | 3.7 |
| 3 4 0 | 2.6556 | 33.72 | 2 | 122.6 | 1.4 | 95.7 | 5.0 |
| 4 2 2 | 2.6551 | 33.73 | 2 | 829.9 | 63.4 | 314.2 | 53.4 |
| 3 −1 0 | 2.6515 | 33.78 | 2 | 125.2 | 1.4 | 103.4 | 5.8 |
| 0 0 6 | 2.6482 | 33.82 | 2 | 825.2 | 62.3 | 312.7 | 52.6 |
| −1 2 4 | 2.6410 | 33.92 | 2 | 143.7 | 1.9 | 85.0 | 3.9 |
| 2 4 −2 | 2.6078 | 34.36 | 2 | 148.1 | 1.9 | 91.6 | 4.4 |
| 4 3 2 | 2.5798 | 34.75 | 2 | 208.7 | 3.8 | 60.3 | 1.9 |
| 0 1 −6 | 2.5786 | 34.76 | 2 | 219.3 | 4.1 | 58.6 | 1.8 |
| 0 4 −3 | 2.4394 | 36.81 | 2 | 130.7 | 1.3 | 68.1 | 2.1 |
| 2 5 1 | 2.4320 | 36.93 | 2 | 124.5 | 1.2 | 65.8 | 2.0 |
| 4 2 5 | 2.3948 | 37.53 | 2 | 226.5 | 3.7 | 145.6 | 9.4 |
| 2 1 7 | 2.3910 | 37.59 | 2 | 211.5 | 3.2 | 128.7 | 7.3 |
| 4 2 −1 | 2.3529 | 38.22 | 2 | 240.4 | 4.0 | 139.9 | 8.4 |
| 2 1 −5 | 2.3492 | 38.28 | 2 | 278.1 | 5.4 | 167.1 | 12.0 |
| 1 −3 5 | 2.3026 | 39.09 | 2 | 107.6 | 0.8 | 84.7 | 3.0 |
| 3 −2 3 | 2.2998 | 39.14 | 2 | 95.2 | 0.6 | 71.8 | 2.1 |
| 1 4 5 | 2.2847 | 39.41 | 2 | 105.4 | 0.7 | 99.1 | 4.0 |
| 3 5 0 | 2.2835 | 39.43 | 2 | 102.0 | 0.7 | 86.6 | 3.0 |
| 3 −2 0 | 2.2799 | 39.49 | 2 | 90.3 | 0.5 | 86.8 | 3.0 |
| 2 −3 4 | 2.2260 | 40.49 | 2 | 528.1 | 17.2 | 101.9 | 4.0 |
| 2 5 4 | 2.2127 | 40.75 | 2 | 520.2 | 16.4 | 95.4 | 3.5 |
| 2 5 −2 | 2.2075 | 40.85 | 2 | 493.9 | 14.7 | 94.3 | 3.4 |
| 4 0 5 | 2.1976 | 41.04 | 2 | 548.7 | 18.0 | 132.0 | 6.6 |
| −2 3 2 | 2.1973 | 41.04 | 2 | 525.5 | 16.5 | 103.2 | 4.0 |
| 2 −1 7 | 2.1972 | 41.05 | 2 | 515.0 | 15.8 | 109.5 | 4.5 |
| 4 4 5 | 2.1905 | 41.18 | 2 | 541.3 | 17.4 | 130.9 | 6.4 |
| 2 3 7 | 2.1851 | 41.28 | 2 | 529.4 | 16.5 | 117.7 | 5.2 |
| 2 3 −5 | 2.1640 | 41.70 | 2 | 486.0 | 13.6 | 110.7 | 4.5 |
| 4 4 −1 | 2.1637 | 41.71 | 2 | 465.1 | 12.5 | 92.2 | 3.1 |
| 4 0 −1 | 2.1596 | 41.79 | 2 | 486.4 | 13.6 | 97.9 | 3.5 |
| −2 1 5 | 2.1537 | 41.91 | 2 | 513.7 | 15.0 | 122.9 | 5.5 |
| 0 4 −6 | 1.9107 | 47.55 | 2 | 635.1 | 17.3 | 270.8 | 21.5 |
| 4 −2 2 | 1.9067 | 47.66 | 2 | 652.4 | 18.2 | 267.8 | 20.9 |
| 4 6 2 | 1.9049 | 47.71 | 2 | 635.4 | 17.2 | 270.4 | 21.3 |
| 4 2 8 | 1.8960 | 47.94 | 2 | 520.6 | 11.4 | 161.0 | 7.5 |
| 0 4 6 | 1.8958 | 47.95 | 2 | 647.5 | 17.6 | 265.8 | 20.4 |
| 4 2 −4 | 1.8547 | 49.08 | 2 | 482.0 | 9.3 | 165.4 | 7.6 |
| 5 2 7 | 1.8324 | 49.72 | 2 | 138.6 | 0.7 | 127.3 | 4.4 |
| 5 3 7 | 1.8309 | 49.76 | 2 | 128.6 | 0.6 | 110.3 | 3.3 |
| 3 1 9 | 1.8305 | 49.77 | 2 | 130.6 | 0.7 | 108.9 | 3.2 |
| 4 3 −4 | 1.8301 | 49.78 | 2 | 241.8 | 2.3 | 98.1 | 2.6 |
| 3 2 9 | 1.8283 | 49.84 | 2 | 175.9 | 1.2 | 130.0 | 4.6 |
| 2 −3 7 | 1.8075 | 50.45 | 2 | 192.6 | 1.4 | 119.3 | 3.8 |
| 4 −2 5 | 1.8063 | 50.49 | 2 | 189.6 | 1.3 | 130.5 | 4.5 |
| 4 6 5 | 1.7984 | 50.72 | 2 | 191.5 | 1.4 | 125.9 | 4.2 |
| 5 3 −2 | 1.7971 | 50.76 | 2 | 153.9 | 0.9 | 115.5 | 3.5 |
| 5 2 −2 | 1.7961 | 50.79 | 2 | 141.4 | 0.7 | 122.7 | 3.9 |
| 3 2 −6 | 1.7953 | 50.82 | 2 | 113.3 | 0.5 | 109.5 | 3.1 |
| 2 5 7 | 1.7940 | 50.86 | 2 | 177.1 | 1.2 | 117.4 | 3.6 |
| 3 1 −6 | 1.7935 | 50.87 | 2 | 126.9 | 0.6 | 117.2 | 3.6 |
| 2 5 −5 | 1.7885 | 51.02 | 2 | 250.2 | 2.3 | 151.9 | 6.0 |
| 4 6 −1 | 1.7866 | 51.08 | 2 | 223.9 | 1.8 | 131.2 | 4.5 |
| 5 1 7 | 1.7846 | 51.14 | 2 | 84.7 | 0.3 | 111.2 | 3.2 |
| 3 0 9 | 1.7835 | 51.18 | 2 | 104.2 | 0.4 | 96.8 | 2.4 |
| −4 2 1 | 1.7819 | 51.23 | 2 | 188.7 | 1.3 | 122.8 | 3.9 |
| 5 4 7 | 1.7804 | 51.27 | 2 | 84.8 | 0.3 | 96.9 | 2.4 |
| 3 3 9 | 1.7773 | 51.37 | 2 | 135.6 | 0.7 | 119.9 | 3.7 |
| −2 3 5 | 1.7769 | 51.38 | 2 | 213.5 | 1.6 | 143.7 | 5.3 |
| 5 4 −2 | 1.7514 | 52.19 | 2 | 121.6 | 0.5 | 107.9 | 2.9 |
| 3 3 −6 | 1.7506 | 52.21 | 2 | 86.7 | 0.3 | 100.9 | 2.5 |
| 5 1 −2 | 1.7488 | 52.27 | 2 | 104.4 | 0.4 | 98.8 | 2.4 |
| 3 0 −6 | 1.7456 | 52.37 | 2 | 82.8 | 0.2 | 92.8 | 2.1 |
| 0 6 −3 | 1.7294 | 52.90 | 2 | 334.7 | 3.8 | 7.4 | 0.0 |
| 2 −5 1 | 1.7262 | 53.01 | 2 | 359.7 | 4.3 | 10.5 | 0.0 |
| 2 7 1 | 1.7252 | 53.04 | 2 | 342.3 | 3.9 | 6.6 | 0.0 |
| 0 6 3 | 1.7210 | 53.18 | 2 | 359.6 | 4.3 | 11.7 | 0.0 |
| 5 0 7 | 1.6979 | 53.96 | 2 | 83.4 | 0.2 | 96.4 | 2.2 |
| 3 −1 9 | 1.6975 | 53.97 | 2 | 129.9 | 0.5 | 111.6 | 3.0 |
| 5 5 7 | 1.6919 | 54.17 | 2 | 71.3 | 0.2 | 107.5 | 2.7 |
| 6 3 6 | 1.6901 | 54.23 | 2 | 430.4 | 5.9 | 123.5 | 3.6 |
| 3 4 9 | 1.6887 | 54.28 | 2 | 109.7 | 0.4 | 99.1 | 2.3 |
| 2 1 10 | 1.6865 | 54.36 | 2 | 435.4 | 6.0 | 130.8 | 4.0 |
| 6 3 0 | 1.6678 | 55.02 | 2 | 408.7 | 5.1 | 129.9 | 3.9 |
| 5 0 −2 | 1.6651 | 55.11 | 2 | 121.8 | 0.5 | 108.8 | 2.7 |
| 2 1 −8 | 1.6643 | 55.14 | 2 | 390.8 | 4.7 | 112.2 | 2.9 |
| −3 1 6 | 1.6616 | 55.24 | 2 | 83.0 | 0.2 | 105.3 | 2.5 |
| 2 −5 4 | 1.6483 | 55.72 | 2 | 99.8 | 0.3 | 154.8 | 5.4 |
| 2 7 −2 | 1.6405 | 56.01 | 2 | 78.9 | 0.2 | 155.4 | 5.4 |
| 2 7 4 | 1.6402 | 56.02 | 2 | 104.4 | 0.3 | 156.6 | 5.5 |
| −2 5 2 | 1.6342 | 56.25 | 2 | 110.6 | 0.4 | 159.4 | 5.6 |
| 3 −2 9 | 1.5884 | 58.02 | 2 | 138.3 | 0.5 | 106.3 | 2.4 |
| 5 6 7 | 1.5814 | 58.30 | 2 | 119.1 | 0.4 | 118.1 | 2.9 |
| 4 −2 8 | 1.5632 | 59.04 | 2 | 433.5 | 4.9 | 145.6 | 4.4 |
| −3 2 6 | 1.5563 | 59.33 | 2 | 99.4 | 0.3 | 101.3 | 2.1 |
| 4 6 8 | 1.5540 | 59.43 | 2 | 432.6 | 4.8 | 145.4 | 4.3 |
| 4 6 −4 | 1.5388 | 60.08 | 2 | 391.3 | 3.9 | 150.6 | 4.6 |
| −4 2 4 | 1.5319 | 60.37 | 2 | 411.1 | 4.2 | 145.3 | 4.2 |
| 6 6 0 | 1.5178 | 61.00 | 2 | 120.6 | 0.4 | 101.0 | 2.0 |
| 2 −5 7 | 1.4559 | 63.89 | 2 | 333.9 | 2.5 | 67.0 | 0.8 |
| 4 −4 5 | 1.4545 | 63.96 | 2 | 367.8 | 3.0 | 90.5 | 1.5 |
| 4 8 5 | 1.4483 | 64.26 | 2 | 349.3 | 2.7 | 83.4 | 1.3 |
| 2 7 −5 | 1.4457 | 64.39 | 2 | 304.3 | 2.0 | 63.1 | 0.7 |
| 2 7 7 | 1.4453 | 64.41 | 2 | 365.8 | 2.9 | 89.3 | 1.4 |
| 2 −3 10 | 1.4408 | 64.64 | 2 | 360.7 | 2.8 | 117.1 | 2.5 |
| 6 −1 6 | 1.4402 | 64.67 | 2 | 391.1 | 3.3 | 133.7 | 3.2 |
| −4 4 1 | 1.4401 | 64.67 | 2 | 345.4 | 2.6 | 74.0 | 1.0 |
| −2 5 5 | 1.4365 | 64.85 | 2 | 357.2 | 2.7 | 88.0 | 1.4 |
| 6 7 6 | 1.4358 | 64.89 | 2 | 349.8 | 2.6 | 105.3 | 2.0 |
| 2 5 10 | 1.4308 | 65.15 | 2 | 386.6 | 3.2 | 132.3 | 3.1 |
| 2 5 −8 | 1.4266 | 65.36 | 2 | 321.0 | 2.2 | 101.6 | 1.8 |
| 6 7 0 | 1.4252 | 65.43 | 2 | 326.9 | 2.2 | 109.7 | 2.1 |
| 6 −1 0 | 1.4232 | 65.54 | 2 | 376.8 | 3.0 | 138.0 | 3.4 |
| 4 7 −4 | 1.4186 | 65.77 | 2 | 245.0 | 1.2 | 124.3 | 2.7 |
| −2 3 8 | 1.4176 | 65.83 | 2 | 360.1 | 2.7 | 121.1 | 2.6 |
| 0 8 0 | 1.3685 | 68.51 | 2 | 517.4 | 5.1 | 270.4 | 12.2 |

### Ordering F4-916

DFT's static cell, in P1, has a = 10.531, b = 12.037 and c = 16.603 Å, with α = 81.9°, β = 71.6° and γ = 64.2°. The thermal strain comes from the learned potential's phonons in twelve strained cells. To first order it is the elastic compliance times Σ E·γ/V, where E is a mode's energy with its zero-point part, γ its Grüneisen tensor and V the volume. At 300 K that gives 0.73%, 1.67% and 0.95% along a, b and c. The cell then has a = 10.609, b = 12.238 and c = 16.762 Å, with α = 82.3°, β = 71.4° and γ = 63.4°, which is 2.5% larger in volume. The fractional coordinates are left as DFT's.

#### Thermal motion

An atom of mass m has U = Σ E·e·e*/(m·ω²), averaged over the mesh's wave vectors and summed over the branches, where E is a mode's energy with its zero-point part and e the atom's part of its eigenvector. These come from the learned potential's harmonic phonons, on a mesh of 8×6×4. A finite mesh misses a little of the longest waves' motion. At 300 K the distinct sites have the following, in Å², with B = 8π²U for the mean.

| Element and Wyckoff letter | x | y | z | Least U | Middle | Greatest | Mean U | B |
| --- | --- | --- | --- | --- | --- | --- | --- | --- |
| Cl a | 0.1870 | 0.9877 | 0.1540 | 0.0139 | 0.0640 | 0.1763 | 0.0848 | 6.69 |
| Cl a | 0.9982 | 0.0004 | 0.5080 | 0.0131 | 0.0585 | 0.0964 | 0.0560 | 4.42 |
| Cl a | 0.8282 | 0.9909 | 0.8525 | 0.0121 | 0.1295 | 0.1578 | 0.0998 | 7.88 |
| Cl a | 0.8439 | 0.7195 | 0.0003 | 0.0138 | 0.0443 | 0.1046 | 0.0542 | 4.28 |
| Cl a | 0.5199 | 0.7585 | 0.1992 | 0.0148 | 0.0401 | 0.0846 | 0.0465 | 3.67 |
| Cl a | 0.1968 | 0.7481 | 0.8609 | 0.0140 | 0.0469 | 0.0984 | 0.0531 | 4.19 |
| Cl a | 0.0857 | 0.7534 | 0.6641 | 0.0142 | 0.0498 | 0.0757 | 0.0466 | 3.68 |
| Cl a | 0.3866 | 0.7520 | 0.4749 | 0.0159 | 0.0420 | 0.1120 | 0.0566 | 4.47 |
| Cl a | 0.1586 | 0.7736 | 0.3373 | 0.0160 | 0.0358 | 0.0760 | 0.0426 | 3.36 |
| Cl a | 0.0872 | 0.4956 | 0.8253 | 0.0125 | 0.0794 | 0.1083 | 0.0667 | 5.27 |
| Cl a | 0.3996 | 0.5172 | 0.1932 | 0.0135 | 0.0802 | 0.1523 | 0.0820 | 6.47 |
| Cl a | 0.2397 | 0.5192 | 0.4977 | 0.0127 | 0.0907 | 0.1020 | 0.0685 | 5.41 |
| Cl a | 0.6071 | 0.2544 | 0.5505 | 0.0144 | 0.0330 | 0.0931 | 0.0468 | 3.70 |
| Cl a | 0.8239 | 0.2562 | 0.1055 | 0.0164 | 0.0400 | 0.0738 | 0.0434 | 3.43 |
| Cl a | 0.2265 | 0.2434 | 0.6746 | 0.0148 | 0.0360 | 0.0962 | 0.0490 | 3.87 |
| Cl a | 0.2078 | 0.2528 | 0.9905 | 0.0147 | 0.0349 | 0.0922 | 0.0473 | 3.73 |
| Cl a | 0.5538 | 0.2449 | 0.3344 | 0.0151 | 0.0362 | 0.0632 | 0.0381 | 3.01 |
| Cl a | 0.4728 | 0.2511 | 0.7836 | 0.0153 | 0.0327 | 0.0657 | 0.0379 | 2.99 |
| Cl a | 0.6846 | 0.9976 | 0.1341 | 0.0139 | 0.0965 | 0.1379 | 0.0828 | 6.53 |
| Cl a | 0.4981 | 0.9938 | 0.5022 | 0.0125 | 0.0702 | 0.2074 | 0.0967 | 7.63 |
| Cl a | 0.3369 | 0.0014 | 0.8392 | 0.0125 | 0.0688 | 0.1515 | 0.0776 | 6.12 |
| Cl a | 0.4229 | 0.7337 | 0.0025 | 0.0146 | 0.0480 | 0.1076 | 0.0567 | 4.48 |
| Cl a | 0.0593 | 0.7521 | 0.1423 | 0.0154 | 0.0484 | 0.0770 | 0.0469 | 3.70 |
| Cl a | 0.7229 | 0.7555 | 0.8014 | 0.0141 | 0.0478 | 0.0979 | 0.0533 | 4.21 |
| Cl a | 0.4963 | 0.7623 | 0.6628 | 0.0144 | 0.0494 | 0.0932 | 0.0523 | 4.13 |
| Cl a | 0.8585 | 0.7570 | 0.5258 | 0.0172 | 0.0353 | 0.0722 | 0.0416 | 3.28 |
| Cl a | 0.7390 | 0.7646 | 0.3373 | 0.0148 | 0.0438 | 0.0940 | 0.0509 | 4.02 |
| Cl a | 0.6037 | 0.5098 | 0.8109 | 0.0119 | 0.0966 | 0.2256 | 0.1114 | 8.79 |
| Cl a | 0.9134 | 0.5092 | 0.1827 | 0.0132 | 0.1113 | 0.1637 | 0.0961 | 7.59 |
| Cl a | 0.7456 | 0.5107 | 0.4986 | 0.0135 | 0.0787 | 0.1060 | 0.0661 | 5.22 |
| Cl a | 0.1387 | 0.2602 | 0.4521 | 0.0142 | 0.0394 | 0.0980 | 0.0505 | 3.99 |
| Cl a | 0.2677 | 0.2479 | 0.2254 | 0.0159 | 0.0442 | 0.1029 | 0.0543 | 4.29 |
| Cl a | 0.8773 | 0.2498 | 0.6605 | 0.0147 | 0.0388 | 0.0836 | 0.0457 | 3.61 |
| Cl a | 0.5307 | 0.3077 | 0.9981 | 0.0154 | 0.0396 | 0.0927 | 0.0492 | 3.89 |
| Cl a | 0.8946 | 0.2373 | 0.3380 | 0.0141 | 0.0306 | 0.1156 | 0.0534 | 4.22 |
| Cl a | 0.9579 | 0.2412 | 0.8739 | 0.0155 | 0.0322 | 0.0806 | 0.0427 | 3.38 |
| Ca a | 0.9608 | 0.7448 | 0.8330 | 0.0130 | 0.0165 | 0.0168 | 0.0154 | 1.22 |
| Ca a | 0.4588 | 0.7532 | 0.8328 | 0.0127 | 0.0169 | 0.0171 | 0.0156 | 1.23 |
| Ca a | 0.7889 | 0.7557 | 0.1672 | 0.0147 | 0.0162 | 0.0173 | 0.0161 | 1.27 |
| Ca a | 0.8740 | 0.2557 | 0.5004 | 0.0148 | 0.0153 | 0.0159 | 0.0153 | 1.21 |
| Rb a | 0.1736 | 0.9925 | 0.6621 | 0.0377 | 0.0632 | 0.1562 | 0.0857 | 6.77 |
| Rb a | 0.0228 | 0.9893 | 0.9988 | 0.0341 | 0.0406 | 0.0903 | 0.0550 | 4.34 |
| Rb a | 0.3047 | 0.9902 | 0.3398 | 0.0327 | 0.0448 | 0.2549 | 0.1108 | 8.75 |
| Rb a | 0.5831 | 0.5151 | 0.3363 | 0.0440 | 0.0455 | 0.0578 | 0.0491 | 3.88 |
| Rb a | 0.2122 | 0.5239 | 0.0022 | 0.0372 | 0.0666 | 0.0736 | 0.0592 | 4.67 |
| Rb a | 0.4127 | 0.5164 | 0.6652 | 0.0418 | 0.0599 | 0.0773 | 0.0597 | 4.71 |
| Rb a | 0.6439 | 0.9943 | 0.6662 | 0.0343 | 0.0384 | 0.1100 | 0.0609 | 4.81 |
| Rb a | 0.5092 | 0.9812 | 0.9968 | 0.0368 | 0.0412 | 0.0913 | 0.0565 | 4.46 |
| Rb a | 0.8269 | 0.9889 | 0.3617 | 0.0286 | 0.0494 | 0.1627 | 0.0802 | 6.33 |
| Rb a | 0.0710 | 0.5274 | 0.3360 | 0.0373 | 0.0421 | 0.0633 | 0.0476 | 3.75 |
| Rb a | 0.7467 | 0.4991 | 0.9836 | 0.0365 | 0.0693 | 0.1254 | 0.0771 | 6.08 |
| Rb a | 0.9212 | 0.5105 | 0.6632 | 0.0395 | 0.0780 | 0.0928 | 0.0701 | 5.53 |
| Sr a | 0.5434 | 0.2555 | 0.1663 | 0.0157 | 0.0176 | 0.0182 | 0.0172 | 1.35 |
| Sr a | 0.3725 | 0.2565 | 0.5010 | 0.0133 | 0.0166 | 0.0191 | 0.0164 | 1.29 |
| Sr a | 0.0471 | 0.2495 | 0.1649 | 0.0158 | 0.0166 | 0.0213 | 0.0179 | 1.41 |
| Sr a | 0.7105 | 0.2500 | 0.8307 | 0.0144 | 0.0180 | 0.0205 | 0.0176 | 1.39 |
| Cd a | 0.1208 | 0.7591 | 0.5011 | 0.0133 | 0.0172 | 0.0196 | 0.0167 | 1.32 |
| Cd a | 0.2130 | 0.2497 | 0.8334 | 0.0153 | 0.0168 | 0.0175 | 0.0165 | 1.30 |
| Cd a | 0.2939 | 0.7503 | 0.1688 | 0.0144 | 0.0174 | 0.0190 | 0.0169 | 1.34 |
| Cd a | 0.6227 | 0.7520 | 0.5001 | 0.0134 | 0.0172 | 0.0195 | 0.0167 | 1.32 |

| T (K) | Mean U of Cl | Mean U of Ca | Mean U of Rb | Mean U of Sr | Mean U of Cd |
| --- | --- | --- | --- | --- | --- |
| 0 | 0.0055 | 0.0028 | 0.0046 | 0.0021 | 0.0019 |
| 100 | 0.0208 | 0.0060 | 0.0230 | 0.0061 | 0.0059 |
| 200 | 0.0401 | 0.0107 | 0.0452 | 0.0116 | 0.0112 |
| 300 | 0.0597 | 0.0156 | 0.0676 | 0.0173 | 0.0167 |
| 400 | 0.0793 | 0.0206 | 0.0901 | 0.0229 | 0.0222 |
| 600 | 0.1188 | 0.0307 | 0.1350 | 0.0343 | 0.0332 |
| 900 | 0.1780 | 0.0459 | 0.2025 | 0.0514 | 0.0498 |

#### The strongest X-ray line, worked through

For 0 4 0, d = 2.7357 Å, so 2θ = 32.71° and sin θ/λ = 0.1828 per Å. Each element's sum is over its atoms in the calculated cell of 60, and holds their phases and thermal factors.

| Element | f (electrons) | Sum, real part | Imaginary part |
| --- | --- | --- | --- |
| Cl | 12.52 | 28.896 | 2.042 |
| Ca | 14.78 | 3.825 | 0.228 |
| Rb | 30.18 | 10.045 | 0.552 |
| Sr | 30.74 | 3.820 | 0.278 |
| Cd | 39.96 | 3.826 | 0.268 |

Adding f times each sum gives |F| = 994.0 electrons. The line's strength is |F|² times the number of equivalent reflections, 2, times the Lorentz and polarisation factor (1 + cos²2θ)/(sin²θ·cos θ) = 22.5. Neutrons have the same form without the factor 1 + cos²2θ.

#### Lines

From 2θ = 3.1° to 70°, 244 distinct reflections reach 1% of the strongest for X-rays or for neutrons. These are the 150 strongest. Reflections that overlap are listed apart.

| h k l | d (Å) | 2θ (°) | Equivalents | X-ray F (electrons) | X-ray strength (strongest = 100) | Neutron F (fm) | Neutron strength (strongest = 100) |
| --- | --- | --- | --- | --- | --- | --- | --- |
| 0 0 1 | 15.8812 | 5.56 | 2 | 34.4 | 4.5 | 4.3 | 0.4 |
| 1 1 1 | 9.1918 | 9.61 | 2 | 69.9 | 6.2 | 6.2 | 0.2 |
| 1 0 0 | 9.0706 | 9.74 | 2 | 62.3 | 4.8 | 4.7 | 0.1 |
| 0 1 −1 | 9.0524 | 9.76 | 2 | 87.0 | 9.3 | 5.6 | 0.2 |
| 0 1 1 | 8.9698 | 9.85 | 2 | 75.2 | 6.8 | 2.6 | 0.0 |
| 0 1 −2 | 6.4570 | 13.70 | 2 | 70.1 | 3.0 | 7.1 | 0.2 |
| 0 1 2 | 6.3970 | 13.83 | 2 | 85.1 | 4.4 | 8.7 | 0.2 |
| 0 2 0 | 5.4714 | 16.19 | 2 | 154.8 | 10.6 | 84.1 | 16.1 |
| 2 1 1 | 5.3036 | 16.70 | 2 | 126.3 | 6.6 | 60.2 | 7.8 |
| 0 0 3 | 5.2937 | 16.73 | 2 | 112.3 | 5.2 | 53.7 | 6.2 |
| 2 0 2 | 4.5540 | 19.48 | 2 | 96.4 | 2.8 | 6.2 | 0.1 |
| 2 0 0 | 4.5353 | 19.56 | 2 | 101.7 | 3.1 | 8.4 | 0.1 |
| 2 2 −1 | 4.1114 | 21.60 | 2 | 94.9 | 2.2 | 7.3 | 0.1 |
| 2 3 1 | 3.8389 | 23.15 | 2 | 508.8 | 54.6 | 6.8 | 0.1 |
| 0 2 −3 | 3.8233 | 23.25 | 2 | 515.8 | 55.6 | 10.9 | 0.1 |
| 0 2 3 | 3.7860 | 23.48 | 2 | 520.3 | 55.4 | 15.5 | 0.3 |
| 2 −1 1 | 3.7781 | 23.53 | 2 | 496.2 | 50.2 | 3.6 | 0.0 |
| 2 1 4 | 3.7536 | 23.68 | 2 | 598.8 | 72.1 | 73.7 | 5.9 |
| 2 1 −2 | 3.7399 | 23.77 | 2 | 597.8 | 71.3 | 73.2 | 5.8 |
| 0 1 4 | 3.7205 | 23.90 | 2 | 106.3 | 2.2 | 36.7 | 1.4 |
| 0 3 0 | 3.6476 | 24.38 | 2 | 121.5 | 2.8 | 42.4 | 1.8 |
| 3 2 3 | 3.3245 | 26.79 | 2 | 131.8 | 2.7 | 89.9 | 6.9 |
| 3 2 0 | 3.3205 | 26.83 | 2 | 91.8 | 1.3 | 81.7 | 5.7 |
| 1 0 5 | 3.3158 | 26.87 | 2 | 111.8 | 1.9 | 89.2 | 6.8 |
| 1 1 −4 | 3.3137 | 26.88 | 2 | 135.6 | 2.8 | 88.6 | 6.7 |
| 3 1 3 | 3.3125 | 26.89 | 2 | 144.6 | 3.2 | 101.4 | 8.7 |
| 1 1 5 | 3.3116 | 26.90 | 2 | 83.7 | 1.1 | 74.3 | 4.7 |
| 3 1 0 | 3.3024 | 26.98 | 2 | 107.5 | 1.8 | 87.6 | 6.5 |
| 1 0 −4 | 3.2996 | 27.00 | 2 | 143.5 | 3.1 | 104.7 | 9.3 |
| 2 3 −2 | 3.1141 | 28.64 | 2 | 299.8 | 12.1 | 245.5 | 45.5 |
| 2 3 4 | 3.1015 | 28.76 | 2 | 302.4 | 12.2 | 248.9 | 46.4 |
| 2 −1 4 | 3.0889 | 28.88 | 2 | 288.5 | 11.0 | 239.1 | 42.5 |
| 3 3 0 | 3.0657 | 29.11 | 2 | 120.5 | 1.9 | 95.3 | 6.6 |
| 3 3 3 | 3.0639 | 29.12 | 2 | 174.9 | 4.0 | 105.0 | 8.1 |
| −2 1 2 | 3.0617 | 29.14 | 2 | 288.0 | 10.8 | 239.6 | 41.9 |
| 1 2 −4 | 3.0573 | 29.19 | 2 | 171.5 | 3.8 | 97.6 | 6.9 |
| 1 −1 5 | 3.0511 | 29.25 | 2 | 128.4 | 2.1 | 97.7 | 6.9 |
| 1 2 5 | 3.0412 | 29.34 | 2 | 95.1 | 1.2 | 77.6 | 4.3 |
| 3 0 3 | 3.0360 | 29.40 | 2 | 168.5 | 3.6 | 101.6 | 7.4 |
| −1 1 4 | 3.0242 | 29.51 | 2 | 155.3 | 3.0 | 101.6 | 7.4 |
| 3 0 0 | 3.0235 | 29.52 | 2 | 102.8 | 1.3 | 75.6 | 4.1 |
| 0 4 0 | 2.7357 | 32.71 | 2 | 994.0 | 100.0 | 412.3 | 100.0 |
| 3 4 0 | 2.6840 | 33.36 | 2 | 90.9 | 0.8 | 66.0 | 2.5 |
| 3 4 3 | 2.6796 | 33.41 | 2 | 131.6 | 1.7 | 87.9 | 4.4 |
| 1 3 −4 | 2.6764 | 33.45 | 2 | 135.8 | 1.8 | 97.2 | 5.3 |
| 1 −2 5 | 2.6670 | 33.58 | 2 | 99.0 | 0.9 | 74.3 | 3.1 |
| 1 3 5 | 2.6560 | 33.72 | 2 | 114.0 | 1.2 | 84.9 | 4.0 |
| 4 2 2 | 2.6518 | 33.77 | 2 | 850.4 | 68.3 | 327.4 | 59.4 |
| 3 −1 3 | 2.6486 | 33.82 | 2 | 149.7 | 2.1 | 100.1 | 5.5 |
| 0 0 6 | 2.6469 | 33.84 | 2 | 829.0 | 64.6 | 311.2 | 53.5 |
| −1 2 4 | 2.6396 | 33.93 | 2 | 160.7 | 2.4 | 99.6 | 5.5 |
| 3 −1 0 | 2.6372 | 33.97 | 2 | 97.6 | 0.9 | 81.2 | 3.6 |
| 2 4 −2 | 2.6354 | 33.99 | 2 | 160.6 | 2.4 | 70.9 | 2.8 |
| 2 4 4 | 2.6216 | 34.17 | 2 | 124.7 | 1.4 | 61.6 | 2.1 |
| 2 −2 4 | 2.6102 | 34.33 | 2 | 154.5 | 2.2 | 74.1 | 3.0 |
| −2 2 2 | 2.5878 | 34.63 | 2 | 115.3 | 1.2 | 64.5 | 2.2 |
| 2 5 1 | 2.4473 | 36.69 | 2 | 129.8 | 1.3 | 66.4 | 2.1 |
| 0 4 −3 | 2.4401 | 36.80 | 2 | 137.4 | 1.5 | 75.2 | 2.7 |
| 0 4 3 | 2.4207 | 37.11 | 2 | 139.9 | 1.5 | 76.9 | 2.8 |
| 4 2 5 | 2.3744 | 37.86 | 2 | 227.7 | 3.8 | 134.3 | 8.1 |
| 2 1 7 | 2.3718 | 37.90 | 2 | 240.4 | 4.2 | 145.8 | 9.5 |
| 4 2 −1 | 2.3675 | 37.98 | 2 | 250.3 | 4.6 | 151.9 | 10.3 |
| 2 1 −5 | 2.3649 | 38.02 | 2 | 216.5 | 3.4 | 125.9 | 7.1 |
| 3 5 3 | 2.3019 | 39.10 | 2 | 107.0 | 0.8 | 83.4 | 2.9 |
| 1 4 −4 | 2.3006 | 39.12 | 2 | 109.1 | 0.8 | 85.3 | 3.1 |
| 3 −2 3 | 2.2744 | 39.59 | 2 | 105.2 | 0.7 | 78.2 | 2.5 |
| −1 3 4 | 2.2679 | 39.71 | 2 | 114.8 | 0.9 | 83.0 | 2.8 |
| 2 5 −2 | 2.2274 | 40.46 | 2 | 513.6 | 16.7 | 96.1 | 3.7 |
| 2 5 4 | 2.2154 | 40.69 | 2 | 496.8 | 15.5 | 85.0 | 2.8 |
| 2 −3 4 | 2.2063 | 40.87 | 2 | 521.5 | 16.9 | 106.1 | 4.4 |
| −2 3 2 | 2.1891 | 41.20 | 2 | 503.9 | 15.5 | 94.7 | 3.5 |
| 4 4 −1 | 2.1877 | 41.23 | 2 | 516.1 | 16.2 | 113.9 | 5.0 |
| 4 4 5 | 2.1861 | 41.26 | 2 | 498.8 | 15.1 | 100.0 | 3.9 |
| 2 3 −5 | 2.1835 | 41.32 | 2 | 515.8 | 16.1 | 113.7 | 5.0 |
| 2 −1 7 | 2.1774 | 41.44 | 2 | 526.8 | 16.7 | 124.1 | 5.9 |
| 2 3 7 | 2.1748 | 41.49 | 2 | 530.8 | 16.9 | 129.1 | 6.4 |
| 4 0 5 | 2.1703 | 41.58 | 2 | 498.5 | 14.8 | 101.3 | 3.9 |
| −2 1 5 | 2.1583 | 41.82 | 2 | 499.4 | 14.7 | 104.4 | 4.1 |
| 4 0 −1 | 2.1582 | 41.82 | 2 | 520.9 | 16.0 | 123.4 | 5.7 |
| 4 6 2 | 1.9195 | 47.32 | 2 | 666.6 | 19.8 | 288.0 | 25.2 |
| 0 4 −6 | 1.9116 | 47.53 | 2 | 632.6 | 17.7 | 256.6 | 19.8 |
| 0 4 6 | 1.8930 | 48.02 | 2 | 628.4 | 17.0 | 259.2 | 19.9 |
| 4 −2 2 | 1.8890 | 48.13 | 2 | 643.5 | 17.8 | 274.4 | 22.2 |
| 4 2 8 | 1.8768 | 48.46 | 2 | 521.4 | 11.5 | 175.4 | 9.0 |
| 4 2 −4 | 1.8700 | 48.65 | 2 | 517.2 | 11.2 | 174.1 | 8.8 |
| 5 3 7 | 1.8162 | 50.19 | 2 | 110.7 | 0.5 | 108.1 | 3.2 |
| 5 2 7 | 1.8136 | 50.27 | 2 | 137.4 | 0.7 | 125.9 | 4.3 |
| 3 1 9 | 1.8133 | 50.28 | 2 | 127.8 | 0.6 | 107.8 | 3.2 |
| 3 2 9 | 1.8133 | 50.28 | 2 | 163.4 | 1.0 | 119.3 | 3.9 |
| 5 3 −2 | 1.8119 | 50.32 | 2 | 139.8 | 0.8 | 100.1 | 2.7 |
| 3 2 −6 | 1.8100 | 50.37 | 2 | 97.2 | 0.4 | 102.3 | 2.9 |
| 4 6 −1 | 1.8070 | 50.47 | 2 | 215.2 | 1.8 | 135.4 | 5.0 |
| 5 2 −2 | 1.8063 | 50.48 | 2 | 153.2 | 0.9 | 123.0 | 4.1 |
| 3 1 −6 | 1.8051 | 50.52 | 2 | 134.1 | 0.7 | 125.6 | 4.3 |
| 2 5 −5 | 1.8033 | 50.57 | 2 | 196.4 | 1.5 | 118.6 | 3.8 |
| 4 6 5 | 1.8020 | 50.61 | 2 | 203.6 | 1.6 | 124.6 | 4.2 |
| 2 −3 7 | 1.7935 | 50.87 | 2 | 204.7 | 1.6 | 126.2 | 4.3 |
| 2 5 7 | 1.7906 | 50.96 | 2 | 201.0 | 1.5 | 123.0 | 4.1 |
| 4 −2 5 | 1.7845 | 51.15 | 2 | 208.2 | 1.6 | 129.8 | 4.5 |
| −2 3 5 | 1.7752 | 51.43 | 2 | 176.5 | 1.1 | 99.2 | 2.6 |
| −4 2 1 | 1.7739 | 51.47 | 2 | 226.6 | 1.9 | 146.7 | 5.7 |
| 5 4 7 | 1.7705 | 51.58 | 2 | 88.0 | 0.3 | 110.1 | 3.2 |
| 5 4 −2 | 1.7694 | 51.62 | 2 | 130.6 | 0.6 | 116.3 | 3.5 |
| 3 3 −6 | 1.7670 | 51.69 | 2 | 78.2 | 0.2 | 109.8 | 3.2 |
| 3 0 9 | 1.7656 | 51.74 | 2 | 100.1 | 0.4 | 92.4 | 2.2 |
| 3 3 9 | 1.7654 | 51.74 | 2 | 121.5 | 0.5 | 108.6 | 3.1 |
| 0 0 9 | 1.7646 | 51.77 | 2 | 19.5 | 0.0 | 92.3 | 2.2 |
| 5 1 7 | 1.7633 | 51.80 | 2 | 74.6 | 0.2 | 97.7 | 2.5 |
| 5 1 −2 | 1.7539 | 52.10 | 2 | 95.7 | 0.3 | 92.8 | 2.2 |
| 3 0 −6 | 1.7533 | 52.12 | 2 | 81.5 | 0.2 | 94.0 | 2.3 |
| 2 7 1 | 1.7332 | 52.77 | 2 | 327.0 | 3.7 | 8.8 | 0.0 |
| 0 6 −3 | 1.7296 | 52.89 | 2 | 353.2 | 4.3 | 16.9 | 0.1 |
| 0 6 3 | 1.7191 | 53.24 | 2 | 360.7 | 4.4 | 28.0 | 0.2 |
| 2 −5 1 | 1.7163 | 53.34 | 2 | 316.2 | 3.4 | 17.2 | 0.1 |
| 3 −1 9 | 1.6803 | 54.57 | 2 | 104.2 | 0.3 | 97.8 | 2.3 |
| 6 3 6 | 1.6787 | 54.63 | 2 | 430.9 | 6.0 | 128.8 | 4.0 |
| 5 0 7 | 1.6763 | 54.71 | 2 | 78.8 | 0.2 | 95.5 | 2.2 |
| 2 1 10 | 1.6762 | 54.72 | 2 | 401.5 | 5.2 | 98.6 | 2.3 |
| 6 3 0 | 1.6750 | 54.76 | 2 | 412.2 | 5.4 | 111.9 | 3.0 |
| 2 1 −8 | 1.6725 | 54.85 | 2 | 415.3 | 5.5 | 113.7 | 3.1 |
| 5 0 −2 | 1.6658 | 55.09 | 2 | 107.8 | 0.4 | 103.0 | 2.5 |
| −3 1 6 | 1.6658 | 55.09 | 2 | 72.8 | 0.2 | 103.1 | 2.5 |
| 2 7 −2 | 1.6511 | 55.62 | 2 | 85.9 | 0.2 | 153.2 | 5.5 |
| 2 7 4 | 1.6432 | 55.91 | 2 | 86.5 | 0.2 | 155.4 | 5.6 |
| 2 −5 4 | 1.6376 | 56.12 | 2 | 76.2 | 0.2 | 145.6 | 4.9 |
| −2 5 2 | 1.6276 | 56.49 | 2 | 75.8 | 0.2 | 145.8 | 4.8 |
| 5 6 −2 | 1.5828 | 58.24 | 2 | 125.9 | 0.4 | 104.9 | 2.4 |
| 5 6 7 | 1.5796 | 58.37 | 2 | 97.8 | 0.3 | 103.9 | 2.3 |
| 3 −2 9 | 1.5728 | 58.65 | 2 | 134.8 | 0.5 | 98.6 | 2.1 |
| 4 6 −4 | 1.5570 | 59.30 | 2 | 432.8 | 5.0 | 157.1 | 5.2 |
| 4 6 8 | 1.5507 | 59.57 | 2 | 433.2 | 5.0 | 161.4 | 5.4 |
| 4 −2 8 | 1.5445 | 59.83 | 2 | 421.9 | 4.7 | 149.1 | 4.6 |
| −4 2 4 | 1.5308 | 60.42 | 2 | 415.1 | 4.4 | 149.4 | 4.6 |
| 4 8 −1 | 1.4580 | 63.78 | 2 | 340.5 | 2.6 | 77.8 | 1.1 |
| 2 7 −5 | 1.4554 | 63.91 | 2 | 333.8 | 2.5 | 69.5 | 0.9 |
| 4 8 5 | 1.4533 | 64.01 | 2 | 334.9 | 2.5 | 75.1 | 1.1 |
| 2 −5 7 | 1.4469 | 64.33 | 2 | 333.9 | 2.5 | 72.3 | 1.0 |
| 2 7 7 | 1.4446 | 64.45 | 2 | 335.6 | 2.5 | 77.0 | 1.1 |
| 6 7 0 | 1.4403 | 64.67 | 2 | 354.4 | 2.8 | 105.7 | 2.1 |
| 4 −4 5 | 1.4395 | 64.70 | 2 | 326.1 | 2.3 | 68.5 | 0.9 |
| 6 7 6 | 1.4385 | 64.75 | 2 | 358.1 | 2.8 | 111.3 | 2.3 |
| 2 5 −8 | 1.4362 | 64.87 | 2 | 365.5 | 2.9 | 116.5 | 2.5 |
| −2 5 5 | 1.4332 | 65.02 | 2 | 314.8 | 2.2 | 58.2 | 0.6 |
| 2 −3 10 | 1.4320 | 65.09 | 2 | 361.5 | 2.8 | 113.3 | 2.4 |
| −4 4 1 | 1.4319 | 65.09 | 2 | 340.9 | 2.5 | 87.7 | 1.4 |
| 2 5 10 | 1.4265 | 65.37 | 2 | 339.2 | 2.5 | 93.8 | 1.6 |
| 6 −1 6 | 1.4232 | 65.54 | 2 | 364.8 | 2.9 | 122.4 | 2.7 |
| −2 3 8 | 1.4179 | 65.81 | 2 | 355.7 | 2.7 | 114.4 | 2.4 |
| 6 −1 0 | 1.4170 | 65.86 | 2 | 342.6 | 2.5 | 102.2 | 1.9 |
| 0 8 0 | 1.3678 | 68.55 | 2 | 494.0 | 4.8 | 258.7 | 11.4 |

### Ordering F4-1

DFT's static cell, in P1, has a = 10.440, b = 12.139 and c = 16.512 Å, with α = 82.3°, β = 71.6° and γ = 64.6°. No thermal expansion could be calculated for it, so that cell is used, and a warm sample's lines would shift.

Its harmonic phonons in the learned potential aren't all real as interpolated, so no thermal factors are applied, and the lines at high angles are too strong.

#### The strongest X-ray line, worked through

For 0 4 0, d = 2.7408 Å, so 2θ = 32.65° and sin θ/λ = 0.1824 per Å. Each element's sum is over its atoms in the calculated cell of 60, and holds their phases.

| Element | f (electrons) | Sum, real part | Imaginary part |
| --- | --- | --- | --- |
| Cl | 12.53 | 35.621 | 2.571 |
| Ca | 14.79 | 3.943 | 0.348 |
| Rb | 30.19 | 11.951 | 0.872 |
| Sr | 30.75 | 3.967 | 0.241 |
| Cd | 39.98 | 3.971 | 0.254 |

Adding f times each sum gives |F| = 1149.2 electrons. The line's strength is |F|² times the number of equivalent reflections, 2, times the Lorentz and polarisation factor (1 + cos²2θ)/(sin²θ·cos θ) = 22.5. Neutrons have the same form without the factor 1 + cos²2θ.

#### Lines

From 2θ = 3.1° to 70°, 227 distinct reflections reach 1% of the strongest for X-rays or for neutrons. These are the 150 strongest. Reflections that overlap are listed apart.

| h k l | d (Å) | 2θ (°) | Equivalents | X-ray F (electrons) | X-ray strength (strongest = 100) | Neutron F (fm) | Neutron strength (strongest = 100) |
| --- | --- | --- | --- | --- | --- | --- | --- |
| 0 0 1 | 15.6679 | 5.64 | 2 | 42.7 | 5.1 | 1.4 | 0.0 |
| 0 1 0 | 10.9634 | 8.06 | 2 | 84.5 | 9.6 | 2.9 | 0.1 |
| 0 2 0 | 5.4817 | 16.16 | 2 | 165.9 | 9.1 | 96.5 | 14.9 |
| 0 0 3 | 5.2226 | 16.96 | 2 | 104.1 | 3.2 | 58.7 | 5.0 |
| 2 1 1 | 5.2202 | 16.97 | 2 | 105.3 | 3.3 | 58.8 | 5.0 |
| 0 2 −3 | 3.7831 | 23.50 | 2 | 531.0 | 43.0 | 1.3 | 0.0 |
| 2 −1 1 | 3.7820 | 23.50 | 2 | 529.8 | 42.7 | 1.7 | 0.0 |
| 0 2 3 | 3.7794 | 23.52 | 2 | 533.3 | 43.2 | 0.6 | 0.0 |
| 2 3 1 | 3.7786 | 23.53 | 2 | 531.5 | 42.9 | 0.5 | 0.0 |
| 2 1 −2 | 3.6929 | 24.08 | 2 | 697.8 | 70.5 | 113.8 | 9.5 |
| 2 1 4 | 3.6913 | 24.09 | 2 | 698.5 | 70.5 | 113.9 | 9.5 |
| 1 1 −4 | 3.2668 | 27.28 | 2 | 146.4 | 2.4 | 116.2 | 7.8 |
| 1 0 5 | 3.2663 | 27.28 | 2 | 165.8 | 3.1 | 104.4 | 6.3 |
| 1 0 −4 | 3.2662 | 27.28 | 2 | 148.6 | 2.5 | 120.0 | 8.3 |
| 3 1 0 | 3.2655 | 27.29 | 2 | 162.8 | 2.9 | 102.7 | 6.1 |
| 1 1 5 | 3.2651 | 27.29 | 2 | 162.6 | 2.9 | 101.9 | 6.0 |
| 3 2 0 | 3.2650 | 27.29 | 2 | 159.5 | 2.8 | 102.5 | 6.1 |
| 3 1 3 | 3.2650 | 27.29 | 2 | 146.3 | 2.4 | 118.7 | 8.1 |
| 3 2 3 | 3.2639 | 27.30 | 2 | 142.0 | 2.2 | 115.4 | 7.7 |
| 2 −1 4 | 3.0637 | 29.12 | 2 | 383.2 | 14.2 | 283.2 | 40.9 |
| 2 3 −2 | 3.0628 | 29.13 | 2 | 383.6 | 14.2 | 284.0 | 41.1 |
| −2 1 2 | 3.0626 | 29.13 | 2 | 384.2 | 14.3 | 284.1 | 41.1 |
| 2 3 4 | 3.0599 | 29.16 | 2 | 387.4 | 14.5 | 286.2 | 41.7 |
| 1 2 −4 | 3.0109 | 29.65 | 2 | 141.9 | 1.9 | 115.9 | 6.6 |
| 1 −1 5 | 3.0109 | 29.65 | 2 | 160.6 | 2.4 | 106.0 | 5.5 |
| 3 0 3 | 3.0099 | 29.66 | 2 | 149.0 | 2.1 | 120.1 | 7.1 |
| 3 0 0 | 3.0098 | 29.66 | 2 | 161.7 | 2.4 | 104.7 | 5.4 |
| −1 1 4 | 3.0095 | 29.66 | 2 | 144.7 | 1.9 | 119.7 | 7.1 |
| 3 3 0 | 3.0087 | 29.67 | 2 | 161.3 | 2.4 | 105.7 | 5.5 |
| 1 2 5 | 3.0082 | 29.67 | 2 | 155.2 | 2.2 | 102.0 | 5.1 |
| 3 3 3 | 3.0073 | 29.68 | 2 | 143.6 | 1.9 | 116.9 | 6.7 |
| 0 4 0 | 2.7408 | 32.65 | 2 | 1149.2 | 100.0 | 492.9 | 100.0 |
| 1 −2 5 | 2.6396 | 33.93 | 2 | 146.6 | 1.5 | 99.4 | 3.8 |
| 1 3 −4 | 2.6394 | 33.94 | 2 | 134.9 | 1.3 | 122.4 | 5.7 |
| 3 −1 3 | 2.6389 | 33.94 | 2 | 135.7 | 1.3 | 121.7 | 5.7 |
| 3 −1 0 | 2.6386 | 33.95 | 2 | 147.2 | 1.5 | 100.9 | 3.9 |
| −1 2 4 | 2.6377 | 33.96 | 2 | 136.0 | 1.3 | 120.7 | 5.6 |
| 3 4 0 | 2.6372 | 33.97 | 2 | 152.2 | 1.6 | 101.0 | 3.9 |
| 1 3 5 | 2.6366 | 33.97 | 2 | 146.6 | 1.5 | 100.8 | 3.9 |
| 3 4 3 | 2.6360 | 33.98 | 2 | 139.7 | 1.4 | 122.2 | 5.7 |
| 0 0 6 | 2.6113 | 34.31 | 2 | 966.2 | 63.4 | 364.6 | 49.9 |
| 4 2 2 | 2.6101 | 34.33 | 2 | 960.6 | 62.6 | 362.7 | 49.3 |
| 2 1 −5 | 2.3358 | 38.51 | 2 | 209.2 | 2.3 | 168.5 | 8.6 |
| 4 2 −1 | 2.3352 | 38.52 | 2 | 248.9 | 3.3 | 199.2 | 12.1 |
| 2 1 7 | 2.3350 | 38.52 | 2 | 243.6 | 3.1 | 197.7 | 11.9 |
| 4 2 5 | 2.3343 | 38.54 | 2 | 212.7 | 2.4 | 170.1 | 8.8 |
| 1 4 −4 | 2.2737 | 39.61 | 2 | 139.5 | 1.0 | 131.6 | 5.0 |
| 3 −2 3 | 2.2736 | 39.61 | 2 | 133.7 | 0.9 | 128.8 | 4.8 |
| −1 3 4 | 2.2722 | 39.63 | 2 | 138.0 | 0.9 | 127.9 | 4.7 |
| 3 5 3 | 2.2710 | 39.66 | 2 | 137.3 | 0.9 | 128.8 | 4.8 |
| 2 −3 4 | 2.2019 | 40.95 | 2 | 610.9 | 17.2 | 114.8 | 3.6 |
| 2 5 −2 | 2.2010 | 40.97 | 2 | 603.4 | 16.7 | 109.3 | 3.2 |
| −2 3 2 | 2.2008 | 40.98 | 2 | 609.8 | 17.1 | 113.7 | 3.5 |
| 2 5 4 | 2.1992 | 41.01 | 2 | 603.6 | 16.7 | 108.4 | 3.2 |
| 2 3 −5 | 2.1493 | 42.00 | 2 | 600.5 | 15.7 | 110.7 | 3.2 |
| 2 −1 7 | 2.1492 | 42.00 | 2 | 632.7 | 17.4 | 137.6 | 4.9 |
| 4 0 5 | 2.1487 | 42.02 | 2 | 596.6 | 15.5 | 108.0 | 3.0 |
| 4 0 −1 | 2.1486 | 42.02 | 2 | 630.8 | 17.3 | 138.1 | 5.0 |
| −2 1 5 | 2.1485 | 42.02 | 2 | 596.5 | 15.5 | 106.5 | 2.9 |
| 4 4 −1 | 2.1481 | 42.03 | 2 | 629.1 | 17.2 | 137.4 | 4.9 |
| 2 3 7 | 2.1472 | 42.05 | 2 | 633.4 | 17.4 | 137.8 | 4.9 |
| 4 4 5 | 2.1468 | 42.06 | 2 | 597.5 | 15.5 | 108.9 | 3.1 |
| 0 4 −6 | 1.8916 | 48.06 | 2 | 839.4 | 22.6 | 359.7 | 26.7 |
| 4 −2 2 | 1.8910 | 48.08 | 2 | 835.2 | 22.4 | 357.4 | 26.3 |
| 0 4 6 | 1.8897 | 48.11 | 2 | 844.7 | 22.8 | 363.4 | 27.2 |
| 4 6 2 | 1.8893 | 48.12 | 2 | 839.1 | 22.5 | 362.0 | 26.9 |
| 4 2 −4 | 1.8465 | 49.31 | 2 | 698.4 | 14.8 | 237.8 | 11.2 |
| 4 2 8 | 1.8456 | 49.34 | 2 | 702.8 | 14.9 | 240.2 | 11.4 |
| 3 2 −6 | 1.7856 | 51.11 | 2 | 166.1 | 0.8 | 147.1 | 4.0 |
| 3 1 −6 | 1.7855 | 51.12 | 2 | 167.6 | 0.8 | 143.8 | 3.8 |
| 5 2 −2 | 1.7852 | 51.13 | 2 | 139.8 | 0.5 | 142.0 | 3.7 |
| 5 3 −2 | 1.7851 | 51.13 | 2 | 144.6 | 0.6 | 139.4 | 3.6 |
| 3 1 9 | 1.7850 | 51.13 | 2 | 133.1 | 0.5 | 136.4 | 3.5 |
| 3 2 9 | 1.7846 | 51.14 | 2 | 136.3 | 0.5 | 139.9 | 3.6 |
| 5 2 7 | 1.7846 | 51.14 | 2 | 170.8 | 0.8 | 146.9 | 4.0 |
| 5 3 7 | 1.7843 | 51.15 | 2 | 180.5 | 0.9 | 148.2 | 4.1 |
| 2 −3 7 | 1.7786 | 51.33 | 2 | 204.2 | 1.2 | 195.1 | 7.0 |
| 2 5 −5 | 1.7782 | 51.34 | 2 | 177.1 | 0.9 | 168.1 | 5.2 |
| 4 −2 5 | 1.7782 | 51.34 | 2 | 178.3 | 0.9 | 168.3 | 5.2 |
| −4 2 1 | 1.7778 | 51.35 | 2 | 211.3 | 1.2 | 199.9 | 7.4 |
| −2 3 5 | 1.7774 | 51.37 | 2 | 170.9 | 0.8 | 163.6 | 4.9 |
| 4 6 −1 | 1.7772 | 51.37 | 2 | 205.0 | 1.2 | 193.0 | 6.9 |
| 2 5 7 | 1.7763 | 51.40 | 2 | 202.5 | 1.1 | 194.8 | 7.0 |
| 4 6 5 | 1.7761 | 51.41 | 2 | 175.8 | 0.9 | 166.5 | 5.1 |
| 4 4 −4 | 1.7499 | 52.23 | 2 | 152.3 | 0.6 | 154.0 | 4.3 |
| 4 0 8 | 1.7499 | 52.23 | 2 | 157.9 | 0.7 | 157.6 | 4.5 |
| 4 0 −4 | 1.7498 | 52.24 | 2 | 155.8 | 0.6 | 156.7 | 4.4 |
| 4 4 8 | 1.7485 | 52.28 | 2 | 155.1 | 0.6 | 154.3 | 4.3 |
| 3 3 −6 | 1.7401 | 52.55 | 2 | 170.8 | 0.8 | 152.4 | 4.1 |
| 3 0 9 | 1.7399 | 52.56 | 2 | 133.9 | 0.5 | 137.2 | 3.3 |
| 3 0 −6 | 1.7398 | 52.56 | 2 | 167.9 | 0.7 | 145.3 | 3.8 |
| 5 1 −2 | 1.7397 | 52.56 | 2 | 124.4 | 0.4 | 136.1 | 3.3 |
| 5 4 −2 | 1.7395 | 52.57 | 2 | 129.4 | 0.4 | 136.7 | 3.3 |
| 5 1 7 | 1.7395 | 52.57 | 2 | 154.3 | 0.6 | 143.8 | 3.7 |
| 3 3 9 | 1.7388 | 52.59 | 2 | 136.6 | 0.5 | 141.7 | 3.6 |
| 5 4 7 | 1.7385 | 52.60 | 2 | 164.8 | 0.7 | 146.7 | 3.8 |
| 0 6 −3 | 1.7253 | 53.04 | 2 | 436.1 | 4.9 | 1.0 | 0.0 |
| 2 −5 1 | 1.7251 | 53.04 | 2 | 435.7 | 4.9 | 0.4 | 0.0 |
| 0 6 3 | 1.7242 | 53.07 | 2 | 441.0 | 5.0 | 4.5 | 0.0 |
| 2 7 1 | 1.7242 | 53.07 | 2 | 439.1 | 4.9 | 4.1 | 0.0 |
| 0 2 −9 | 1.6597 | 55.31 | 2 | 266.1 | 1.6 | 164.0 | 4.4 |
| 6 1 3 | 1.6589 | 55.33 | 2 | 258.9 | 1.6 | 166.1 | 4.5 |
| 0 2 9 | 1.6587 | 55.34 | 2 | 267.5 | 1.7 | 163.7 | 4.4 |
| 3 4 −6 | 1.6587 | 55.34 | 2 | 162.1 | 0.6 | 140.7 | 3.2 |
| 3 −1 9 | 1.6586 | 55.35 | 2 | 133.4 | 0.4 | 142.1 | 3.3 |
| 5 0 7 | 1.6583 | 55.36 | 2 | 158.6 | 0.6 | 139.6 | 3.2 |
| 5 0 −2 | 1.6583 | 55.36 | 2 | 127.1 | 0.4 | 136.9 | 3.1 |
| −3 1 6 | 1.6582 | 55.36 | 2 | 163.9 | 0.6 | 145.9 | 3.5 |
| 6 5 3 | 1.6581 | 55.37 | 2 | 258.9 | 1.6 | 165.5 | 4.5 |
| 5 5 −2 | 1.6580 | 55.37 | 2 | 123.2 | 0.4 | 139.8 | 3.2 |
| 3 4 9 | 1.6571 | 55.40 | 2 | 132.2 | 0.4 | 140.3 | 3.2 |
| 5 5 7 | 1.6568 | 55.41 | 2 | 149.2 | 0.5 | 140.1 | 3.2 |
| 2 1 −8 | 1.6517 | 55.60 | 2 | 721.6 | 12.0 | 295.0 | 14.1 |
| 2 1 10 | 1.6512 | 55.61 | 2 | 702.9 | 11.4 | 275.0 | 12.3 |
| 6 3 0 | 1.6511 | 55.62 | 2 | 694.1 | 11.1 | 272.7 | 12.1 |
| 6 3 6 | 1.6506 | 55.64 | 2 | 716.4 | 11.8 | 293.9 | 14.0 |
| 2 −5 4 | 1.6384 | 56.09 | 2 | 274.5 | 1.7 | 276.1 | 12.2 |
| 2 7 −2 | 1.6378 | 56.11 | 2 | 277.5 | 1.7 | 279.7 | 12.5 |
| −2 5 2 | 1.6377 | 56.12 | 2 | 278.7 | 1.8 | 279.9 | 12.5 |
| 2 7 4 | 1.6367 | 56.15 | 2 | 283.9 | 1.8 | 284.8 | 13.0 |
| 3 −2 9 | 1.5555 | 59.37 | 2 | 130.8 | 0.3 | 148.0 | 3.2 |
| −5 1 2 | 1.5550 | 59.39 | 2 | 136.7 | 0.4 | 144.3 | 3.0 |
| 5 6 −2 | 1.5547 | 59.40 | 2 | 139.2 | 0.4 | 154.3 | 3.5 |
| 3 5 9 | 1.5538 | 59.44 | 2 | 128.9 | 0.3 | 145.3 | 3.1 |
| 5 6 7 | 1.5535 | 59.45 | 2 | 149.5 | 0.4 | 143.8 | 3.0 |
| 4 −2 8 | 1.5318 | 60.38 | 2 | 635.7 | 7.7 | 234.9 | 7.9 |
| 4 6 −4 | 1.5314 | 60.40 | 2 | 631.7 | 7.6 | 233.3 | 7.8 |
| −4 2 4 | 1.5313 | 60.40 | 2 | 637.3 | 7.8 | 237.0 | 8.0 |
| 4 6 8 | 1.5300 | 60.46 | 2 | 641.3 | 7.8 | 240.3 | 8.2 |
| 5 −2 7 | 1.4436 | 64.50 | 2 | 163.6 | 0.4 | 151.7 | 3.0 |
| 3 6 −6 | 1.4436 | 64.50 | 2 | 160.1 | 0.4 | 153.3 | 3.0 |
| −3 3 6 | 1.4430 | 64.53 | 2 | 165.1 | 0.5 | 151.7 | 3.0 |
| 5 7 7 | 1.4418 | 64.59 | 2 | 178.1 | 0.5 | 158.4 | 3.2 |
| 2 −5 7 | 1.4399 | 64.68 | 2 | 528.2 | 4.6 | 139.8 | 2.5 |
| 4 −4 5 | 1.4397 | 64.69 | 2 | 499.2 | 4.1 | 109.7 | 1.6 |
| 2 7 −5 | 1.4395 | 64.70 | 2 | 506.1 | 4.2 | 117.4 | 1.8 |
| −4 4 1 | 1.4393 | 64.71 | 2 | 528.5 | 4.6 | 141.2 | 2.6 |
| −2 5 5 | 1.4389 | 64.74 | 2 | 497.2 | 4.1 | 104.9 | 1.4 |
| 4 8 −1 | 1.4388 | 64.74 | 2 | 524.2 | 4.5 | 138.9 | 2.5 |
| 2 7 7 | 1.4381 | 64.77 | 2 | 530.0 | 4.6 | 140.3 | 2.5 |
| 4 8 5 | 1.4380 | 64.78 | 2 | 501.7 | 4.1 | 112.5 | 1.6 |
| 2 −3 10 | 1.4152 | 65.96 | 2 | 644.9 | 6.6 | 271.9 | 9.3 |
| 2 5 −8 | 1.4151 | 65.96 | 2 | 659.0 | 6.8 | 289.1 | 10.5 |
| 6 −1 6 | 1.4147 | 65.98 | 2 | 663.1 | 6.9 | 296.4 | 11.0 |
| 6 −1 0 | 1.4146 | 65.99 | 2 | 642.1 | 6.5 | 273.9 | 9.4 |
| −2 3 8 | 1.4143 | 66.00 | 2 | 666.9 | 7.0 | 295.3 | 10.9 |
| 6 7 0 | 1.4139 | 66.02 | 2 | 633.2 | 6.3 | 266.1 | 8.9 |
| 2 5 10 | 1.4136 | 66.04 | 2 | 646.9 | 6.6 | 272.5 | 9.3 |
| 6 7 6 | 1.4133 | 66.06 | 2 | 653.0 | 6.7 | 285.7 | 10.2 |
| 0 8 0 | 1.3704 | 68.40 | 2 | 821.9 | 9.9 | 483.0 | 27.9 |

### Limits

As a test, six supercells were drawn from the harmonic phonons' own distribution of displacements, with zero-point motion. This is the rms force that the harmonic constants miss in them, as a share of the whole, at the first of 100, 300 and 600 K where it passes 40%. The test's supercell is smaller than the phonons', and has harmonic constants of its own. A large share need not shift an element's mean frequency much.

| T (K) | All atoms of ordering F4-1518 | Cl | Ca | Rb | Sr | Cd |
| --- | --- | --- | --- | --- | --- | --- |
| 100 | 38% | 36% | 21% | 68% | 22% | 24% |
| 300 | 55% | 54% | 29% | 74% | 34% | 45% |

| T (K) | All atoms of ordering F4-916 | Cl | Ca | Rb | Sr | Cd |
| --- | --- | --- | --- | --- | --- | --- |
| 100 | 30% | 29% | 20% | 56% | 19% | 27% |
| 300 | 85% | 85% | 30% | 96% | 34% | 38% |

Texture, absorption, anomalous scattering and diffuse scattering are left out. No thermal factors or expansion could be calculated for ordering F4-294, since too many of its interpolated phonons in the learned potential are imaginary. No thermal factors or expansion could be calculated for ordering F4-1, since too many of its interpolated phonons in the learned potential are imaginary. Each ordering is periodic, so lines that come only from its order would be weaker, broader or absent in a disordered sample. Neutrons are strongly absorbed by natural Cd, and that absorption is left out. With the force constants interpolated between the supercell's own wave vectors, ordering F4-1518 has imaginary modes down to 0.46i THz, which are left out of any sum that meets them. At q = (0, 1/2, 0) in the conventional cell's reciprocal axes, interpolation gives 0.46i THz, and a supercell that holds that wave vector gives 0.48i THz. So the structure may distort when cold, and values that hang on the lowest modes are unsure. For these phonons DFT's structure of ordering F4-916 was relaxed afresh in the learned potential, which changed it by −1.0% in volume and up to 0.45 Å in an atom's place. Only the thermal motion and expansion come from the result, which can differ from the search's structure too. With the force constants interpolated between the supercell's own wave vectors, ordering F4-916 has imaginary modes down to 0.51i THz, which are left out of any sum that meets them. At q = (0, 1/2, 0) in the conventional cell's reciprocal axes, interpolation gives 0.51i THz, and a supercell that holds that wave vector gives 0.52i THz. So the structure may distort when cold, and values that hang on the lowest modes are unsure. In ordering F4-1518 55% of the rms force at 300 K isn't harmonic, so its values at that temperature and above are rough. For Rb in ordering F4-1518 68% of the rms force isn't harmonic at 100 K, so that element's motion is rough from there. In ordering F4-916 85% of the rms force at 300 K isn't harmonic, so its values at that temperature and above are rough. For Rb in ordering F4-916 56% of the rms force isn't harmonic at 100 K, so that element's motion is rough from there. No separate long-range electric term is added to the phonons, so the splitting of longitudinal from transverse optical modes is missing at Γ and rough near it.

## Local structure and the atoms' vibrations of polymorph F4

The phonons here are calculated in the learned interatomic potential that was used for the structure search.

Total scattering and X-ray absorption fine structure see distances between atoms, blurred by vibration. Neighbours tend to move together, so the blur is less than their separate motions would give. For two atoms joined by the unit vector d, the mean square relative displacement is σ² = d·U₁·d + d·U₂·d − 2⟨(d·u₁)(d·u₂)⟩, where U is an atom's own mean square displacement and the last term is summed over all the phonons with their phases.

Polymorph F4 is an ensemble of orderings. This covers ordering F4-1518 (P1, 60 atoms) and ordering F4-916 (P1, 60 atoms), which stand for 21% and 17% of its weight at 300 K, each for itself and for any uncalculated orderings that are assigned to it.

### Ordering F4-1518

The phonons are the learned potential's, from a supercell of 1260 atoms and a mesh of 8×6×4 wave vectors. Distances are those of its static structure, with no thermal expansion.

#### Near contacts

Each row is a set of contacts that symmetry makes equal, in the first shell of its two elements. Two elements are listed if their shortest distance is within 1.25 times the larger of their nearest-neighbour distances. A shell ends at the widest gap in their distances that begins within 1.35 times the shortest. σ² is in Å². The last column is the share of the two atoms' separate motion at 300 K that their moving together removes.

| Pair | Length (Å) | In the primitive cell | σ² at 20 K | σ² at 100 K | σ² at 200 K | σ² at 300 K | σ² at 450 K | σ² at 600 K | Correlation |
| --- | --- | --- | --- | --- | --- | --- | --- | --- | --- |
| Ca–Cl | 2.666 | 1 | 0.0035 | 0.0039 | 0.0053 | 0.0072 | 0.0102 | 0.0133 | 79% |
| Ca–Cl | 2.667 | 1 | 0.0035 | 0.0039 | 0.0054 | 0.0072 | 0.0103 | 0.0134 | 80% |
| Ca–Cl | 2.673 | 1 | 0.0036 | 0.0040 | 0.0055 | 0.0074 | 0.0106 | 0.0138 | 78% |
| Ca–Cl | 2.679 | 1 | 0.0036 | 0.0040 | 0.0055 | 0.0074 | 0.0106 | 0.0138 | 78% |
| Ca–Cl | 2.685 | 1 | 0.0036 | 0.0041 | 0.0056 | 0.0076 | 0.0108 | 0.0142 | 78% |
| Ca–Cl | 2.688 | 1 | 0.0036 | 0.0041 | 0.0057 | 0.0077 | 0.0110 | 0.0144 | 74% |
| Ca–Cl | 2.694 | 1 | 0.0038 | 0.0044 | 0.0061 | 0.0084 | 0.0120 | 0.0157 | 77% |
| Ca–Cl | 2.695 | 1 | 0.0037 | 0.0042 | 0.0059 | 0.0081 | 0.0115 | 0.0151 | 68% |
| Ca–Cl | 2.695 | 1 | 0.0037 | 0.0042 | 0.0058 | 0.0079 | 0.0113 | 0.0148 | 75% |
| Ca–Cl | 2.697 | 1 | 0.0037 | 0.0042 | 0.0059 | 0.0080 | 0.0115 | 0.0150 | 78% |
| Ca–Cl | 2.700 | 1 | 0.0037 | 0.0043 | 0.0060 | 0.0082 | 0.0117 | 0.0153 | 68% |
| Ca–Cl | 2.702 | 1 | 0.0038 | 0.0044 | 0.0062 | 0.0084 | 0.0121 | 0.0158 | 74% |
| Ca–Cl | 2.702 | 1 | 0.0038 | 0.0043 | 0.0060 | 0.0081 | 0.0116 | 0.0152 | 75% |
| Ca–Cl | 2.703 | 1 | 0.0038 | 0.0043 | 0.0060 | 0.0082 | 0.0117 | 0.0153 | 74% |
| Ca–Cl | 2.706 | 1 | 0.0038 | 0.0043 | 0.0061 | 0.0083 | 0.0119 | 0.0156 | 73% |
| Ca–Cl | 2.707 | 1 | 0.0038 | 0.0044 | 0.0062 | 0.0085 | 0.0121 | 0.0159 | 73% |
| Ca–Cl | 2.708 | 1 | 0.0038 | 0.0043 | 0.0061 | 0.0082 | 0.0118 | 0.0155 | 73% |
| Ca–Cl | 2.709 | 1 | 0.0039 | 0.0045 | 0.0065 | 0.0089 | 0.0128 | 0.0168 | 75% |
| Ca–Cl | 2.720 | 1 | 0.0039 | 0.0046 | 0.0067 | 0.0092 | 0.0132 | 0.0173 | 72% |
| Ca–Cl | 2.723 | 1 | 0.0039 | 0.0046 | 0.0066 | 0.0090 | 0.0129 | 0.0170 | 71% |
| Ca–Cl | 2.728 | 1 | 0.0039 | 0.0046 | 0.0066 | 0.0090 | 0.0130 | 0.0170 | 65% |
| Ca–Cl | 2.737 | 1 | 0.0040 | 0.0047 | 0.0067 | 0.0093 | 0.0133 | 0.0175 | 66% |
| Ca–Cl | 2.746 | 1 | 0.0041 | 0.0049 | 0.0071 | 0.0099 | 0.0142 | 0.0187 | 64% |
| Ca–Cl | 2.748 | 1 | 0.0041 | 0.0049 | 0.0071 | 0.0099 | 0.0142 | 0.0187 | 64% |
| Rb–Cl | 3.249 | 1 | 0.0060 | 0.0100 | 0.0177 | 0.0258 | 0.0383 | 0.0509 | 78% |
| Rb–Cl | 3.269 | 1 | 0.0064 | 0.0114 | 0.0206 | 0.0302 | 0.0448 | 0.0595 | 74% |
| Rb–Cl | 3.270 | 1 | 0.0063 | 0.0108 | 0.0193 | 0.0283 | 0.0421 | 0.0559 | 68% |
| Rb–Cl | 3.274 | 1 | 0.0066 | 0.0117 | 0.0211 | 0.0309 | 0.0460 | 0.0611 | 63% |
| Rb–Cl | 3.277 | 1 | 0.0062 | 0.0106 | 0.0189 | 0.0278 | 0.0412 | 0.0547 | 70% |
| Rb–Cl | 3.289 | 1 | 0.0069 | 0.0128 | 0.0234 | 0.0344 | 0.0512 | 0.0681 | 67% |
| Rb–Cl | 3.289 | 1 | 0.0065 | 0.0111 | 0.0198 | 0.0291 | 0.0432 | 0.0573 | 67% |
| Rb–Cl | 3.289 | 1 | 0.0067 | 0.0122 | 0.0221 | 0.0325 | 0.0483 | 0.0642 | 62% |
| Rb–Cl | 3.291 | 1 | 0.0074 | 0.0158 | 0.0293 | 0.0432 | 0.0644 | 0.0856 | 70% |
| Rb–Cl | 3.294 | 1 | 0.0066 | 0.0120 | 0.0218 | 0.0321 | 0.0476 | 0.0633 | 68% |
| Rb–Cl | 3.307 | 1 | 0.0068 | 0.0124 | 0.0226 | 0.0332 | 0.0494 | 0.0656 | 70% |
| Rb–Cl | 3.310 | 1 | 0.0068 | 0.0122 | 0.0221 | 0.0325 | 0.0483 | 0.0642 | 72% |
| Rb–Cl | 3.312 | 1 | 0.0071 | 0.0133 | 0.0243 | 0.0358 | 0.0533 | 0.0709 | 59% |
| Rb–Cl | 3.312 | 1 | 0.0067 | 0.0123 | 0.0222 | 0.0327 | 0.0486 | 0.0645 | 65% |
| Rb–Cl | 3.314 | 1 | 0.0069 | 0.0129 | 0.0234 | 0.0345 | 0.0513 | 0.0682 | 65% |
| Rb–Cl | 3.314 | 1 | 0.0070 | 0.0133 | 0.0243 | 0.0358 | 0.0532 | 0.0708 | 80% |
| Rb–Cl | 3.317 | 1 | 0.0076 | 0.0154 | 0.0286 | 0.0422 | 0.0629 | 0.0837 | 62% |
| Rb–Cl | 3.325 | 1 | 0.0077 | 0.0155 | 0.0287 | 0.0424 | 0.0632 | 0.0840 | 65% |
| Rb–Cl | 3.328 | 1 | 0.0071 | 0.0131 | 0.0240 | 0.0353 | 0.0525 | 0.0698 | 55% |
| Rb–Cl | 3.329 | 1 | 0.0078 | 0.0167 | 0.0312 | 0.0461 | 0.0687 | 0.0914 | 46% |
| Rb–Cl | 3.331 | 1 | 0.0073 | 0.0144 | 0.0264 | 0.0390 | 0.0580 | 0.0771 | 70% |
| Rb–Cl | 3.342 | 1 | 0.0081 | 0.0174 | 0.0326 | 0.0482 | 0.0718 | 0.0956 | 49% |
| Rb–Cl | 3.345 | 1 | 0.0086 | 0.0200 | 0.0376 | 0.0558 | 0.0833 | 0.1108 | 49% |
| Rb–Cl | 3.345 | 1 | 0.0079 | 0.0163 | 0.0302 | 0.0447 | 0.0666 | 0.0885 | 66% |
| Rb–Cl | 3.352 | 1 | 0.0085 | 0.0193 | 0.0363 | 0.0537 | 0.0802 | 0.1067 | 39% |
| Rb–Cl | 3.353 | 1 | 0.0082 | 0.0178 | 0.0333 | 0.0493 | 0.0736 | 0.0979 | 62% |
| Rb–Cl | 3.354 | 1 | 0.0079 | 0.0164 | 0.0306 | 0.0452 | 0.0673 | 0.0896 | 58% |
| Rb–Cl | 3.357 | 1 | 0.0097 | 0.0252 | 0.0482 | 0.0716 | 0.1069 | 0.1423 | 40% |
| Rb–Cl | 3.360 | 1 | 0.0079 | 0.0161 | 0.0298 | 0.0441 | 0.0657 | 0.0873 | 62% |
| Rb–Cl | 3.363 | 1 | 0.0081 | 0.0170 | 0.0316 | 0.0468 | 0.0697 | 0.0927 | 53% |
| Rb–Cl | 3.366 | 1 | 0.0085 | 0.0191 | 0.0359 | 0.0531 | 0.0792 | 0.1054 | 52% |
| Rb–Cl | 3.370 | 1 | 0.0092 | 0.0221 | 0.0418 | 0.0620 | 0.0926 | 0.1233 | 64% |
| Rb–Cl | 3.374 | 1 | 0.0100 | 0.0263 | 0.0504 | 0.0749 | 0.1119 | 0.1490 | 33% |
| Rb–Cl | 3.377 | 1 | 0.0084 | 0.0180 | 0.0336 | 0.0497 | 0.0741 | 0.0986 | 53% |
| Rb–Cl | 3.377 | 1 | 0.0075 | 0.0144 | 0.0264 | 0.0390 | 0.0580 | 0.0771 | 52% |
| Rb–Cl | 3.381 | 1 | 0.0080 | 0.0168 | 0.0313 | 0.0464 | 0.0691 | 0.0919 | 46% |
| Rb–Cl | 3.382 | 1 | 0.0093 | 0.0213 | 0.0403 | 0.0599 | 0.0893 | 0.1189 | 57% |
| Rb–Cl | 3.389 | 1 | 0.0095 | 0.0236 | 0.0449 | 0.0667 | 0.0996 | 0.1326 | 43% |
| Rb–Cl | 3.392 | 1 | 0.0092 | 0.0210 | 0.0397 | 0.0589 | 0.0879 | 0.1170 | 53% |
| Rb–Cl | 3.394 | 1 | 0.0085 | 0.0184 | 0.0345 | 0.0511 | 0.0763 | 0.1015 | 51% |
| Rb–Cl | 3.395 | 1 | 0.0094 | 0.0232 | 0.0442 | 0.0656 | 0.0979 | 0.1304 | 54% |
| Rb–Cl | 3.395 | 1 | 0.0100 | 0.0244 | 0.0466 | 0.0692 | 0.1033 | 0.1375 | 52% |
| Rb–Cl | 3.396 | 1 | 0.0091 | 0.0216 | 0.0409 | 0.0607 | 0.0906 | 0.1206 | 46% |
| Rb–Cl | 3.403 | 1 | 0.0088 | 0.0198 | 0.0374 | 0.0554 | 0.0826 | 0.1099 | 54% |
| Rb–Cl | 3.403 | 1 | 0.0088 | 0.0197 | 0.0372 | 0.0551 | 0.0822 | 0.1093 | 53% |
| Rb–Cl | 3.405 | 1 | 0.0087 | 0.0195 | 0.0366 | 0.0543 | 0.0810 | 0.1078 | 39% |
| Rb–Cl | 3.415 | 1 | 0.0105 | 0.0268 | 0.0513 | 0.0762 | 0.1139 | 0.1517 | 60% |
| Rb–Cl | 3.416 | 1 | 0.0112 | 0.0305 | 0.0587 | 0.0873 | 0.1306 | 0.1739 | 43% |
| Rb–Cl | 3.416 | 1 | 0.0099 | 0.0242 | 0.0461 | 0.0685 | 0.1023 | 0.1363 | 54% |
| Rb–Cl | 3.418 | 1 | 0.0123 | 0.0343 | 0.0662 | 0.0987 | 0.1475 | 0.1965 | 56% |
| Rb–Cl | 3.436 | 1 | 0.0109 | 0.0286 | 0.0549 | 0.0816 | 0.1220 | 0.1624 | 60% |
| Rb–Cl | 3.440 | 1 | 0.0107 | 0.0274 | 0.0525 | 0.0780 | 0.1166 | 0.1553 | 52% |
| Rb–Cl | 3.445 | 1 | 0.0124 | 0.0358 | 0.0693 | 0.1033 | 0.1546 | 0.2059 | 31% |
| Rb–Cl | 3.465 | 1 | 0.0119 | 0.0331 | 0.0638 | 0.0951 | 0.1422 | 0.1894 | 49% |
| Rb–Cl | 3.467 | 1 | 0.0111 | 0.0289 | 0.0554 | 0.0824 | 0.1232 | 0.1641 | 33% |
| Rb–Cl | 3.470 | 1 | 0.0140 | 0.0422 | 0.0820 | 0.1223 | 0.1830 | 0.2438 | 65% |
| Rb–Cl | 3.472 | 1 | 0.0109 | 0.0283 | 0.0543 | 0.0808 | 0.1207 | 0.1608 | 37% |
| Rb–Cl | 3.482 | 1 | 0.0116 | 0.0312 | 0.0600 | 0.0893 | 0.1336 | 0.1779 | 40% |
| Rb–Cl | 3.485 | 1 | 0.0130 | 0.0376 | 0.0729 | 0.1087 | 0.1626 | 0.2166 | 34% |
| Rb–Cl | 3.491 | 1 | 0.0123 | 0.0349 | 0.0674 | 0.1004 | 0.1502 | 0.2001 | 37% |
| Rb–Cl | 3.505 | 1 | 0.0161 | 0.0526 | 0.1028 | 0.1535 | 0.2298 | 0.3062 | 39% |
| Rb–Cl | 3.506 | 1 | 0.0145 | 0.0465 | 0.0906 | 0.1353 | 0.2024 | 0.2697 | 8% |
| Rb–Cl | 3.512 | 1 | 0.0129 | 0.0372 | 0.0722 | 0.1076 | 0.1609 | 0.2143 | 24% |
| Rb–Cl | 3.538 | 1 | 0.0153 | 0.0490 | 0.0957 | 0.1429 | 0.2139 | 0.2849 | 14% |
| Rb–Cl | 3.547 | 1 | 0.0202 | 0.0725 | 0.1426 | 0.2133 | 0.3195 | 0.4258 | 7% |
| Rb–Cl | 3.549 | 1 | 0.0213 | 0.0780 | 0.1537 | 0.2299 | 0.3444 | 0.4590 | 12% |
| Rb–Cl | 3.549 | 1 | 0.0107 | 0.0287 | 0.0550 | 0.0818 | 0.1223 | 0.1628 | 10% |
| Rb–Cl | 3.576 | 1 | 0.0180 | 0.0612 | 0.1200 | 0.1794 | 0.2687 | 0.3580 | 7% |
| Rb–Cl | 3.576 | 1 | 0.0165 | 0.0538 | 0.1052 | 0.1572 | 0.2353 | 0.3136 | 2% |
| Rb–Cl | 3.622 | 1 | 0.0273 | 0.1070 | 0.2116 | 0.3168 | 0.4748 | 0.6328 | −12% |
| Rb–Cl | 3.625 | 1 | 0.0159 | 0.0507 | 0.0990 | 0.1478 | 0.2213 | 0.2949 | 2% |
| Rb–Cl | 3.626 | 1 | 0.0178 | 0.0607 | 0.1190 | 0.1778 | 0.2663 | 0.3548 | −1% |
| Rb–Cl | 3.629 | 1 | 0.0137 | 0.0430 | 0.0837 | 0.1249 | 0.1870 | 0.2491 | −4% |
| Rb–Cl | 3.631 | 1 | 0.0174 | 0.0574 | 0.1125 | 0.1680 | 0.2516 | 0.3352 | 6% |
| Rb–Cl | 3.673 | 1 | 0.0349 | 0.1451 | 0.2879 | 0.4312 | 0.6464 | 0.8616 | −39% |
| Rb–Cl | 3.695 | 1 | 0.0192 | 0.0672 | 0.1321 | 0.1975 | 0.2957 | 0.3941 | −11% |
| Rb–Cl | 3.709 | 1 | 0.0178 | 0.0615 | 0.1206 | 0.1803 | 0.2700 | 0.3597 | 0% |
| Rb–Cl | 3.718 | 1 | 0.0135 | 0.0400 | 0.0776 | 0.1158 | 0.1732 | 0.2308 | −4% |
| Rb–Cl | 3.731 | 1 | 0.0156 | 0.0484 | 0.0944 | 0.1409 | 0.2109 | 0.2810 | −4% |
| Rb–Cl | 3.732 | 1 | 0.0135 | 0.0411 | 0.0799 | 0.1192 | 0.1783 | 0.2376 | −13% |
| Rb–Cl | 3.766 | 1 | 0.0181 | 0.0625 | 0.1227 | 0.1834 | 0.2747 | 0.3660 | −27% |
| Rb–Cl | 3.767 | 1 | 0.0293 | 0.1170 | 0.2316 | 0.3467 | 0.5196 | 0.6926 | −37% |
| Rb–Cl | 3.771 | 1 | 0.0164 | 0.0535 | 0.1047 | 0.1563 | 0.2340 | 0.3118 | −17% |
| Rb–Cl | 3.782 | 1 | 0.0138 | 0.0425 | 0.0827 | 0.1234 | 0.1846 | 0.2460 | −10% |
| Rb–Cl | 3.789 | 1 | 0.0179 | 0.0622 | 0.1221 | 0.1825 | 0.2733 | 0.3642 | −9% |
| Rb–Cl | 3.789 | 1 | 0.0176 | 0.0595 | 0.1166 | 0.1743 | 0.2610 | 0.3477 | −16% |
| Rb–Cl | 3.807 | 1 | 0.0177 | 0.0598 | 0.1172 | 0.1752 | 0.2623 | 0.3495 | −12% |
| Rb–Cl | 3.811 | 1 | 0.0147 | 0.0475 | 0.0926 | 0.1382 | 0.2069 | 0.2757 | −18% |
| Rb–Cl | 3.814 | 1 | 0.0156 | 0.0495 | 0.0966 | 0.1442 | 0.2159 | 0.2877 | −16% |
| Rb–Cl | 3.822 | 1 | 0.0239 | 0.0908 | 0.1792 | 0.2682 | 0.4018 | 0.5355 | −25% |
| Rb–Cl | 3.842 | 1 | 0.0237 | 0.0885 | 0.1746 | 0.2612 | 0.3914 | 0.5216 | −33% |
| Rb–Cl | 3.858 | 1 | 0.0177 | 0.0602 | 0.1181 | 0.1765 | 0.2642 | 0.3521 | −13% |
| Rb–Cl | 3.894 | 1 | 0.0228 | 0.0846 | 0.1669 | 0.2497 | 0.3741 | 0.4986 | −34% |
| Rb–Cl | 3.898 | 1 | 0.0146 | 0.0460 | 0.0897 | 0.1339 | 0.2004 | 0.2669 | −19% |
| Rb–Cl | 3.900 | 1 | 0.0170 | 0.0577 | 0.1131 | 0.1689 | 0.2529 | 0.3371 | −25% |
| Sr–Cl | 2.772 | 1 | 0.0028 | 0.0033 | 0.0048 | 0.0065 | 0.0094 | 0.0123 | 84% |
| Sr–Cl | 2.785 | 1 | 0.0030 | 0.0034 | 0.0048 | 0.0066 | 0.0094 | 0.0124 | 82% |
| Sr–Cl | 2.788 | 1 | 0.0030 | 0.0035 | 0.0050 | 0.0068 | 0.0098 | 0.0128 | 83% |
| Sr–Cl | 2.791 | 1 | 0.0030 | 0.0034 | 0.0049 | 0.0068 | 0.0097 | 0.0127 | 82% |
| Sr–Cl | 2.793 | 1 | 0.0030 | 0.0035 | 0.0050 | 0.0069 | 0.0099 | 0.0130 | 80% |
| Sr–Cl | 2.794 | 1 | 0.0030 | 0.0034 | 0.0049 | 0.0068 | 0.0097 | 0.0128 | 81% |
| Sr–Cl | 2.795 | 1 | 0.0030 | 0.0036 | 0.0052 | 0.0073 | 0.0104 | 0.0137 | 83% |
| Sr–Cl | 2.804 | 1 | 0.0030 | 0.0036 | 0.0052 | 0.0072 | 0.0103 | 0.0136 | 82% |
| Sr–Cl | 2.804 | 1 | 0.0030 | 0.0035 | 0.0051 | 0.0071 | 0.0102 | 0.0134 | 78% |
| Sr–Cl | 2.807 | 1 | 0.0031 | 0.0036 | 0.0053 | 0.0073 | 0.0105 | 0.0138 | 77% |
| Sr–Cl | 2.810 | 1 | 0.0031 | 0.0037 | 0.0053 | 0.0074 | 0.0106 | 0.0140 | 79% |
| Sr–Cl | 2.811 | 1 | 0.0031 | 0.0037 | 0.0054 | 0.0074 | 0.0107 | 0.0140 | 80% |
| Sr–Cl | 2.822 | 1 | 0.0032 | 0.0039 | 0.0058 | 0.0080 | 0.0116 | 0.0152 | 79% |
| Sr–Cl | 2.823 | 1 | 0.0032 | 0.0038 | 0.0056 | 0.0077 | 0.0111 | 0.0146 | 77% |
| Sr–Cl | 2.827 | 1 | 0.0032 | 0.0038 | 0.0057 | 0.0079 | 0.0114 | 0.0150 | 77% |
| Sr–Cl | 2.828 | 1 | 0.0032 | 0.0039 | 0.0057 | 0.0080 | 0.0116 | 0.0152 | 76% |
| Sr–Cl | 2.829 | 1 | 0.0032 | 0.0038 | 0.0057 | 0.0079 | 0.0113 | 0.0149 | 77% |
| Sr–Cl | 2.830 | 1 | 0.0032 | 0.0039 | 0.0059 | 0.0082 | 0.0119 | 0.0157 | 79% |
| Sr–Cl | 2.833 | 1 | 0.0032 | 0.0039 | 0.0059 | 0.0083 | 0.0119 | 0.0157 | 76% |
| Sr–Cl | 2.835 | 1 | 0.0032 | 0.0040 | 0.0059 | 0.0083 | 0.0120 | 0.0158 | 74% |
| Sr–Cl | 2.840 | 1 | 0.0032 | 0.0040 | 0.0060 | 0.0084 | 0.0121 | 0.0160 | 78% |
| Sr–Cl | 2.849 | 1 | 0.0033 | 0.0042 | 0.0064 | 0.0090 | 0.0131 | 0.0172 | 75% |
| Sr–Cl | 2.856 | 1 | 0.0033 | 0.0041 | 0.0063 | 0.0088 | 0.0127 | 0.0168 | 71% |
| Sr–Cl | 2.862 | 1 | 0.0034 | 0.0043 | 0.0067 | 0.0094 | 0.0136 | 0.0180 | 72% |
| Cd–Cl | 2.552 | 1 | 0.0029 | 0.0036 | 0.0053 | 0.0074 | 0.0106 | 0.0140 | 73% |
| Cd–Cl | 2.568 | 1 | 0.0030 | 0.0038 | 0.0057 | 0.0079 | 0.0115 | 0.0151 | 78% |
| Cd–Cl | 2.573 | 1 | 0.0030 | 0.0038 | 0.0058 | 0.0082 | 0.0118 | 0.0156 | 70% |
| Cd–Cl | 2.574 | 1 | 0.0030 | 0.0038 | 0.0057 | 0.0079 | 0.0115 | 0.0151 | 71% |
| Cd–Cl | 2.578 | 1 | 0.0030 | 0.0038 | 0.0058 | 0.0081 | 0.0118 | 0.0155 | 71% |
| Cd–Cl | 2.582 | 1 | 0.0031 | 0.0039 | 0.0059 | 0.0083 | 0.0120 | 0.0158 | 71% |
| Cd–Cl | 2.582 | 1 | 0.0031 | 0.0039 | 0.0060 | 0.0084 | 0.0122 | 0.0161 | 76% |
| Cd–Cl | 2.584 | 1 | 0.0030 | 0.0039 | 0.0060 | 0.0084 | 0.0122 | 0.0161 | 69% |
| Cd–Cl | 2.585 | 1 | 0.0031 | 0.0040 | 0.0062 | 0.0088 | 0.0127 | 0.0168 | 75% |
| Cd–Cl | 2.590 | 1 | 0.0031 | 0.0040 | 0.0060 | 0.0085 | 0.0123 | 0.0162 | 74% |
| Cd–Cl | 2.591 | 1 | 0.0033 | 0.0044 | 0.0068 | 0.0096 | 0.0141 | 0.0185 | 72% |
| Cd–Cl | 2.598 | 1 | 0.0032 | 0.0041 | 0.0064 | 0.0090 | 0.0131 | 0.0173 | 72% |
| Cd–Cl | 2.609 | 1 | 0.0032 | 0.0042 | 0.0066 | 0.0093 | 0.0135 | 0.0178 | 72% |
| Cd–Cl | 2.624 | 1 | 0.0034 | 0.0045 | 0.0071 | 0.0101 | 0.0147 | 0.0194 | 69% |
| Cd–Cl | 2.631 | 1 | 0.0034 | 0.0047 | 0.0075 | 0.0107 | 0.0156 | 0.0206 | 62% |
| Cd–Cl | 2.635 | 1 | 0.0037 | 0.0052 | 0.0086 | 0.0122 | 0.0179 | 0.0237 | 68% |
| Cd–Cl | 2.640 | 1 | 0.0035 | 0.0048 | 0.0077 | 0.0109 | 0.0160 | 0.0211 | 61% |
| Cd–Cl | 2.651 | 1 | 0.0040 | 0.0057 | 0.0095 | 0.0136 | 0.0200 | 0.0265 | 64% |
| Cd–Cl | 2.656 | 1 | 0.0036 | 0.0052 | 0.0084 | 0.0120 | 0.0176 | 0.0232 | 67% |
| Cd–Cl | 2.657 | 1 | 0.0040 | 0.0061 | 0.0103 | 0.0148 | 0.0218 | 0.0288 | 63% |
| Cd–Cl | 2.675 | 1 | 0.0041 | 0.0062 | 0.0105 | 0.0151 | 0.0223 | 0.0295 | 64% |
| Cd–Cl | 2.681 | 1 | 0.0040 | 0.0061 | 0.0103 | 0.0149 | 0.0219 | 0.0290 | 59% |
| Cd–Cl | 2.685 | 1 | 0.0042 | 0.0066 | 0.0113 | 0.0163 | 0.0241 | 0.0319 | 60% |
| Cd–Cl | 2.712 | 1 | 0.0045 | 0.0071 | 0.0123 | 0.0179 | 0.0264 | 0.0350 | 52% |

Where a shell is narrow, a measurement sees its thermal σ² and the static variance of its lengths added together. By kind, and split at any gap of over 0.2 Å, these are:

| Pair | Contacts in the primitive cell | Mean length (Å) | Static variance (Å²) | Thermal σ² at 20 K (Å²) | At 300 K | Range of lengths (Å) | Range of σ² at 300 K |
| --- | --- | --- | --- | --- | --- | --- | --- |
| Ca–Cl | 24 | 2.703 | 0.0005 | 0.0038 | 0.0083 | 2.666 to 2.748 | 0.0072 to 0.0099 |
| Rb–Cl | 95 | 3.490 | 0.0340 | 0.0122 | 0.1030 | 3.249 to 3.900 | 0.0258 to 0.4312 |
| Sr–Cl | 24 | 2.816 | 0.0005 | 0.0031 | 0.0077 | 2.772 to 2.862 | 0.0065 to 0.0094 |
| Cd–Cl | 24 | 2.617 | 0.0019 | 0.0034 | 0.0108 | 2.552 to 2.712 | 0.0074 to 0.0179 |

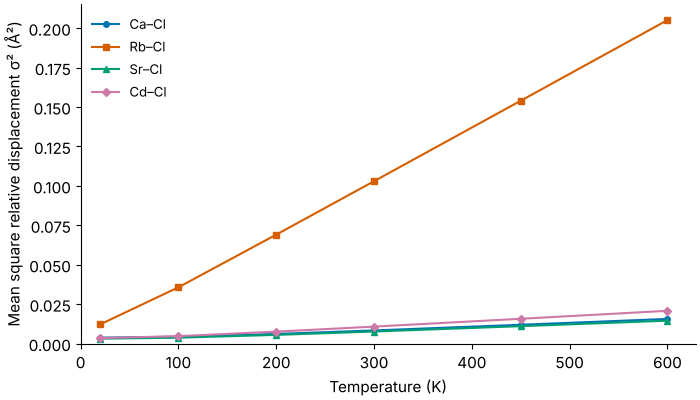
The mean σ² of each kind of near contact in ordering F4-1518. A stiff bond has a small value that rises slowly.

#### Pair distribution

Every pair within 13.5 Å adds a Gaussian of variance σ² at its distance. With ρᵢⱼ(r) the pairs of two elements per Å and per atom, each counted from both of its atoms, ρ the atoms per Å³ and w an element's weight, G(r) = Σ wᵢ·wⱼ·ρᵢⱼ(r)/(⟨w⟩²·r) − 4πr·ρ. Here ρ = 1/29.660. For X-rays w is taken as the atomic number, and for neutrons it is the natural element's scattering length in pymatgen's table. At 300 K, in 1/Å²:

| r (Å) | X-rays | neutrons |
| --- | --- | --- |
| 1.20 | −0.51 | −0.51 |
| 1.30 | −0.55 | −0.55 |
| 1.40 | −0.59 | −0.59 |
| 1.50 | −0.64 | −0.64 |
| 1.60 | −0.68 | −0.68 |
| 1.70 | −0.72 | −0.72 |
| 1.80 | −0.76 | −0.76 |
| 1.90 | −0.80 | −0.80 |
| 2.00 | −0.85 | −0.85 |
| 2.10 | −0.89 | −0.89 |
| 2.20 | −0.93 | −0.93 |
| 2.30 | −0.95 | −0.96 |
| 2.40 | −0.79 | −0.90 |
| 2.50 | −0.01 | −0.47 |
| 2.60 | 0.93 | 0.25 |
| 2.70 | 1.22 | 0.82 |
| 2.80 | 0.99 | 0.79 |
| 2.90 | −0.02 | −0.11 |
| 3.00 | −0.63 | −0.66 |
| 3.10 | −0.51 | −0.52 |
| 3.20 | −0.20 | −0.18 |
| 3.30 | 0.04 | 0.17 |
| 3.40 | 0.15 | 0.56 |
| 3.50 | 0.19 | 1.06 |
| 3.60 | 0.22 | 1.62 |
| 3.70 | 0.22 | 2.00 |
| 3.80 | 0.13 | 1.94 |
| 3.90 | −0.03 | 1.46 |
| 4.00 | −0.16 | 0.80 |
| 4.10 | −0.16 | 0.20 |
| 4.20 | 0.00 | −0.22 |
| 4.30 | 0.25 | −0.48 |
| 4.40 | 0.48 | −0.63 |
| 4.50 | 0.59 | −0.74 |
| 4.60 | 0.52 | −0.84 |
| 4.70 | 0.29 | −0.95 |
| 4.80 | 0.00 | −1.04 |
| 4.90 | −0.23 | −1.07 |
| 5.00 | −0.23 | −0.97 |
| 5.10 | 0.04 | −0.74 |
| 5.20 | 0.40 | −0.47 |
| 5.30 | 0.57 | −0.24 |
| 5.40 | 0.39 | −0.12 |
| 5.50 | 0.00 | −0.09 |
| 5.60 | −0.27 | −0.03 |
| 5.70 | −0.31 | 0.05 |
| 5.80 | −0.19 | 0.17 |
| 5.90 | 0.01 | 0.37 |
| 6.00 | 0.21 | 0.58 |
| 6.10 | 0.33 | 0.71 |
| 6.20 | 0.34 | 0.74 |
| 6.30 | 0.24 | 0.67 |
| 6.40 | 0.05 | 0.53 |
| 6.50 | −0.19 | 0.35 |
| 6.60 | −0.44 | 0.15 |
| 6.70 | −0.68 | −0.04 |
| 6.80 | −0.87 | −0.20 |
| 6.90 | −0.98 | −0.29 |
| 7.00 | −0.97 | −0.29 |
| 7.10 | −0.80 | −0.16 |
| 7.20 | −0.44 | 0.07 |
| 7.30 | 0.09 | 0.34 |
| 7.40 | 0.61 | 0.53 |
| 7.50 | 0.86 | 0.55 |
| 7.60 | 0.69 | 0.40 |
| 7.70 | 0.29 | 0.17 |
| 7.80 | −0.07 | −0.05 |
| 7.90 | −0.32 | −0.24 |
| 8.00 | −0.49 | −0.41 |

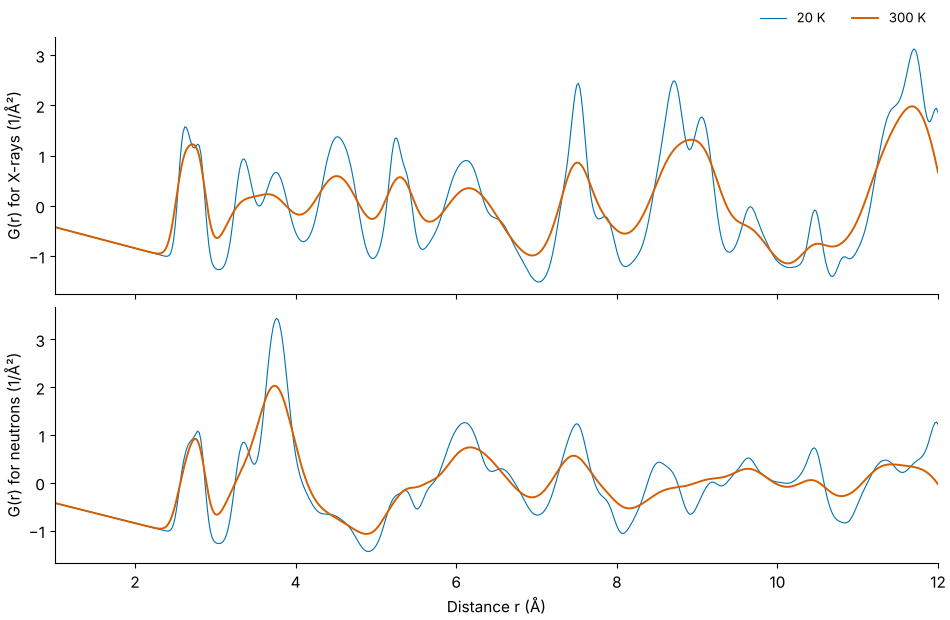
The reduced pair distribution function of ordering F4-1518 at 20 and 300 K, weighted for X-rays and for neutrons. The peaks' widths come from harmonic vibration alone, with no instrument's blur.

#### Kinetic energies and isotopes

An atom's kinetic energy K is half of its share of every mode's energy, and its mean force constant is its mass times its mean square angular frequency. K exceeds the classical 3kT/2 by an amount that, when hot, goes as the force constant over the mass, so among one element's sites the stiffest draws the heavy isotopes most. Modes too soft to count elsewhere are given their classical energy here. For a nominal isotope one unit heavier than the element's mean mass m, whether or not it has one, ln β = (K/kT − 3/2)/(m + 1), to first order in the mass. For the first site below at 300 K that is (40.402/25.852 − 1.5)/(35.45 + 1) = 1.72×10⁻³. Between two phases at equilibrium the difference of their 1000 ln β is the vibrational part of the fractionation, per thousand. In the heaviest elements the nucleus's size matters more.

| Element | Atoms | Nearest neighbour (Å) | K at 20 K (meV) | K at 300 K | K at 600 K | Force constant (N/m) | 1000 ln β at 300 K | At 600 K |
| --- | --- | --- | --- | --- | --- | --- | --- | --- |
| Cl | 1 | 2.695 | 11.767 | 40.402 | 78.380 | 47 | 1.72 | 0.44 |
| Cl | 1 | 2.582 | 12.350 | 40.514 | 78.437 | 50 | 1.84 | 0.47 |
| Cl | 1 | 2.573 | 12.381 | 40.516 | 78.437 | 50 | 1.84 | 0.47 |
| Cl | 1 | 2.666 | 13.420 | 40.714 | 78.538 | 55 | 2.05 | 0.52 |
| Cl | 1 | 2.706 | 13.190 | 40.594 | 78.476 | 52 | 1.93 | 0.49 |
| Cl | 1 | 2.791 | 13.303 | 40.708 | 78.535 | 55 | 2.05 | 0.52 |
| Cl | 1 | 2.695 | 12.619 | 40.539 | 78.449 | 50 | 1.87 | 0.47 |
| Cl | 1 | 2.667 | 13.754 | 40.772 | 78.568 | 57 | 2.12 | 0.54 |
| Cl | 1 | 2.685 | 13.439 | 40.678 | 78.519 | 54 | 2.02 | 0.51 |
| Cl | 1 | 2.584 | 12.007 | 40.479 | 78.420 | 49 | 1.81 | 0.46 |
| Cl | 1 | 2.640 | 11.818 | 40.314 | 78.334 | 44 | 1.63 | 0.41 |
| Cl | 1 | 2.688 | 11.690 | 40.510 | 78.437 | 50 | 1.84 | 0.47 |
| Cl | 1 | 2.582 | 13.068 | 40.638 | 78.499 | 53 | 1.97 | 0.50 |
| Cl | 1 | 2.609 | 13.406 | 40.658 | 78.509 | 54 | 2.00 | 0.51 |
| Cl | 1 | 2.585 | 13.142 | 40.635 | 78.498 | 53 | 1.97 | 0.50 |
| Cl | 1 | 2.598 | 12.823 | 40.563 | 78.461 | 51 | 1.89 | 0.48 |
| Cl | 1 | 2.590 | 12.785 | 40.565 | 78.462 | 51 | 1.90 | 0.48 |
| Cl | 1 | 2.635 | 12.428 | 40.367 | 78.359 | 45 | 1.69 | 0.43 |
| Cl | 1 | 2.631 | 11.809 | 40.323 | 78.339 | 44 | 1.64 | 0.42 |
| Cl | 1 | 2.772 | 12.146 | 40.589 | 78.477 | 52 | 1.92 | 0.49 |
| Cl | 1 | 2.574 | 11.760 | 40.436 | 78.398 | 48 | 1.76 | 0.45 |
| Cl | 1 | 2.673 | 12.963 | 40.640 | 78.501 | 53 | 1.98 | 0.50 |
| Cl | 1 | 2.702 | 12.886 | 40.558 | 78.458 | 51 | 1.89 | 0.48 |
| Cl | 1 | 2.785 | 13.649 | 40.775 | 78.569 | 57 | 2.12 | 0.54 |
| Cl | 1 | 2.793 | 13.470 | 40.691 | 78.526 | 55 | 2.03 | 0.51 |
| Cl | 1 | 2.697 | 12.265 | 40.472 | 78.415 | 49 | 1.80 | 0.46 |
| Cl | 1 | 2.679 | 12.963 | 40.601 | 78.481 | 52 | 1.94 | 0.49 |
| Cl | 1 | 2.552 | 11.834 | 40.473 | 78.417 | 49 | 1.80 | 0.46 |
| Cl | 1 | 2.700 | 11.831 | 40.396 | 78.377 | 46 | 1.72 | 0.44 |
| Cl | 1 | 2.578 | 12.253 | 40.532 | 78.447 | 50 | 1.86 | 0.47 |
| Cl | 1 | 2.568 | 13.049 | 40.655 | 78.508 | 54 | 1.99 | 0.51 |
| Cl | 1 | 2.624 | 12.673 | 40.476 | 78.416 | 49 | 1.80 | 0.46 |
| Cl | 1 | 2.651 | 12.474 | 40.309 | 78.329 | 44 | 1.62 | 0.41 |
| Cl | 1 | 2.591 | 12.838 | 40.490 | 78.423 | 49 | 1.82 | 0.46 |
| Cl | 1 | 2.656 | 12.868 | 40.521 | 78.439 | 50 | 1.85 | 0.47 |
| Cl | 1 | 2.657 | 12.384 | 40.316 | 78.333 | 44 | 1.63 | 0.41 |
| Ca | 1 | 2.667 | 18.909 | 42.185 | 79.290 | 111 | 3.21 | 0.82 |
| Ca | 1 | 2.673 | 18.550 | 42.061 | 79.226 | 107 | 3.09 | 0.79 |
| Ca | 1 | 2.694 | 18.611 | 42.044 | 79.217 | 106 | 3.08 | 0.78 |
| Ca | 1 | 2.666 | 18.595 | 42.079 | 79.235 | 107 | 3.11 | 0.79 |
| Rb | 1 | 3.277 | 6.095 | 39.133 | 77.734 | 24 | 0.16 | 0.04 |
| Rb | 1 | 3.289 | 5.583 | 39.082 | 77.709 | 21 | 0.14 | 0.03 |
| Rb | 1 | 3.328 | 5.655 | 39.077 | 77.706 | 20 | 0.13 | 0.03 |
| Rb | 1 | 3.249 | 5.768 | 39.104 | 77.719 | 22 | 0.15 | 0.04 |
| Rb | 1 | 3.307 | 5.419 | 39.049 | 77.692 | 18 | 0.12 | 0.03 |
| Rb | 1 | 3.289 | 5.534 | 39.063 | 77.699 | 19 | 0.13 | 0.03 |
| Rb | 1 | 3.270 | 5.882 | 39.109 | 77.722 | 22 | 0.15 | 0.04 |
| Rb | 1 | 3.314 | 5.562 | 39.072 | 77.703 | 20 | 0.13 | 0.03 |
| Rb | 1 | 3.345 | 5.359 | 39.048 | 77.691 | 18 | 0.12 | 0.03 |
| Rb | 1 | 3.269 | 5.717 | 39.093 | 77.714 | 21 | 0.14 | 0.04 |
| Rb | 1 | 3.289 | 5.509 | 39.061 | 77.698 | 19 | 0.13 | 0.03 |
| Rb | 1 | 3.274 | 5.721 | 39.083 | 77.709 | 21 | 0.14 | 0.03 |
| Sr | 1 | 2.788 | 12.363 | 40.391 | 78.372 | 114 | 0.70 | 0.18 |
| Sr | 1 | 2.772 | 12.504 | 40.399 | 78.376 | 114 | 0.71 | 0.18 |
| Sr | 1 | 2.785 | 12.418 | 40.409 | 78.381 | 115 | 0.71 | 0.18 |
| Sr | 1 | 2.804 | 12.345 | 40.381 | 78.366 | 113 | 0.70 | 0.18 |
| Cd | 1 | 2.590 | 9.856 | 39.796 | 78.069 | 92 | 0.35 | 0.09 |
| Cd | 1 | 2.574 | 9.803 | 39.794 | 78.069 | 92 | 0.35 | 0.09 |
| Cd | 1 | 2.552 | 9.660 | 39.755 | 78.049 | 88 | 0.33 | 0.08 |
| Cd | 1 | 2.568 | 9.873 | 39.826 | 78.085 | 95 | 0.36 | 0.09 |

### Ordering F4-916

The phonons are the learned potential's, from a supercell of 1260 atoms and a mesh of 8×6×4 wave vectors. Distances are those of its static structure, with no thermal expansion.

#### Near contacts

Each row is a set of contacts that symmetry makes equal, in the first shell of its two elements. Two elements are listed if their shortest distance is within 1.25 times the larger of their nearest-neighbour distances. A shell ends at the widest gap in their distances that begins within 1.35 times the shortest. σ² is in Å². The last column is the share of the two atoms' separate motion at 300 K that their moving together removes.

| Pair | Length (Å) | In the primitive cell | σ² at 20 K | σ² at 100 K | σ² at 200 K | σ² at 300 K | σ² at 450 K | σ² at 600 K | Correlation |
| --- | --- | --- | --- | --- | --- | --- | --- | --- | --- |
| Ca–Cl | 2.659 | 1 | 0.0034 | 0.0038 | 0.0052 | 0.0070 | 0.0100 | 0.0130 | 77% |
| Ca–Cl | 2.661 | 1 | 0.0035 | 0.0038 | 0.0052 | 0.0070 | 0.0099 | 0.0130 | 78% |
| Ca–Cl | 2.661 | 1 | 0.0035 | 0.0038 | 0.0052 | 0.0069 | 0.0098 | 0.0128 | 77% |
| Ca–Cl | 2.665 | 1 | 0.0035 | 0.0039 | 0.0054 | 0.0072 | 0.0102 | 0.0134 | 77% |
| Ca–Cl | 2.667 | 1 | 0.0034 | 0.0039 | 0.0053 | 0.0071 | 0.0100 | 0.0131 | 72% |
| Ca–Cl | 2.669 | 1 | 0.0035 | 0.0039 | 0.0053 | 0.0072 | 0.0102 | 0.0133 | 77% |
| Ca–Cl | 2.673 | 1 | 0.0035 | 0.0039 | 0.0053 | 0.0071 | 0.0101 | 0.0132 | 72% |
| Ca–Cl | 2.673 | 1 | 0.0035 | 0.0039 | 0.0054 | 0.0073 | 0.0103 | 0.0135 | 75% |
| Ca–Cl | 2.675 | 1 | 0.0035 | 0.0040 | 0.0055 | 0.0074 | 0.0105 | 0.0137 | 77% |
| Ca–Cl | 2.677 | 1 | 0.0035 | 0.0040 | 0.0055 | 0.0074 | 0.0106 | 0.0138 | 77% |
| Ca–Cl | 2.684 | 1 | 0.0036 | 0.0041 | 0.0057 | 0.0077 | 0.0110 | 0.0143 | 70% |
| Ca–Cl | 2.685 | 1 | 0.0036 | 0.0040 | 0.0056 | 0.0076 | 0.0108 | 0.0141 | 77% |
| Ca–Cl | 2.688 | 1 | 0.0036 | 0.0041 | 0.0057 | 0.0077 | 0.0110 | 0.0143 | 75% |
| Ca–Cl | 2.696 | 1 | 0.0037 | 0.0042 | 0.0059 | 0.0080 | 0.0114 | 0.0150 | 76% |
| Ca–Cl | 2.698 | 1 | 0.0037 | 0.0043 | 0.0061 | 0.0083 | 0.0119 | 0.0156 | 68% |
| Ca–Cl | 2.708 | 1 | 0.0038 | 0.0044 | 0.0062 | 0.0085 | 0.0122 | 0.0160 | 74% |
| Ca–Cl | 2.710 | 1 | 0.0038 | 0.0044 | 0.0062 | 0.0085 | 0.0122 | 0.0160 | 72% |
| Ca–Cl | 2.717 | 1 | 0.0040 | 0.0046 | 0.0066 | 0.0090 | 0.0129 | 0.0170 | 73% |
| Ca–Cl | 2.720 | 1 | 0.0040 | 0.0046 | 0.0067 | 0.0092 | 0.0132 | 0.0173 | 73% |
| Ca–Cl | 2.721 | 1 | 0.0040 | 0.0046 | 0.0067 | 0.0092 | 0.0132 | 0.0174 | 72% |
| Ca–Cl | 2.725 | 1 | 0.0040 | 0.0046 | 0.0066 | 0.0091 | 0.0131 | 0.0172 | 71% |
| Ca–Cl | 2.735 | 1 | 0.0041 | 0.0048 | 0.0070 | 0.0097 | 0.0139 | 0.0183 | 72% |
| Ca–Cl | 2.767 | 1 | 0.0044 | 0.0053 | 0.0080 | 0.0111 | 0.0161 | 0.0211 | 61% |
| Ca–Cl | 2.778 | 1 | 0.0045 | 0.0055 | 0.0083 | 0.0116 | 0.0168 | 0.0221 | 59% |
| Rb–Cl | 3.238 | 1 | 0.0060 | 0.0096 | 0.0169 | 0.0247 | 0.0367 | 0.0487 | 78% |
| Rb–Cl | 3.253 | 1 | 0.0060 | 0.0102 | 0.0181 | 0.0264 | 0.0392 | 0.0521 | 75% |
| Rb–Cl | 3.262 | 1 | 0.0062 | 0.0107 | 0.0191 | 0.0279 | 0.0414 | 0.0551 | 73% |
| Rb–Cl | 3.263 | 1 | 0.0066 | 0.0121 | 0.0219 | 0.0323 | 0.0479 | 0.0637 | 67% |
| Rb–Cl | 3.270 | 1 | 0.0065 | 0.0116 | 0.0209 | 0.0307 | 0.0457 | 0.0607 | 60% |
| Rb–Cl | 3.277 | 1 | 0.0066 | 0.0119 | 0.0216 | 0.0317 | 0.0471 | 0.0626 | 72% |
| Rb–Cl | 3.286 | 1 | 0.0069 | 0.0132 | 0.0241 | 0.0355 | 0.0528 | 0.0702 | 64% |
| Rb–Cl | 3.288 | 1 | 0.0066 | 0.0118 | 0.0214 | 0.0314 | 0.0466 | 0.0619 | 73% |
| Rb–Cl | 3.300 | 1 | 0.0070 | 0.0129 | 0.0235 | 0.0346 | 0.0515 | 0.0684 | 71% |
| Rb–Cl | 3.306 | 1 | 0.0073 | 0.0143 | 0.0263 | 0.0388 | 0.0577 | 0.0767 | 65% |
| Rb–Cl | 3.317 | 1 | 0.0071 | 0.0135 | 0.0248 | 0.0365 | 0.0543 | 0.0721 | 77% |
| Rb–Cl | 3.318 | 1 | 0.0069 | 0.0128 | 0.0233 | 0.0342 | 0.0509 | 0.0677 | 62% |
| Rb–Cl | 3.323 | 1 | 0.0073 | 0.0144 | 0.0265 | 0.0391 | 0.0582 | 0.0774 | 73% |
| Rb–Cl | 3.326 | 1 | 0.0071 | 0.0134 | 0.0244 | 0.0359 | 0.0535 | 0.0711 | 62% |
| Rb–Cl | 3.328 | 1 | 0.0074 | 0.0147 | 0.0270 | 0.0399 | 0.0593 | 0.0789 | 67% |
| Rb–Cl | 3.329 | 1 | 0.0072 | 0.0138 | 0.0252 | 0.0372 | 0.0553 | 0.0736 | 66% |
| Rb–Cl | 3.338 | 1 | 0.0075 | 0.0150 | 0.0277 | 0.0408 | 0.0608 | 0.0809 | 63% |
| Rb–Cl | 3.340 | 1 | 0.0074 | 0.0144 | 0.0265 | 0.0391 | 0.0582 | 0.0774 | 56% |
| Rb–Cl | 3.340 | 1 | 0.0082 | 0.0180 | 0.0338 | 0.0500 | 0.0746 | 0.0992 | 66% |
| Rb–Cl | 3.343 | 1 | 0.0083 | 0.0180 | 0.0337 | 0.0498 | 0.0743 | 0.0989 | 59% |
| Rb–Cl | 3.344 | 1 | 0.0079 | 0.0167 | 0.0310 | 0.0459 | 0.0684 | 0.0910 | 66% |
| Rb–Cl | 3.349 | 1 | 0.0079 | 0.0164 | 0.0305 | 0.0450 | 0.0671 | 0.0893 | 63% |
| Rb–Cl | 3.351 | 1 | 0.0083 | 0.0182 | 0.0341 | 0.0506 | 0.0754 | 0.1003 | 63% |
| Rb–Cl | 3.351 | 1 | 0.0078 | 0.0168 | 0.0313 | 0.0463 | 0.0690 | 0.0917 | 57% |
| Rb–Cl | 3.352 | 1 | 0.0080 | 0.0168 | 0.0314 | 0.0464 | 0.0691 | 0.0920 | 56% |
| Rb–Cl | 3.355 | 1 | 0.0087 | 0.0197 | 0.0370 | 0.0548 | 0.0818 | 0.1088 | 46% |
| Rb–Cl | 3.355 | 1 | 0.0082 | 0.0181 | 0.0340 | 0.0503 | 0.0750 | 0.0998 | 43% |
| Rb–Cl | 3.359 | 1 | 0.0088 | 0.0203 | 0.0384 | 0.0569 | 0.0849 | 0.1129 | 56% |
| Rb–Cl | 3.363 | 1 | 0.0076 | 0.0147 | 0.0271 | 0.0401 | 0.0596 | 0.0793 | 67% |
| Rb–Cl | 3.366 | 1 | 0.0090 | 0.0216 | 0.0408 | 0.0606 | 0.0904 | 0.1204 | 54% |
| Rb–Cl | 3.371 | 1 | 0.0079 | 0.0166 | 0.0309 | 0.0457 | 0.0682 | 0.0907 | 54% |
| Rb–Cl | 3.375 | 1 | 0.0087 | 0.0195 | 0.0367 | 0.0544 | 0.0812 | 0.1081 | 55% |
| Rb–Cl | 3.376 | 1 | 0.0085 | 0.0188 | 0.0353 | 0.0523 | 0.0779 | 0.1037 | 58% |
| Rb–Cl | 3.386 | 1 | 0.0089 | 0.0202 | 0.0381 | 0.0565 | 0.0844 | 0.1123 | 58% |
| Rb–Cl | 3.386 | 1 | 0.0084 | 0.0183 | 0.0342 | 0.0507 | 0.0756 | 0.1006 | 57% |
| Rb–Cl | 3.387 | 1 | 0.0088 | 0.0192 | 0.0360 | 0.0533 | 0.0795 | 0.1058 | 50% |
| Rb–Cl | 3.391 | 1 | 0.0091 | 0.0214 | 0.0405 | 0.0601 | 0.0897 | 0.1194 | 50% |
| Rb–Cl | 3.394 | 1 | 0.0089 | 0.0200 | 0.0376 | 0.0558 | 0.0832 | 0.1107 | 54% |
| Rb–Cl | 3.397 | 1 | 0.0094 | 0.0231 | 0.0439 | 0.0651 | 0.0972 | 0.1294 | 49% |
| Rb–Cl | 3.400 | 1 | 0.0099 | 0.0253 | 0.0482 | 0.0717 | 0.1071 | 0.1426 | 38% |
| Rb–Cl | 3.402 | 1 | 0.0095 | 0.0228 | 0.0433 | 0.0643 | 0.0961 | 0.1279 | 44% |
| Rb–Cl | 3.412 | 1 | 0.0097 | 0.0243 | 0.0464 | 0.0689 | 0.1029 | 0.1370 | 33% |
| Rb–Cl | 3.413 | 1 | 0.0100 | 0.0250 | 0.0477 | 0.0709 | 0.1059 | 0.1409 | 41% |
| Rb–Cl | 3.414 | 1 | 0.0095 | 0.0231 | 0.0439 | 0.0652 | 0.0974 | 0.1296 | 44% |
| Rb–Cl | 3.426 | 1 | 0.0089 | 0.0202 | 0.0382 | 0.0566 | 0.0845 | 0.1124 | 42% |
| Rb–Cl | 3.439 | 1 | 0.0100 | 0.0245 | 0.0467 | 0.0694 | 0.1036 | 0.1379 | 57% |
| Rb–Cl | 3.449 | 1 | 0.0118 | 0.0326 | 0.0629 | 0.0937 | 0.1401 | 0.1866 | 29% |
| Rb–Cl | 3.458 | 1 | 0.0118 | 0.0317 | 0.0610 | 0.0909 | 0.1359 | 0.1810 | 43% |
| Rb–Cl | 3.471 | 1 | 0.0113 | 0.0298 | 0.0572 | 0.0851 | 0.1272 | 0.1694 | 31% |
| Rb–Cl | 3.480 | 1 | 0.0135 | 0.0401 | 0.0778 | 0.1160 | 0.1736 | 0.2312 | 31% |
| Rb–Cl | 3.485 | 1 | 0.0135 | 0.0401 | 0.0778 | 0.1160 | 0.1735 | 0.2312 | 22% |
| Rb–Cl | 3.487 | 1 | 0.0121 | 0.0341 | 0.0658 | 0.0981 | 0.1467 | 0.1954 | 37% |
| Rb–Cl | 3.492 | 1 | 0.0109 | 0.0293 | 0.0562 | 0.0836 | 0.1250 | 0.1664 | 45% |
| Rb–Cl | 3.492 | 1 | 0.0140 | 0.0420 | 0.0816 | 0.1218 | 0.1822 | 0.2427 | 39% |
| Rb–Cl | 3.495 | 1 | 0.0138 | 0.0422 | 0.0820 | 0.1223 | 0.1830 | 0.2438 | 23% |
| Rb–Cl | 3.497 | 1 | 0.0127 | 0.0377 | 0.0731 | 0.1090 | 0.1631 | 0.2172 | 36% |
| Rb–Cl | 3.500 | 1 | 0.0150 | 0.0474 | 0.0924 | 0.1380 | 0.2066 | 0.2752 | 32% |
| Rb–Cl | 3.514 | 1 | 0.0150 | 0.0469 | 0.0914 | 0.1365 | 0.2043 | 0.2722 | 31% |
| Rb–Cl | 3.519 | 1 | 0.0151 | 0.0483 | 0.0943 | 0.1407 | 0.2106 | 0.2806 | 15% |
| Rb–Cl | 3.521 | 1 | 0.0133 | 0.0395 | 0.0766 | 0.1143 | 0.1710 | 0.2278 | 18% |
| Rb–Cl | 3.531 | 1 | 0.0168 | 0.0551 | 0.1078 | 0.1610 | 0.2411 | 0.3212 | 18% |
| Rb–Cl | 3.532 | 1 | 0.0157 | 0.0492 | 0.0961 | 0.1435 | 0.2148 | 0.2862 | 24% |
| Rb–Cl | 3.552 | 1 | 0.0150 | 0.0471 | 0.0919 | 0.1371 | 0.2053 | 0.2735 | 24% |
| Rb–Cl | 3.553 | 1 | 0.0123 | 0.0374 | 0.0725 | 0.1081 | 0.1617 | 0.2154 | 8% |
| Rb–Cl | 3.557 | 1 | 0.0158 | 0.0515 | 0.1006 | 0.1503 | 0.2250 | 0.2998 | 16% |
| Rb–Cl | 3.560 | 1 | 0.0159 | 0.0509 | 0.0994 | 0.1484 | 0.2221 | 0.2960 | 16% |
| Rb–Cl | 3.577 | 1 | 0.0186 | 0.0644 | 0.1265 | 0.1891 | 0.2832 | 0.3774 | 17% |
| Rb–Cl | 3.586 | 1 | 0.0154 | 0.0504 | 0.0985 | 0.1470 | 0.2201 | 0.2932 | 10% |
| Rb–Cl | 3.593 | 1 | 0.0161 | 0.0545 | 0.1067 | 0.1594 | 0.2386 | 0.3180 | −2% |
| Rb–Cl | 3.605 | 1 | 0.0145 | 0.0442 | 0.0861 | 0.1285 | 0.1923 | 0.2562 | 6% |
| Rb–Cl | 3.607 | 1 | 0.0169 | 0.0571 | 0.1119 | 0.1672 | 0.2504 | 0.3337 | 8% |
| Rb–Cl | 3.615 | 1 | 0.0141 | 0.0427 | 0.0831 | 0.1240 | 0.1855 | 0.2471 | 0% |
| Rb–Cl | 3.625 | 1 | 0.0173 | 0.0578 | 0.1132 | 0.1691 | 0.2532 | 0.3374 | −10% |
| Rb–Cl | 3.630 | 1 | 0.0221 | 0.0812 | 0.1600 | 0.2393 | 0.3585 | 0.4778 | 10% |
| Rb–Cl | 3.641 | 1 | 0.0288 | 0.1150 | 0.2278 | 0.3411 | 0.5112 | 0.6814 | −18% |
| Rb–Cl | 3.641 | 1 | 0.0174 | 0.0587 | 0.1150 | 0.1719 | 0.2574 | 0.3430 | −7% |
| Rb–Cl | 3.649 | 1 | 0.0200 | 0.0730 | 0.1437 | 0.2149 | 0.3219 | 0.4290 | 11% |
| Rb–Cl | 3.662 | 1 | 0.0133 | 0.0391 | 0.0758 | 0.1130 | 0.1691 | 0.2253 | 11% |
| Rb–Cl | 3.674 | 1 | 0.0234 | 0.0881 | 0.1740 | 0.2603 | 0.3900 | 0.5198 | −19% |
| Rb–Cl | 3.675 | 1 | 0.0195 | 0.0690 | 0.1357 | 0.2029 | 0.3038 | 0.4049 | −15% |
| Rb–Cl | 3.708 | 1 | 0.0181 | 0.0614 | 0.1206 | 0.1802 | 0.2698 | 0.3595 | −15% |
| Rb–Cl | 3.709 | 1 | 0.0182 | 0.0626 | 0.1228 | 0.1835 | 0.2748 | 0.3662 | −18% |
| Rb–Cl | 3.715 | 1 | 0.0180 | 0.0610 | 0.1197 | 0.1790 | 0.2680 | 0.3571 | −17% |
| Rb–Cl | 3.740 | 1 | 0.0151 | 0.0471 | 0.0919 | 0.1372 | 0.2053 | 0.2735 | −1% |
| Rb–Cl | 3.755 | 1 | 0.0171 | 0.0581 | 0.1139 | 0.1702 | 0.2549 | 0.3396 | −20% |
| Rb–Cl | 3.764 | 1 | 0.0181 | 0.0612 | 0.1200 | 0.1794 | 0.2686 | 0.3579 | −21% |
| Rb–Cl | 3.765 | 1 | 0.0273 | 0.1069 | 0.2115 | 0.3166 | 0.4745 | 0.6324 | −30% |
| Rb–Cl | 3.772 | 1 | 0.0224 | 0.0834 | 0.1645 | 0.2461 | 0.3688 | 0.4915 | −35% |
| Rb–Cl | 3.778 | 1 | 0.0205 | 0.0751 | 0.1479 | 0.2212 | 0.3314 | 0.4416 | −22% |
| Rb–Cl | 3.819 | 1 | 0.0259 | 0.0993 | 0.1964 | 0.2939 | 0.4404 | 0.5870 | −33% |
| Rb–Cl | 3.860 | 1 | 0.0273 | 0.1060 | 0.2097 | 0.3139 | 0.4704 | 0.6270 | −32% |
| Rb–Cl | 3.880 | 1 | 0.0141 | 0.0430 | 0.0837 | 0.1249 | 0.1869 | 0.2490 | −19% |
| Rb–Cl | 3.893 | 1 | 0.0180 | 0.0618 | 0.1213 | 0.1813 | 0.2715 | 0.3618 | −9% |
| Rb–Cl | 3.893 | 1 | 0.0509 | 0.2251 | 0.4479 | 0.6712 | 1.0064 | 1.3416 | −63% |
| Rb–Cl | 3.941 | 1 | 0.0360 | 0.1503 | 0.2983 | 0.4467 | 0.6697 | 0.8927 | −47% |
| Rb–Cl | 3.945 | 1 | 0.0176 | 0.0621 | 0.1219 | 0.1822 | 0.2729 | 0.3637 | −28% |
| Rb–Cl | 3.950 | 1 | 0.0167 | 0.0573 | 0.1122 | 0.1677 | 0.2511 | 0.3346 | −27% |
| Rb–Cl | 3.972 | 1 | 0.0182 | 0.0632 | 0.1241 | 0.1855 | 0.2778 | 0.3701 | −30% |
| Rb–Cl | 3.978 | 1 | 0.0184 | 0.0655 | 0.1287 | 0.1924 | 0.2882 | 0.3841 | −31% |
| Rb–Cl | 3.989 | 1 | 0.0143 | 0.0451 | 0.0880 | 0.1313 | 0.1965 | 0.2618 | −14% |
| Rb–Cl | 4.031 | 1 | 0.0163 | 0.0544 | 0.1066 | 0.1592 | 0.2383 | 0.3176 | −23% |
| Rb–Cl | 4.038 | 1 | 0.0329 | 0.1363 | 0.2703 | 0.4049 | 0.6068 | 0.8089 | −49% |
| Rb–Cl | 4.040 | 1 | 0.0224 | 0.0853 | 0.1683 | 0.2519 | 0.3773 | 0.5029 | −34% |
| Rb–Cl | 4.059 | 1 | 0.0137 | 0.0431 | 0.0840 | 0.1253 | 0.1875 | 0.2497 | −18% |
| Sr–Cl | 2.789 | 1 | 0.0030 | 0.0034 | 0.0049 | 0.0067 | 0.0096 | 0.0126 | 81% |
| Sr–Cl | 2.792 | 1 | 0.0030 | 0.0035 | 0.0050 | 0.0069 | 0.0100 | 0.0131 | 84% |
| Sr–Cl | 2.792 | 1 | 0.0030 | 0.0035 | 0.0051 | 0.0070 | 0.0101 | 0.0132 | 82% |
| Sr–Cl | 2.793 | 1 | 0.0030 | 0.0035 | 0.0051 | 0.0070 | 0.0100 | 0.0132 | 84% |
| Sr–Cl | 2.795 | 1 | 0.0030 | 0.0034 | 0.0049 | 0.0068 | 0.0097 | 0.0127 | 81% |
| Sr–Cl | 2.796 | 1 | 0.0030 | 0.0035 | 0.0050 | 0.0069 | 0.0100 | 0.0131 | 79% |
| Sr–Cl | 2.798 | 1 | 0.0031 | 0.0035 | 0.0051 | 0.0071 | 0.0102 | 0.0133 | 82% |
| Sr–Cl | 2.799 | 1 | 0.0030 | 0.0035 | 0.0050 | 0.0069 | 0.0099 | 0.0130 | 79% |
| Sr–Cl | 2.802 | 1 | 0.0030 | 0.0035 | 0.0051 | 0.0070 | 0.0101 | 0.0133 | 79% |
| Sr–Cl | 2.807 | 1 | 0.0031 | 0.0036 | 0.0052 | 0.0072 | 0.0104 | 0.0136 | 81% |
| Sr–Cl | 2.811 | 1 | 0.0030 | 0.0036 | 0.0053 | 0.0074 | 0.0106 | 0.0140 | 77% |
| Sr–Cl | 2.813 | 1 | 0.0030 | 0.0036 | 0.0052 | 0.0072 | 0.0103 | 0.0136 | 75% |
| Sr–Cl | 2.814 | 1 | 0.0031 | 0.0037 | 0.0053 | 0.0074 | 0.0106 | 0.0140 | 78% |
| Sr–Cl | 2.815 | 1 | 0.0032 | 0.0037 | 0.0055 | 0.0077 | 0.0111 | 0.0145 | 80% |
| Sr–Cl | 2.818 | 1 | 0.0030 | 0.0037 | 0.0054 | 0.0075 | 0.0108 | 0.0142 | 73% |
| Sr–Cl | 2.821 | 1 | 0.0032 | 0.0037 | 0.0055 | 0.0077 | 0.0110 | 0.0145 | 76% |
| Sr–Cl | 2.830 | 1 | 0.0031 | 0.0039 | 0.0058 | 0.0080 | 0.0116 | 0.0153 | 77% |
| Sr–Cl | 2.838 | 1 | 0.0033 | 0.0040 | 0.0061 | 0.0085 | 0.0123 | 0.0162 | 77% |
| Sr–Cl | 2.840 | 1 | 0.0032 | 0.0040 | 0.0061 | 0.0085 | 0.0123 | 0.0162 | 72% |
| Sr–Cl | 2.843 | 1 | 0.0033 | 0.0040 | 0.0061 | 0.0085 | 0.0123 | 0.0162 | 67% |
| Sr–Cl | 2.848 | 1 | 0.0033 | 0.0041 | 0.0062 | 0.0086 | 0.0125 | 0.0164 | 74% |
| Sr–Cl | 2.853 | 1 | 0.0033 | 0.0042 | 0.0063 | 0.0089 | 0.0129 | 0.0170 | 67% |
| Sr–Cl | 2.858 | 1 | 0.0033 | 0.0042 | 0.0065 | 0.0091 | 0.0131 | 0.0173 | 73% |
| Sr–Cl | 2.858 | 1 | 0.0034 | 0.0043 | 0.0065 | 0.0091 | 0.0133 | 0.0175 | 74% |
| Cd–Cl | 2.549 | 1 | 0.0028 | 0.0034 | 0.0051 | 0.0070 | 0.0102 | 0.0134 | 76% |
| Cd–Cl | 2.575 | 1 | 0.0031 | 0.0039 | 0.0058 | 0.0082 | 0.0119 | 0.0156 | 75% |
| Cd–Cl | 2.578 | 1 | 0.0030 | 0.0039 | 0.0060 | 0.0084 | 0.0123 | 0.0162 | 70% |
| Cd–Cl | 2.579 | 1 | 0.0031 | 0.0038 | 0.0058 | 0.0080 | 0.0117 | 0.0154 | 76% |
| Cd–Cl | 2.581 | 1 | 0.0031 | 0.0039 | 0.0059 | 0.0082 | 0.0119 | 0.0157 | 74% |
| Cd–Cl | 2.592 | 1 | 0.0032 | 0.0040 | 0.0061 | 0.0086 | 0.0125 | 0.0165 | 74% |
| Cd–Cl | 2.594 | 1 | 0.0032 | 0.0041 | 0.0064 | 0.0090 | 0.0131 | 0.0173 | 73% |
| Cd–Cl | 2.595 | 1 | 0.0032 | 0.0041 | 0.0064 | 0.0090 | 0.0130 | 0.0172 | 73% |
| Cd–Cl | 2.597 | 1 | 0.0031 | 0.0040 | 0.0062 | 0.0087 | 0.0127 | 0.0167 | 67% |
| Cd–Cl | 2.602 | 1 | 0.0035 | 0.0047 | 0.0075 | 0.0107 | 0.0156 | 0.0206 | 70% |
| Cd–Cl | 2.602 | 1 | 0.0032 | 0.0042 | 0.0065 | 0.0091 | 0.0133 | 0.0175 | 65% |
| Cd–Cl | 2.610 | 1 | 0.0033 | 0.0044 | 0.0069 | 0.0098 | 0.0143 | 0.0188 | 64% |
| Cd–Cl | 2.610 | 1 | 0.0033 | 0.0044 | 0.0068 | 0.0097 | 0.0141 | 0.0186 | 71% |
| Cd–Cl | 2.615 | 1 | 0.0034 | 0.0044 | 0.0069 | 0.0098 | 0.0142 | 0.0188 | 71% |
| Cd–Cl | 2.619 | 1 | 0.0034 | 0.0045 | 0.0070 | 0.0100 | 0.0145 | 0.0192 | 70% |
| Cd–Cl | 2.622 | 1 | 0.0034 | 0.0046 | 0.0073 | 0.0103 | 0.0150 | 0.0198 | 61% |
| Cd–Cl | 2.639 | 1 | 0.0037 | 0.0052 | 0.0084 | 0.0120 | 0.0176 | 0.0233 | 67% |
| Cd–Cl | 2.641 | 1 | 0.0036 | 0.0049 | 0.0078 | 0.0112 | 0.0163 | 0.0216 | 68% |
| Cd–Cl | 2.646 | 1 | 0.0038 | 0.0053 | 0.0087 | 0.0125 | 0.0183 | 0.0242 | 66% |
| Cd–Cl | 2.663 | 1 | 0.0036 | 0.0051 | 0.0082 | 0.0117 | 0.0172 | 0.0228 | 59% |
| Cd–Cl | 2.669 | 1 | 0.0041 | 0.0063 | 0.0106 | 0.0153 | 0.0226 | 0.0299 | 60% |
| Cd–Cl | 2.674 | 1 | 0.0036 | 0.0052 | 0.0085 | 0.0121 | 0.0177 | 0.0235 | 57% |
| Cd–Cl | 2.686 | 1 | 0.0043 | 0.0067 | 0.0115 | 0.0166 | 0.0246 | 0.0325 | 55% |
| Cd–Cl | 2.705 | 1 | 0.0042 | 0.0067 | 0.0115 | 0.0166 | 0.0245 | 0.0325 | 53% |

Where a shell is narrow, a measurement sees its thermal σ² and the static variance of its lengths added together. By kind, and split at any gap of over 0.2 Å, these are:

| Pair | Contacts in the primitive cell | Mean length (Å) | Static variance (Å²) | Thermal σ² at 20 K (Å²) | At 300 K | Range of lengths (Å) | Range of σ² at 300 K |
| --- | --- | --- | --- | --- | --- | --- | --- |
| Ca–Cl | 24 | 2.696 | 0.0010 | 0.0037 | 0.0082 | 2.659 to 2.778 | 0.0069 to 0.0116 |
| Rb–Cl | 104 | 3.537 | 0.0480 | 0.0136 | 0.1237 | 3.238 to 4.059 | 0.0247 to 0.6712 |
| Sr–Cl | 24 | 2.818 | 0.0005 | 0.0031 | 0.0076 | 2.789 to 2.858 | 0.0067 to 0.0091 |
| Cd–Cl | 24 | 2.618 | 0.0015 | 0.0034 | 0.0105 | 2.549 to 2.705 | 0.0070 to 0.0166 |

#### Pair distribution

Every pair within 13.5 Å adds a Gaussian of variance σ² at its distance. With ρᵢⱼ(r) the pairs of two elements per Å and per atom, each counted from both of its atoms, ρ the atoms per Å³ and w an element's weight, G(r) = Σ wᵢ·wⱼ·ρᵢⱼ(r)/(⟨w⟩²·r) − 4πr·ρ. Here ρ = 1/29.678. For X-rays w is taken as the atomic number, and for neutrons it is the natural element's scattering length in pymatgen's table. At 300 K, in 1/Å²:

| r (Å) | X-rays | neutrons |
| --- | --- | --- |
| 1.20 | −0.51 | −0.51 |
| 1.30 | −0.55 | −0.55 |
| 1.40 | −0.59 | −0.59 |
| 1.50 | −0.63 | −0.63 |
| 1.60 | −0.68 | −0.68 |
| 1.70 | −0.72 | −0.72 |
| 1.80 | −0.76 | −0.76 |
| 1.90 | −0.80 | −0.80 |
| 2.00 | −0.85 | −0.85 |
| 2.10 | −0.89 | −0.89 |
| 2.20 | −0.93 | −0.93 |
| 2.30 | −0.95 | −0.96 |
| 2.40 | −0.80 | −0.90 |
| 2.50 | −0.03 | −0.47 |
| 2.60 | 1.00 | 0.31 |
| 2.70 | 1.24 | 0.82 |
| 2.80 | 0.95 | 0.74 |
| 2.90 | −0.01 | −0.10 |
| 3.00 | −0.62 | −0.65 |
| 3.10 | −0.51 | −0.53 |
| 3.20 | −0.22 | −0.20 |
| 3.30 | 0.01 | 0.15 |
| 3.40 | 0.13 | 0.54 |
| 3.50 | 0.19 | 1.06 |
| 3.60 | 0.24 | 1.64 |
| 3.70 | 0.25 | 2.01 |
| 3.80 | 0.15 | 1.95 |
| 3.90 | −0.01 | 1.47 |
| 4.00 | −0.15 | 0.83 |
| 4.10 | −0.17 | 0.23 |
| 4.20 | −0.04 | −0.21 |
| 4.30 | 0.19 | −0.48 |
| 4.40 | 0.44 | −0.65 |
| 4.50 | 0.59 | −0.75 |
| 4.60 | 0.57 | −0.85 |
| 4.70 | 0.36 | −0.95 |
| 4.80 | 0.07 | −1.04 |
| 4.90 | −0.17 | −1.07 |
| 5.00 | −0.19 | −0.97 |
| 5.10 | 0.07 | −0.74 |
| 5.20 | 0.39 | −0.44 |
| 5.30 | 0.48 | −0.22 |
| 5.40 | 0.27 | −0.18 |
| 5.50 | −0.10 | −0.18 |
| 5.60 | −0.33 | −0.07 |
| 5.70 | −0.34 | 0.05 |
| 5.80 | −0.20 | 0.18 |
| 5.90 | 0.01 | 0.38 |
| 6.00 | 0.22 | 0.60 |
| 6.10 | 0.35 | 0.75 |
| 6.20 | 0.36 | 0.78 |
| 6.30 | 0.26 | 0.71 |
| 6.40 | 0.07 | 0.55 |
| 6.50 | −0.18 | 0.35 |
| 6.60 | −0.44 | 0.14 |
| 6.70 | −0.68 | −0.06 |
| 6.80 | −0.88 | −0.22 |
| 6.90 | −1.02 | −0.32 |
| 7.00 | −1.04 | −0.31 |
| 7.10 | −0.89 | −0.19 |
| 7.20 | −0.52 | 0.04 |
| 7.30 | 0.05 | 0.32 |
| 7.40 | 0.64 | 0.53 |
| 7.50 | 0.94 | 0.58 |
| 7.60 | 0.77 | 0.45 |
| 7.70 | 0.34 | 0.21 |
| 7.80 | −0.04 | −0.01 |
| 7.90 | −0.29 | −0.21 |
| 8.00 | −0.47 | −0.39 |

#### Kinetic energies and isotopes

An atom's kinetic energy K is half of its share of every mode's energy, and its mean force constant is its mass times its mean square angular frequency. K exceeds the classical 3kT/2 by an amount that, when hot, goes as the force constant over the mass, so among one element's sites the stiffest draws the heavy isotopes most. Modes too soft to count elsewhere are given their classical energy here. For a nominal isotope one unit heavier than the element's mean mass m, whether or not it has one, ln β = (K/kT − 3/2)/(m + 1), to first order in the mass. For the first site below at 300 K that is (40.522/25.852 − 1.5)/(35.45 + 1) = 1.85×10⁻³. Between two phases at equilibrium the difference of their 1000 ln β is the vibrational part of the fractionation, per thousand. In the heaviest elements the nucleus's size matters more.

| Element | Atoms | Nearest neighbour (Å) | K at 20 K (meV) | K at 300 K | K at 600 K | Force constant (N/m) | 1000 ln β at 300 K | At 600 K |
| --- | --- | --- | --- | --- | --- | --- | --- | --- |
| Cl | 1 | 2.578 | 12.257 | 40.522 | 78.441 | 50 | 1.85 | 0.47 |
| Cl | 1 | 2.622 | 12.032 | 40.330 | 78.341 | 44 | 1.65 | 0.42 |
| Cl | 1 | 2.673 | 11.603 | 40.480 | 78.422 | 49 | 1.81 | 0.46 |
| Cl | 1 | 2.696 | 12.745 | 40.568 | 78.464 | 51 | 1.90 | 0.48 |
| Cl | 1 | 2.619 | 12.765 | 40.510 | 78.433 | 50 | 1.84 | 0.47 |
| Cl | 1 | 2.685 | 12.935 | 40.640 | 78.502 | 53 | 1.98 | 0.50 |
| Cl | 1 | 2.592 | 12.980 | 40.600 | 78.480 | 52 | 1.93 | 0.49 |
| Cl | 1 | 2.639 | 12.761 | 40.446 | 78.400 | 48 | 1.77 | 0.45 |
| Cl | 1 | 2.602 | 12.825 | 40.448 | 78.401 | 48 | 1.77 | 0.45 |
| Cl | 1 | 2.663 | 11.759 | 40.360 | 78.358 | 45 | 1.68 | 0.43 |
| Cl | 1 | 2.549 | 12.032 | 40.516 | 78.439 | 50 | 1.84 | 0.47 |
| Cl | 1 | 2.597 | 11.689 | 40.382 | 78.370 | 46 | 1.70 | 0.43 |
| Cl | 1 | 2.669 | 13.207 | 40.671 | 78.517 | 54 | 2.01 | 0.51 |
| Cl | 1 | 2.792 | 13.606 | 40.750 | 78.556 | 56 | 2.09 | 0.53 |
| Cl | 1 | 2.581 | 13.464 | 40.697 | 78.529 | 55 | 2.04 | 0.52 |
| Cl | 1 | 2.575 | 13.077 | 40.591 | 78.474 | 52 | 1.92 | 0.49 |
| Cl | 1 | 2.792 | 13.407 | 40.704 | 78.532 | 55 | 2.04 | 0.52 |
| Cl | 1 | 2.579 | 13.541 | 40.675 | 78.517 | 54 | 2.01 | 0.51 |
| Cl | 1 | 2.659 | 11.791 | 40.494 | 78.429 | 49 | 1.82 | 0.46 |
| Cl | 1 | 2.602 | 11.873 | 40.424 | 78.391 | 47 | 1.75 | 0.44 |
| Cl | 1 | 2.674 | 11.668 | 40.352 | 78.354 | 45 | 1.67 | 0.42 |
| Cl | 1 | 2.641 | 12.553 | 40.445 | 78.400 | 48 | 1.77 | 0.45 |
| Cl | 1 | 2.615 | 12.511 | 40.454 | 78.405 | 48 | 1.78 | 0.45 |
| Cl | 1 | 2.675 | 13.301 | 40.742 | 78.554 | 56 | 2.08 | 0.53 |
| Cl | 1 | 2.594 | 12.885 | 40.564 | 78.461 | 51 | 1.90 | 0.48 |
| Cl | 1 | 2.669 | 12.308 | 40.289 | 78.319 | 43 | 1.60 | 0.40 |
| Cl | 1 | 2.595 | 12.933 | 40.564 | 78.461 | 51 | 1.89 | 0.48 |
| Cl | 1 | 2.667 | 11.790 | 40.526 | 78.445 | 50 | 1.86 | 0.47 |
| Cl | 1 | 2.673 | 11.788 | 40.511 | 78.438 | 50 | 1.84 | 0.47 |
| Cl | 1 | 2.610 | 11.403 | 40.260 | 78.307 | 42 | 1.57 | 0.40 |
| Cl | 1 | 2.661 | 13.071 | 40.689 | 78.527 | 55 | 2.03 | 0.52 |
| Cl | 1 | 2.789 | 13.039 | 40.672 | 78.517 | 54 | 2.01 | 0.51 |
| Cl | 1 | 2.661 | 13.366 | 40.723 | 78.544 | 56 | 2.06 | 0.52 |
| Cl | 1 | 2.798 | 13.186 | 40.668 | 78.514 | 54 | 2.01 | 0.51 |
| Cl | 1 | 2.665 | 13.080 | 40.650 | 78.506 | 54 | 1.99 | 0.50 |
| Cl | 1 | 2.610 | 12.943 | 40.501 | 78.428 | 49 | 1.83 | 0.46 |
| Ca | 1 | 2.673 | 19.108 | 42.245 | 79.321 | 113 | 3.27 | 0.83 |
| Ca | 1 | 2.667 | 19.023 | 42.211 | 79.304 | 112 | 3.23 | 0.82 |
| Ca | 1 | 2.659 | 18.638 | 42.070 | 79.231 | 107 | 3.10 | 0.79 |
| Ca | 1 | 2.661 | 18.751 | 42.168 | 79.283 | 110 | 3.19 | 0.81 |
| Rb | 1 | 3.349 | 5.186 | 39.030 | 77.682 | 17 | 0.11 | 0.03 |
| Rb | 1 | 3.326 | 5.765 | 39.091 | 77.713 | 21 | 0.14 | 0.04 |
| Rb | 1 | 3.306 | 5.623 | 39.084 | 77.709 | 21 | 0.14 | 0.03 |
| Rb | 1 | 3.328 | 5.461 | 39.049 | 77.692 | 18 | 0.12 | 0.03 |
| Rb | 1 | 3.263 | 5.574 | 39.074 | 77.704 | 20 | 0.13 | 0.03 |
| Rb | 1 | 3.329 | 5.488 | 39.062 | 77.698 | 19 | 0.13 | 0.03 |
| Rb | 1 | 3.352 | 5.547 | 39.064 | 77.699 | 19 | 0.13 | 0.03 |
| Rb | 1 | 3.397 | 5.260 | 39.025 | 77.680 | 17 | 0.11 | 0.03 |
| Rb | 1 | 3.253 | 6.143 | 39.156 | 77.746 | 26 | 0.17 | 0.04 |
| Rb | 1 | 3.394 | 5.408 | 39.039 | 77.687 | 18 | 0.12 | 0.03 |
| Rb | 1 | 3.238 | 5.791 | 39.110 | 77.723 | 23 | 0.15 | 0.04 |
| Rb | 1 | 3.288 | 5.538 | 39.072 | 77.704 | 20 | 0.13 | 0.03 |
| Sr | 1 | 2.789 | 12.473 | 40.430 | 78.392 | 117 | 0.72 | 0.18 |
| Sr | 1 | 2.792 | 12.355 | 40.375 | 78.364 | 113 | 0.70 | 0.18 |
| Sr | 1 | 2.792 | 12.358 | 40.384 | 78.368 | 113 | 0.70 | 0.18 |
| Sr | 1 | 2.798 | 12.305 | 40.364 | 78.358 | 112 | 0.69 | 0.18 |
| Cd | 1 | 2.592 | 9.736 | 39.764 | 78.053 | 89 | 0.34 | 0.08 |
| Cd | 1 | 2.575 | 9.861 | 39.816 | 78.079 | 94 | 0.35 | 0.09 |
| Cd | 1 | 2.549 | 9.784 | 39.797 | 78.070 | 92 | 0.35 | 0.09 |
| Cd | 1 | 2.594 | 9.716 | 39.766 | 78.054 | 89 | 0.34 | 0.08 |

### Limits

As a test, six supercells were drawn from the harmonic phonons' own distribution of displacements, with zero-point motion. This is the rms force that the harmonic constants miss in them, as a share of the whole, at the first of 100, 300 and 600 K where it passes 40%. The test's supercell is smaller than the phonons', and has harmonic constants of its own. A large share need not shift an element's mean frequency much.

| T (K) | All atoms of ordering F4-1518 | Cl | Ca | Rb | Sr | Cd |
| --- | --- | --- | --- | --- | --- | --- |
| 100 | 38% | 36% | 21% | 68% | 22% | 24% |
| 300 | 55% | 54% | 29% | 74% | 34% | 45% |

| T (K) | All atoms of ordering F4-916 | Cl | Ca | Rb | Sr | Cd |
| --- | --- | --- | --- | --- | --- | --- |
| 100 | 30% | 29% | 20% | 56% | 19% | 27% |
| 300 | 85% | 85% | 30% | 96% | 34% | 38% |

Ordering F4-294 gives no value. In the learned potential 0.39% of its harmonic modes are imaginary beyond 0.3i THz, down to 0.65i THz, in a supercell of 1260 atoms. Most of those modes are interpolated between the supercell's own wave vectors. At q = (0, 1/2, 0) in the conventional cell's reciprocal axes, interpolation gives 0.68i THz, and a supercell that holds that wave vector gives 0.69i THz. So the structure may distort when cold. Values that start from harmonic phonons are given only where that share is at most 0.3%. Thermal motion may still hold the structure, which only dynamics can show. Ordering F4-1 gives no value. In the learned potential 0.38% of its harmonic modes are imaginary beyond 0.3i THz, down to 0.65i THz, in a supercell of 1260 atoms. Most of those modes are interpolated between the supercell's own wave vectors. At q = (0, 1/2, 0) in the conventional cell's reciprocal axes, interpolation gives 0.67i THz, and a supercell that holds that wave vector gives 0.69i THz. So the structure may distort when cold. Values that start from harmonic phonons are given only where that share is at most 0.3%. Thermal motion may still hold the structure, which only dynamics can show. The motion is harmonic, so the peaks are symmetric. These values have no error bar of their own. With the force constants interpolated between the supercell's own wave vectors, ordering F4-1518 has imaginary modes down to 0.46i THz, which are left out of any sum that meets them. At q = (0, 1/2, 0) in the conventional cell's reciprocal axes, interpolation gives 0.46i THz, and a supercell that holds that wave vector gives 0.48i THz. So the structure may distort when cold, and values that hang on the lowest modes are unsure. For these phonons DFT's structure of ordering F4-916 was relaxed afresh in the learned potential, which changed it by −1.0% in volume and up to 0.45 Å in an atom's place. The phonons are those of the result, which can differ from the search's structure too. With the force constants interpolated between the supercell's own wave vectors, ordering F4-916 has imaginary modes down to 0.51i THz, which are left out of any sum that meets them. At q = (0, 1/2, 0) in the conventional cell's reciprocal axes, interpolation gives 0.51i THz, and a supercell that holds that wave vector gives 0.52i THz. So the structure may distort when cold, and values that hang on the lowest modes are unsure. In ordering F4-1518 55% of the rms force at 300 K isn't harmonic, so its values at that temperature and above are rough. For Rb in ordering F4-1518 68% of the rms force isn't harmonic at 100 K, so that element's motion is rough from there. In ordering F4-916 85% of the rms force at 300 K isn't harmonic, so its values at that temperature and above are rough. For Rb in ordering F4-916 56% of the rms force isn't harmonic at 100 K, so that element's motion is rough from there. No separate long-range electric term is added to the phonons, so the splitting of longitudinal from transverse optical modes is missing at Γ and rough near it. The Rb–Cl shell has no clear end, as the next distance after 3.900 Å is 3.960 Å. Neutrons are strongly absorbed by natural Cd, and that absorption is left out.

## Optical properties of Rb3SrCaCdCl9 in polymorph F4

Values are weighted means over 3 orderings of this polymorph, ordering F4-294 (P1) (46%), ordering F4-1518 (P1) (21%) and ordering F4-916 (P1) (17%), which together stand for 84% of its weight at 300 K. Each one's share includes the orderings that it stands for, which have no DFT of their own.

### Ordering F4-294 (P1)

#### Set-up

The cell has 60 atoms, and these vectors in Å, which fix the axes x, y and z and all fractional coordinates: a₁ = (10.4508, -0.0005, 0.0013); a₂ = (5.2183, 10.9393, -0.0009); a₃ = (5.2220, 0.0249, 15.7004). The ground state is that of r²SCAN+rVV10 in VASP, at 600 eV on a 2×2×1 mesh, with 488 valence electrons.

```
       N       E                     dE             d eps       ncg     rms          rms(c)
DAV:   1    -0.741785118222E+03   -0.74179E+03   -0.13298E+01  2700   0.102E+01    0.160E+01
DAV:   2    -0.741847317098E+03   -0.62199E-01   -0.25184E+00  3690   0.455E+00    0.234E+01
DAV:   3    -0.741841582673E+03    0.57344E-02   -0.24036E-01  4590   0.134E+00    0.177E+01
DAV:   4    -0.741774414243E+03    0.67168E-01   -0.11977E-01  3480   0.968E-01    0.645E+00
DAV:   5    -0.741767788198E+03    0.66260E-02   -0.29941E-01  3585   0.124E+00    0.708E+00
DAV:   6    -0.741767376968E+03    0.41123E-03   -0.99569E-02  3465   0.729E-01    0.505E+00
DAV:   7    -0.741764529746E+03    0.28472E-02   -0.17008E-02  4155   0.292E-01    0.376E+00
DAV:   8    -0.741764357315E+03    0.17243E-03   -0.38851E-03  4380   0.156E-01    0.266E+00
DAV:   9    -0.741763564957E+03    0.79236E-03   -0.57010E-04  3510   0.983E-02    0.177E+00
DAV:  10    -0.741763058475E+03    0.50648E-03   -0.78785E-04  3780   0.828E-02    0.103E+00
DAV:  11    -0.741763016153E+03    0.42322E-04   -0.76574E-04  3780   0.484E-02    0.898E-01
DAV:  12    -0.741762931906E+03    0.84247E-04   -0.36921E-05  2205   0.294E-02    0.685E-01
DAV:  13    -0.741762877074E+03    0.54832E-04   -0.28714E-05  2040   0.206E-02    0.593E-01
DAV:  14    -0.741762727592E+03    0.14948E-03   -0.30104E-04  3330   0.693E-02    0.115E-01
DAV:  15    -0.741762745558E+03   -0.17966E-04   -0.18850E-04  2925   0.229E-02    0.112E-01
DAV:  16    -0.741762746482E+03   -0.92441E-06   -0.90979E-06  1920   0.134E-02
   1 F= -.74176275E+03 E0= -.74176275E+03  d E =-.115730E-19
```

Its density was then held while many empty bands were found on other meshes. ε₂ is the sum of the squared dipoles of all the vertical transitions at each energy, broadened by Gaussians of 0.1 eV, since tetrahedra need too much memory in so large a cell. This treats electrons and holes as independent, so it has no excitons, no local fields and no transitions that need a phonon. These are the optical run's main settings.

```
ENCUT = 600
NBANDS = 731
ISMEAR = 0
SIGMA = 0.1
METAGGA = R2SCAN
LUSE_VDW = True
BPARAM = 11.95
CPARAM = 0.0093
ICHARG = 11
LOPTICS = True
OMEGAMAX = 120
NEDOS = 12001
CSHIFT = 1e-06
```

#### Convergence

On the 2×1×1 mesh VASP's real part begins with the static tensor:

```
  frequency dependent      REAL DIELECTRIC FUNCTION (independent particle, no local field effects) density-density
     E(ev)        X           Y           Z
    0.000000    2.842299    2.870380    2.846881
```

On the 3×2×2 mesh VASP's real part begins with the static tensor:

```
  frequency dependent      REAL DIELECTRIC FUNCTION (independent particle, no local field effects) density-density
     E(ev)        X           Y           Z
    0.000000    2.838879    2.858310    2.844097
```

| Mesh | Distinct points | Bands | Complete to (eV) | Least direct gap (eV) | ε₁(0) along x | Along y | Along z | Mean |
| --- | --- | --- | --- | --- | --- | --- | --- | --- |
| 2×1×1 | 2 | 750 | 24.2 | 4.770 | 2.842 | 2.870 | 2.847 | 2.853 |
| 3×2×2 | 8 | 780 | 25.03 | 4.770 | 2.839 | 2.858 | 2.844 | 2.847 |

A run is complete up to its top band's lowest level, measured from the valence top. VASP rounds the number of bands up to suit its processors, so two meshes can have unlike numbers. The finer mesh is the one used from here on. As a check, the static limit was also summed directly from the dipoles at the mesh's points, as ε = 1 + (8π e²/V) Σ w r²/ΔE, where r² is the squared dipole as a mean over x, y and z, with e² = 14.400 eV Å, V = 1794.91 Å³ and w each point's weight with its spins. That gives 2.847, against 2.847 from VASP. Up to 22 eV, where both runs are complete, this sum is 2.760 on the coarser mesh and 2.751 on the finer. The table shows how this sum and the oscillator strengths build up with the transitions' energy.

| Up to (eV) | ε₁(0) so far | Electrons' worth of strength |
| --- | --- | --- |
| 5 | 1.004 | 0.14 |
| 6 | 1.066 | 2.55 |
| 7 | 1.143 | 6.95 |
| 8 | 1.422 | 27.48 |
| 9 | 1.699 | 53.60 |
| 10 | 1.888 | 75.63 |
| 11 | 2.053 | 99.28 |
| 12 | 2.184 | 121.77 |
| 14 | 2.367 | 161.68 |
| 16 | 2.495 | 198.91 |
| 18 | 2.603 | 239.68 |
| 20 | 2.706 | 287.47 |
| 22 | 2.751 | 313.27 |
| 24 | 2.787 | 337.76 |
| 26 | 2.809 | 355.40 |
| 28 | 2.829 | 374.27 |
| 30 | 2.839 | 384.77 |
| all | 2.847 | 396.71 |

A complete set of bands would give about the cell's 488 electrons, so 91 are missing, all in transitions above 25.03 eV. One electron's strength at the energy ΔE adds (4π e² ħ²/mV)/ΔE² = 0.77 eV²/ΔE² to the static permittivity. So the permittivity here is too low, by at most 91 × 0.77/25.03² = 0.11, and by less as far as those transitions lie higher.

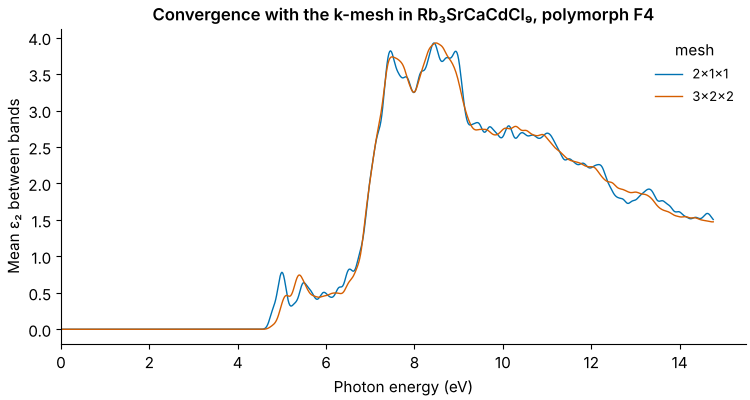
Ordering F4-294 (P1). The mean ε₂ of transitions between bands on each k-mesh, as calculated, with no shift and no further smoothing.

#### The gap

The band edges were sought on the finer mesh and in a further run at the held density, at Γ and at the band edges' own points. These are VASP's levels in eV round the gap, where the edges and the least direct gap lie.

```
 k-point     2 :       0.3333    0.5000    0.0000
  band No.  band energies     occupation
    243      -0.3439      2.00000
    244      -0.2972      2.00000
    245       4.6918      0.00000
    246       5.0221      0.00000
 k-point     1 :       0.0000    0.0000    0.0000
  band No.  band energies     occupation
    243      -0.3618      2.00000
    244      -0.3423      2.00000
    245       4.4276      0.00000
    246       4.8664      0.00000
```

So r²SCAN+rVV10 has the valence top at (0.333, 0.5, 0) and the conduction bottom at Γ, and its gap is 4.4276 − (-0.2972) = 4.725 eV. The least direct gap is 4.770 eV, at Γ.

A semilocal functional tends to make gaps too narrow, so the levels were calculated again in the hybrid HSE06. A gap needs fewer k-points than a spectrum does. It was run at 500 eV on a 2×2×1 mesh, with the band edges' own points added at no weight where the mesh lacks them. r²SCAN was run first with the same settings and no rVV10, to give the starting orbitals and a gap to compare with.

```
 k-point     4 :       0.5000    0.5000    0.0000
  band No.  band energies     occupation
    243      -0.3296      2.00000
    244      -0.2658      2.00000
    245       4.7670      0.00000
    246       5.1065      0.00000
 k-point     1 :       0.0000    0.0000    0.0000
  band No.  band energies     occupation
    243      -0.3530      2.00000
    244      -0.3307      2.00000
    245       4.4684      0.00000
    246       4.8955      0.00000
```

Its gap is 4.4684 − (-0.2658) = 4.734 eV, and its least direct gap among these few points 4.799 eV. The hybrid then took these settings and cycles.

```
ENCUT = 500
NBANDS = 272
GGA = PE
LHFCALC = True
HFSCREEN = 0.20787
PRECFOCK = Fast
```

```
       N       E                     dE             d eps       ncg     rms          rms(c)
DAV:   1    -0.322699380805E+03   -0.32270E+03   -0.59288E+00  3856   0.876E+00    0.224E+01
DAV:   2    -0.322756794706E+03   -0.57414E-01   -0.36879E-01  4288   0.183E+00    0.185E+01
DAV:   3    -0.322754948637E+03    0.18461E-02   -0.40827E-02  4384   0.482E-01    0.155E+01
DAV:   4    -0.322753205176E+03    0.17435E-02   -0.88555E-03  3008   0.234E-01    0.117E+01
DAV:   5    -0.322752518452E+03    0.68672E-03   -0.26603E-03  2096   0.174E-01    0.876E+00
DAV:   6    -0.322752311496E+03    0.20696E-03   -0.14331E-03  1840   0.195E-01    0.658E+00
DAV:   7    -0.322752296014E+03    0.15483E-04   -0.14006E-03  1840   0.177E-01
   1 F= -.32275230E+03 E0= -.32275230E+03  d E =-.113830E-15
```

These are its levels at every point that was run.

```
 k-point     1 :       0.0000    0.0000    0.0000
  band No.  band energies     occupation
    243      -0.9243      2.00000
    244      -0.8825      2.00000
    245       4.6749      0.00000
    246       5.1596      0.00000
 k-point     2 :       0.5000    0.0000    0.0000
  band No.  band energies     occupation
    243      -0.8740      2.00000
    244      -0.8108      2.00000
    245       5.0128      0.00000
    246       5.4233      0.00000
 k-point     3 :       0.0000    0.5000    0.0000
  band No.  band energies     occupation
    243      -0.9000      2.00000
    244      -0.8565      2.00000
    245       4.8437      0.00000
    246       5.1726      0.00000
 k-point     4 :       0.5000    0.5000    0.0000
  band No.  band energies     occupation
    243      -0.8812      2.00000
    244      -0.8088      2.00000
    245       5.0232      0.00000
    246       5.3732      0.00000
 k-point     5 :       0.3333    0.5000    0.0000
  band No.  band energies     occupation
    243      -0.8850      2.00000
    244      -0.8277      2.00000
    245       4.9732      0.00000
    246       5.3167      0.00000
```

The valence top lies at (0.5, 0.5, 0) and the conduction bottom at Γ, so the gap is 4.6749 − (-0.8088) = 5.484 eV. Among these points the least direct gap is 5.557 eV, at Γ. At the same settings the hybrid thus changes the gap by +0.749 eV. Those settings, with no rVV10, a lower cutoff and fewer points, take the gap from r²SCAN+rVV10's 4.725 to 4.734 eV, which no error bar here covers. Against the gap of the spectrum's own bands, HSE06's lies 5.4837 − 4.7248 = 0.7589 eV higher. Moving all their empty levels up by that puts their least direct gap at 4.770 + 0.759 = 5.53 eV.

For an error bar both were run again on a 1×1×1 mesh. First r²SCAN, then HSE06:

```
 k-point     2 :       0.3333    0.5000    0.0000
  band No.  band energies     occupation
    243      -0.3319      2.00000
    244      -0.2872      2.00000
    245       4.7154      0.00000
    246       5.0466      0.00000
 k-point     1 :       0.0000    0.0000    0.0000
  band No.  band energies     occupation
    243      -0.3499      2.00000
    244      -0.3334      2.00000
    245       4.4637      0.00000
    246       4.8910      0.00000
```

```
 k-point     2 :       0.3333    0.5000    0.0000
  band No.  band energies     occupation
    243      -0.8810      2.00000
    244      -0.8280      2.00000
    245       4.9693      0.00000
    246       5.3138      0.00000
 k-point     1 :       0.0000    0.0000    0.0000
  band No.  band energies     occupation
    243      -0.9231      2.00000
    244      -0.8875      2.00000
    245       4.6761      0.00000
    246       5.1604      0.00000
```

Here the gaps are 4.4637 − (-0.2872) = 4.751 eV and 4.6761 − (-0.8280) = 5.504 eV, so the hybrid's change is +0.753 eV. HSE06's gaps on the two meshes differ by |5.4837 − 5.5041| = 0.0204 eV.

Heavy atoms' orbitals make up part of the band edges, so r²SCAN was also run with spinors and spin–orbit coupling, self-consistently on a 2×1×1 mesh with the band edges' own points added. These are the edges without the coupling, and then with it, where each level holds one electron.

```
 k-point     2 :       0.5000    0.0000    0.0000
  band No.  band energies     occupation
    243      -0.6619      2.00000
    244      -0.6021      2.00000
    245       4.4242      0.00000
    246       4.8083      0.00000
 k-point     1 :       0.0000    0.0000    0.0000
  band No.  band energies     occupation
    243      -0.6870      2.00000
    244      -0.6655      2.00000
    245       4.1330      0.00000
    246       4.5601      0.00000
```

```
 k-point     2 :       0.5000    0.0000    0.0000
  band No.  band energies     occupation
    485      -0.6494      1.00000
    486      -0.6494      1.00000
    487      -0.5953      1.00000
    488      -0.5953      1.00000
    489       4.4250      0.00000
    490       4.4250      0.00000
    491       4.8086      0.00000
    492       4.8086      0.00000
 k-point     1 :       0.0000    0.0000    0.0000
  band No.  band energies     occupation
    485      -0.6668      1.00000
    486      -0.6668      1.00000
    487      -0.6497      1.00000
    488      -0.6497      1.00000
    489       4.1336      0.00000
    490       4.1336      0.00000
    491       4.5604      0.00000
    492       4.5604      0.00000
```

The gap goes from 4.1330 − (-0.6021) = 4.735 eV to 4.1336 − (-0.5953) = 4.729 eV, a change of -0.006 eV. Added to HSE06's gap, that gives 5.48 eV. The spectrum below leaves the coupling out.

#### Which transitions are allowed

A transition's oscillator strength along an axis is f = ΔE |r|² / (ħ²/2m), with r the dipole between its two states, read from VASP's file WAVEDER. It is added up over degenerate levels, for one spin. ħ²/2m is 3.810 eV Å². Here and below, physical constants are CODATA's. V1 is the highest filled band and C1 the lowest empty one. Here a transition counts as allowed if f reaches 0.05 along some axis, as forbidden if it stays under 0.001, and as weak in between. These are the lowest at the points of the further run, among those from at most the 11 highest filled bands to at most the 7 lowest empty ones, with r²SCAN+rVV10's own energies.

At Γ:

| ΔE (eV) | From | To | r² along x, y, z (Å²) | f along x | f along y | f along z | Kind |
| --- | --- | --- | --- | --- | --- | --- | --- |
| 4.770 | V1 (Cl p 86% and Cd d 11%) | C1 (Cd s 62%, Cl s 13% and Cl p 12%) | 0.0253, 0.0096, 0.0291 | 0.0317 | 0.0120 | 0.0365 | weak |
| 4.789 | V2 (Cl p 93%) | C1 (Cd s 62%, Cl s 13% and Cl p 12%) | 0.0117, 0.0020, 0.0809 | 0.0147 | 0.0026 | 0.1017 | allowed |
| 4.796 | V3 (Cl p 96%) | C1 (Cd s 62%, Cl s 13% and Cl p 12%) | 0.1225, 0.0009, 0.0424 | 0.1542 | 0.0011 | 0.0534 | allowed |
| 4.832 | V4 (Cl p 87%) | C1 (Cd s 62%, Cl s 13% and Cl p 12%) | 0.0018, 0.0004, 0.0269 | 0.0022 | 0.0006 | 0.0340 | weak |
| 4.857 | V5 (Cl p 88%) | C1 (Cd s 62%, Cl s 13% and Cl p 12%) | 0.0000, 0.0000, 0.0059 | 0.0000 | 0.0000 | 0.0075 | weak |
| 4.875 | V6 (Cl p 92%) | C1 (Cd s 62%, Cl s 13% and Cl p 12%) | 0.0219, 0.0013, 0.0137 | 0.0281 | 0.0017 | 0.0175 | weak |
| 4.877 | V7 (Cl p 97%) | C1 (Cd s 62%, Cl s 13% and Cl p 12%) | 0.0087, 0.0008, 0.0001 | 0.0111 | 0.0010 | 0.0001 | weak |
| 4.887 | V8 (Cl p 94%) | C1 (Cd s 62%, Cl s 13% and Cl p 12%) | 0.0635, 0.0000, 0.0017 | 0.0815 | 0.0000 | 0.0022 | allowed |
| 4.913 | V9 (Cl p 93%) | C1 (Cd s 62%, Cl s 13% and Cl p 12%) | 0.0824, 0.0010, 0.0002 | 0.1063 | 0.0013 | 0.0002 | allowed |
| 4.922 | V10 (Cl p 95%) | C1 (Cd s 62%, Cl s 13% and Cl p 12%) | 0.0009, 0.0133, 0.0025 | 0.0011 | 0.0171 | 0.0032 | weak |
| 4.932 | V11 (Cl p 96%) | C1 (Cd s 62%, Cl s 13% and Cl p 12%) | 0.0912, 0.0000, 0.1169 | 0.1180 | 0.0001 | 0.1513 | allowed |
| 5.209 | V1 (Cl p 86% and Cd d 11%) | C2 (Cd s 63% and Cl p 15%) | 0.0049, 0.0148, 0.0148 | 0.0067 | 0.0202 | 0.0202 | weak |

At (0.333, 0.5, 0):

| ΔE (eV) | From | To | r² along x, y, z (Å²) | f along x | f along y | f along z | Kind |
| --- | --- | --- | --- | --- | --- | --- | --- |
| 4.989 | V1 (Cl p 81% and Cd d 17%) | C1 (Cd s 66% and Cl p 17%) | 0.0019, 0.0145, 0.0031 | 0.0025 | 0.0190 | 0.0040 | weak |
| 5.036 | V2 (Cl p 86% and Cd d 12%) | C1 (Cd s 66% and Cl p 17%) | 0.0083, 0.0340, 0.0001 | 0.0109 | 0.0450 | 0.0001 | weak |
| 5.042 | V3 (Cl p 86% and Cd d 11%) | C1 (Cd s 66% and Cl p 17%) | 0.0010, 0.0083, 0.0018 | 0.0013 | 0.0110 | 0.0024 | weak |
| 5.067 | V4 (Cl p 96%) | C1 (Cd s 66% and Cl p 17%) | 0.0028, 0.0022, 0.0050 | 0.0038 | 0.0030 | 0.0067 | weak |
| 5.088 | V5 (Cl p 89%) | C1 (Cd s 66% and Cl p 17%) | 0.0051, 0.0004, 0.0521 | 0.0069 | 0.0006 | 0.0695 | allowed |
| 5.115 | V6 (Cl p 96%) | C1 (Cd s 66% and Cl p 17%) | 0.0002, 0.0027, 0.0029 | 0.0003 | 0.0037 | 0.0039 | weak |
| 5.119 | V7 (Cl p 96%) | C1 (Cd s 66% and Cl p 17%) | 0.0009, 0.0002, 0.0223 | 0.0013 | 0.0003 | 0.0299 | weak |
| 5.131 | V8 (Cl p 96%) | C1 (Cd s 66% and Cl p 17%) | 0.0024, 0.0000, 0.0012 | 0.0032 | 0.0000 | 0.0016 | weak |
| 5.141 | V9 (Cl p 96%) | C1 (Cd s 66% and Cl p 17%) | 0.0003, 0.0008, 0.0177 | 0.0004 | 0.0011 | 0.0239 | weak |
| 5.144 | V10 (Cl p 95%) | C1 (Cd s 66% and Cl p 17%) | 0.0041, 0.0008, 0.0016 | 0.0055 | 0.0011 | 0.0022 | weak |
| 5.152 | V11 (Cl p 96%) | C1 (Cd s 66% and Cl p 17%) | 0.0214, 0.0021, 0.0025 | 0.0289 | 0.0028 | 0.0034 | weak |
| 5.319 | V1 (Cl p 81% and Cd d 17%) | C2 (Cd s 64% and Cl p 18%) | 0.0040, 0.0181, 0.0177 | 0.0056 | 0.0253 | 0.0247 | weak |

The lowest transition, at Γ, goes from Cl p 86% and Cd d 11% to Cd s 62%, Cl s 13% and Cl p 12%. It is weak, with f = 0.036 along z. The lowest allowed one at the points listed lies 0.019 eV higher, at Γ.

#### The spectrum

These are rows of VASP's imaginary part, every 0.1 eV and then every 0.5, on the 3×2×2 mesh, from just under the gap, before any shift.

```
  frequency dependent IMAGINARY DIELECTRIC FUNCTION (independent particle, no local field effects) density-density
     E(ev)      X         Y         Z
    4.500000    0.000012    0.000003    0.000014
    4.600000    0.001347    0.000267    0.001522
    4.700000    0.023260    0.004588    0.024528
    4.800000    0.089764    0.023187    0.075905
    4.900000    0.214824    0.116058    0.143473
    5.000000    0.387960    0.354674    0.310855
    5.100000    0.457450    0.394884    0.528403
    5.200000    0.411484    0.408644    0.560353
    5.300000    0.455495    0.706931    0.725857
    5.400000    0.577732    0.892877    0.768348
    5.500000    0.637711    0.599242    0.707788
    5.600000    0.488044    0.447717    0.631038
    5.700000    0.402473    0.423769    0.558508
    5.800000    0.427423    0.399983    0.504647
    5.900000    0.449499    0.381339    0.513084
    6.000000    0.422344    0.444770    0.516531
    6.100000    0.442779    0.469098    0.544857
    6.200000    0.508783    0.396164    0.586695
    6.300000    0.433065    0.426732    0.623517
    6.400000    0.382879    0.602296    0.572601
    6.500000    0.523074    0.724719    0.637318
    6.600000    0.750696    0.587106    0.792507
    6.700000    0.912679    0.769411    0.863704
    6.800000    0.974026    1.281570    1.039241
    6.900000    1.453752    1.757071    1.611479
    7.000000    2.042829    2.105313    2.052175
    7.100000    2.490464    2.552347    2.400090
    7.200000    2.617456    2.929851    2.884240
    7.300000    3.195145    3.172573    3.310055
    7.400000    3.833116    3.568121    3.526454
    7.500000    3.793805    3.864622    3.540485
    7.600000    3.820960    3.938841    3.379000
    7.700000    3.837040    3.800203    3.350794
    7.800000    3.556415    3.651916    3.343585
    7.900000    3.166770    3.569546    3.252288
    8.000000    3.158764    3.405273    3.211610
    8.100000    3.485743    3.413421    3.371714
    8.200000    3.633529    3.647052    3.545816
    8.300000    3.897823    3.778666    3.695312
    8.400000    4.107224    3.847202    3.737788
    8.500000    4.056758    3.893474    3.810513
    8.600000    4.004068    3.746246    3.907938
    8.700000    4.016336    3.642659    3.758230
    8.800000    3.850979    3.662326    3.618997
    8.900000    3.650087    3.535216    3.572029
    9.000000    3.514023    3.295998    3.355658
    9.100000    3.236909    3.047907    3.070900
    9.200000    2.987945    2.830976    2.919484
    9.300000    2.776689    2.744579    2.816225
    9.400000    2.700848    2.740668    2.770380
    9.500000    2.670574    2.850594    2.694047
    9.600000    2.731351    2.781639    2.698891
    9.700000    2.727951    2.696062    2.702193
    9.800000    2.584896    2.734833    2.685550
    9.900000    2.568161    2.755495    2.722763
   10.000000    2.706770    2.676562    2.831252
   10.100000    2.797981    2.592442    2.867524
   10.200000    2.715582    2.616256    2.947269
   10.300000    2.701310    2.655823    2.990133
   10.400000    2.716279    2.583922    2.912237
   10.500000    2.791126    2.594305    2.792847
   10.600000    2.776046    2.636870    2.680509
   10.700000    2.682191    2.693965    2.622499
   10.800000    2.619254    2.764217    2.589160
   10.900000    2.606324    2.814192    2.585187
   11.000000    2.512242    2.828277    2.521677
   11.100000    2.399463    2.821269    2.420887
   11.200000    2.298408    2.794618    2.343402
   11.300000    2.193589    2.829054    2.267347
   11.400000    2.104761    2.808301    2.185013
   11.500000    1.996341    2.840633    2.141520
   11.600000    1.987030    2.786162    2.140816
   11.700000    2.040056    2.697242    2.123842
   11.800000    2.035706    2.635552    2.115364
   11.900000    2.025664    2.570435    2.097538
   12.000000    2.068479    2.545945    2.072039
   12.100000    2.076618    2.454614    2.080512
   12.200000    1.953103    2.341459    2.071226
   12.300000    1.889375    2.281529    1.985967
   12.400000    1.920372    2.199820    1.952043
   12.500000    1.922842    2.124183    1.947451
   12.600000    1.877147    2.061778    1.884430
   12.700000    1.908934    1.974330    1.878966
   12.800000    1.986282    1.820658    1.879195
   12.900000    2.001925    1.749061    1.864334
   13.000000    2.025837    1.767646    1.842885
   13.100000    2.006576    1.721543    1.863532
   13.200000    1.953218    1.663219    1.944665
   13.300000    1.903515    1.598066    1.968860
   13.400000    1.878453    1.539481    1.878858
   13.500000    1.810709    1.488495    1.770767
   13.600000    1.734624    1.481422    1.712446
   13.700000    1.669407    1.520617    1.673727
   13.800000    1.594976    1.550950    1.633236
   13.900000    1.581852    1.508305    1.585447
   14.000000    1.553165    1.496078    1.574096
   14.100000    1.575191    1.478621    1.573819
   14.200000    1.552877    1.482014    1.569552
   14.300000    1.497732    1.523748    1.563975
   14.400000    1.500836    1.544043    1.512735
   14.500000    1.497851    1.538795    1.455023
   14.600000    1.486714    1.517192    1.458347
   14.700000    1.455012    1.499829    1.472385
   15.000000    1.528312    1.539796    1.495822
   15.500000    1.470603    1.485083    1.483773
   16.000000    1.612487    1.333365    1.627917
   16.500000    1.521808    1.158216    1.590809
   17.000000    1.529225    1.231270    1.453641
   17.500000    1.405252    1.346293    1.428454
   18.000000    1.490005    1.493921    1.502026
   18.500000    1.653218    1.611363    1.618621
   19.000000    1.685165    1.897143    1.768443
   19.500000    1.251690    1.496833    1.273625
   20.000000    0.936483    1.000189    0.935368
   20.500000    0.875223    0.859278    0.916708
   21.000000    0.777255    0.648279    0.723590
   21.500000    0.598812    0.529660    0.603442
   22.000000    0.765961    0.731655    0.675579
   22.500000    0.858825    0.895437    0.884539
   23.000000    0.588515    0.588824    0.589657
   23.500000    0.474071    0.506294    0.483352
   24.000000    0.420009    0.481543    0.443669
```

Every transition under 30 eV was moved up by the 0.759 eV that brings the gap to HSE06's, with its dipole kept, and ε₁ was found again. That takes the mean static permittivity from 2.85 to 2.72, with principal values from 2.71 to 2.73.

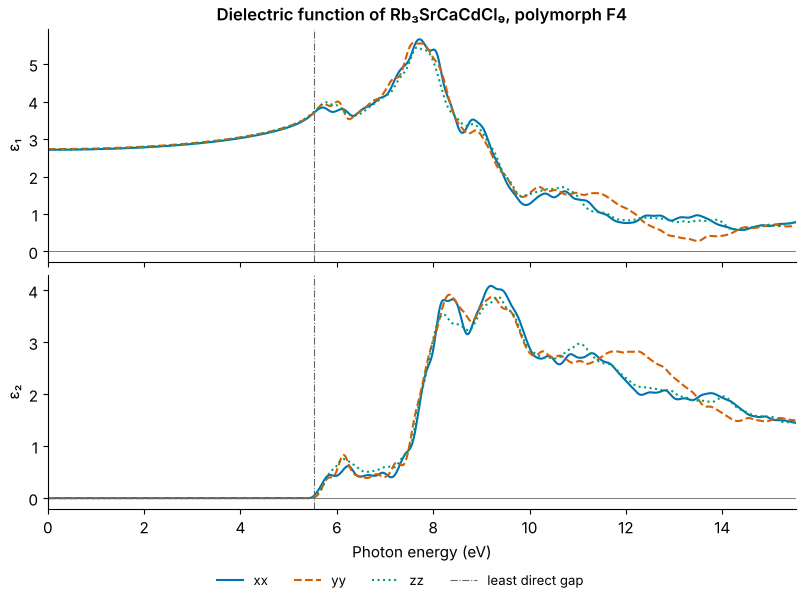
Ordering F4-294 (P1). The real (top) and imaginary (bottom) diagonal parts of the dielectric tensor from independent transitions in r²SCAN+rVV10, moved up by 0.76 eV to HSE06's gap, smoothed by 0.05 eV.

The table gives the tensor that results, in the axes above, each value as a mean over 0.02 eV. The complex index is n + ik = √ε, the absorption coefficient is α = 4πk/λ, and the reflectance face on is |(√ε − 1)/(√ε + 1)|². In the table n, k and α are those of the mean of the tensor's diagonal, and R is the mean over its three principal polarisations.

| Energy (eV) | ε₁ xx | ε₁ yy | ε₁ zz | ε₁ xy | ε₁ xz | ε₁ yz | ε₂ xx | ε₂ yy | ε₂ zz | ε₂ xy | ε₂ xz | ε₂ yz | n | k | α (1/µm) | R (%) |
| --- | --- | --- | --- | --- | --- | --- | --- | --- | --- | --- | --- | --- | --- | --- | --- | --- |
| 0.0 | 2.71 | 2.73 | 2.72 | 0.00 | 0.00 | 0.00 | 0.00 | 0.00 | 0.00 | 0.00 | 0.00 | 0.00 | 1.649 | 0.000 | 0.00 | 6.0 |
| 0.5 | 2.72 | 2.73 | 2.72 | 0.00 | 0.00 | 0.00 | 0.00 | 0.00 | 0.00 | 0.00 | 0.00 | 0.00 | 1.650 | 0.000 | 0.00 | 6.0 |
| 1.0 | 2.73 | 2.75 | 2.73 | 0.00 | 0.00 | 0.00 | 0.00 | 0.00 | 0.00 | 0.00 | 0.00 | 0.00 | 1.654 | 0.000 | 0.00 | 6.1 |
| 1.5 | 2.75 | 2.77 | 2.75 | 0.00 | 0.00 | 0.00 | 0.00 | 0.00 | 0.00 | 0.00 | 0.00 | 0.00 | 1.660 | 0.000 | 0.00 | 6.2 |
| 2.0 | 2.78 | 2.80 | 2.78 | 0.00 | 0.00 | 0.00 | 0.00 | 0.00 | 0.00 | 0.00 | 0.00 | 0.00 | 1.669 | 0.000 | 0.00 | 6.3 |
| 2.5 | 2.82 | 2.84 | 2.82 | 0.00 | 0.00 | 0.00 | 0.00 | 0.00 | 0.00 | 0.00 | 0.00 | 0.00 | 1.681 | 0.000 | 0.00 | 6.4 |
| 3.0 | 2.87 | 2.89 | 2.88 | 0.00 | 0.00 | 0.00 | 0.00 | 0.00 | 0.00 | 0.00 | 0.00 | 0.00 | 1.696 | 0.000 | 0.00 | 6.7 |
| 3.5 | 2.94 | 2.96 | 2.94 | 0.00 | 0.00 | 0.00 | 0.00 | 0.00 | 0.00 | 0.00 | 0.00 | 0.00 | 1.716 | 0.000 | 0.00 | 7.0 |
| 4.0 | 3.02 | 3.05 | 3.03 | 0.00 | 0.00 | 0.00 | 0.00 | 0.00 | 0.00 | 0.00 | 0.00 | 0.00 | 1.742 | 0.000 | 0.00 | 7.3 |
| 4.5 | 3.14 | 3.17 | 3.16 | 0.00 | 0.00 | 0.00 | 0.00 | 0.00 | 0.00 | 0.00 | 0.00 | 0.00 | 1.776 | 0.000 | 0.00 | 7.8 |
| 4.6 | 3.17 | 3.20 | 3.19 | 0.00 | 0.00 | 0.00 | 0.00 | 0.00 | 0.00 | 0.00 | 0.00 | 0.00 | 1.785 | 0.000 | 0.00 | 7.9 |
| 4.7 | 3.20 | 3.23 | 3.22 | 0.00 | 0.00 | 0.00 | 0.00 | 0.00 | 0.00 | 0.00 | 0.00 | 0.00 | 1.794 | 0.000 | 0.00 | 8.1 |
| 4.8 | 3.24 | 3.26 | 3.26 | 0.00 | 0.00 | 0.00 | 0.00 | 0.00 | 0.00 | 0.00 | 0.00 | 0.00 | 1.803 | 0.000 | 0.00 | 8.2 |
| 4.9 | 3.27 | 3.30 | 3.29 | 0.00 | 0.00 | 0.00 | 0.00 | 0.00 | 0.00 | 0.00 | 0.00 | 0.00 | 1.813 | 0.000 | 0.00 | 8.4 |
| 5.0 | 3.31 | 3.34 | 3.34 | 0.00 | 0.00 | 0.00 | 0.00 | 0.00 | 0.00 | 0.00 | 0.00 | 0.00 | 1.825 | 0.000 | 0.00 | 8.5 |
| 5.1 | 3.36 | 3.38 | 3.39 | 0.00 | 0.00 | 0.00 | 0.00 | 0.00 | 0.00 | 0.00 | 0.00 | 0.00 | 1.838 | 0.000 | 0.00 | 8.7 |
| 5.2 | 3.41 | 3.44 | 3.44 | 0.00 | 0.00 | 0.00 | 0.00 | 0.00 | 0.00 | 0.00 | 0.00 | 0.00 | 1.852 | 0.000 | 0.00 | 8.9 |
| 5.3 | 3.48 | 3.50 | 3.51 | 0.00 | 0.00 | -0.01 | 0.00 | 0.00 | 0.00 | 0.00 | 0.00 | 0.00 | 1.869 | 0.000 | 0.00 | 9.2 |
| 5.4 | 3.56 | 3.57 | 3.60 | 0.00 | -0.01 | -0.01 | 0.00 | 0.00 | 0.00 | 0.00 | 0.00 | 0.00 | 1.891 | 0.000 | 0.00 | 9.5 |
| 5.5 | 3.67 | 3.67 | 3.70 | 0.00 | -0.01 | -0.01 | 0.00 | 0.00 | 0.00 | 0.00 | 0.00 | 0.00 | 1.918 | 0.000 | 0.00 | 9.9 |
| 5.6 | 3.78 | 3.80 | 3.80 | 0.00 | -0.03 | -0.01 | 0.13 | 0.04 | 0.09 | 0.00 | 0.00 | -0.02 | 1.949 | 0.022 | 1.27 | 10.4 |
| 5.7 | 3.86 | 3.96 | 3.94 | 0.01 | -0.03 | 0.00 | 0.29 | 0.21 | 0.20 | 0.00 | -0.05 | -0.03 | 1.981 | 0.058 | 3.36 | 10.9 |
| 5.8 | 3.80 | 3.90 | 4.00 | 0.01 | 0.03 | 0.02 | 0.44 | 0.41 | 0.42 | 0.01 | -0.05 | -0.02 | 1.978 | 0.107 | 6.29 | 10.9 |
| 5.9 | 3.70 | 3.87 | 3.90 | 0.01 | 0.04 | 0.01 | 0.44 | 0.38 | 0.55 | 0.02 | -0.01 | -0.02 | 1.959 | 0.117 | 6.98 | 10.6 |
| 6.0 | 3.75 | 4.03 | 3.92 | -0.01 | 0.03 | 0.03 | 0.42 | 0.50 | 0.61 | 0.05 | -0.02 | -0.02 | 1.979 | 0.129 | 7.83 | 11.0 |
| 6.1 | 3.81 | 3.93 | 3.81 | -0.08 | 0.06 | 0.04 | 0.50 | 0.84 | 0.77 | 0.01 | 0.00 | -0.02 | 1.970 | 0.179 | 11.05 | 11.0 |
| 6.2 | 3.76 | 3.53 | 3.68 | -0.04 | 0.04 | 0.06 | 0.63 | 0.79 | 0.73 | -0.08 | 0.03 | 0.00 | 1.921 | 0.187 | 11.76 | 10.3 |
| 6.3 | 3.60 | 3.53 | 3.63 | 0.05 | 0.01 | 0.05 | 0.59 | 0.51 | 0.68 | -0.04 | 0.04 | 0.05 | 1.901 | 0.156 | 9.97 | 9.9 |
| 6.4 | 3.64 | 3.67 | 3.63 | 0.02 | -0.01 | 0.01 | 0.43 | 0.43 | 0.60 | 0.02 | 0.02 | 0.08 | 1.913 | 0.128 | 8.30 | 10.0 |
| 6.5 | 3.77 | 3.75 | 3.67 | -0.02 | 0.01 | -0.05 | 0.40 | 0.42 | 0.53 | 0.01 | 0.01 | 0.05 | 1.935 | 0.117 | 7.71 | 10.3 |
| 6.6 | 3.85 | 3.84 | 3.78 | -0.01 | 0.02 | -0.03 | 0.44 | 0.38 | 0.49 | -0.02 | 0.03 | -0.01 | 1.959 | 0.112 | 7.50 | 10.6 |
| 6.7 | 3.89 | 3.98 | 3.87 | 0.01 | -0.01 | 0.00 | 0.44 | 0.40 | 0.52 | -0.02 | 0.05 | 0.01 | 1.982 | 0.115 | 7.79 | 11.0 |
| 6.8 | 3.99 | 4.05 | 3.96 | 0.02 | -0.04 | -0.02 | 0.42 | 0.47 | 0.52 | -0.01 | 0.03 | 0.03 | 2.004 | 0.117 | 8.08 | 11.3 |
| 6.9 | 4.11 | 4.09 | 4.06 | 0.01 | -0.04 | -0.04 | 0.48 | 0.44 | 0.56 | 0.00 | 0.00 | 0.01 | 2.025 | 0.122 | 8.53 | 11.6 |
| 7.0 | 4.13 | 4.28 | 4.14 | 0.00 | 0.00 | -0.03 | 0.49 | 0.40 | 0.61 | -0.02 | 0.00 | 0.00 | 2.049 | 0.121 | 8.61 | 12.0 |
| 7.1 | 4.28 | 4.51 | 4.20 | 0.03 | -0.03 | -0.04 | 0.39 | 0.47 | 0.61 | -0.02 | 0.03 | -0.01 | 2.084 | 0.118 | 8.46 | 12.5 |
| 7.2 | 4.58 | 4.64 | 4.40 | 0.04 | -0.06 | -0.02 | 0.42 | 0.69 | 0.57 | 0.02 | 0.00 | -0.05 | 2.135 | 0.131 | 9.57 | 13.3 |
| 7.3 | 4.83 | 4.63 | 4.63 | 0.02 | -0.07 | 0.02 | 0.62 | 0.67 | 0.71 | 0.04 | -0.05 | -0.02 | 2.172 | 0.154 | 11.36 | 13.9 |
| 7.4 | 4.95 | 5.01 | 4.76 | -0.01 | -0.01 | 0.00 | 0.84 | 0.61 | 0.84 | 0.05 | -0.09 | -0.01 | 2.221 | 0.171 | 12.83 | 14.6 |
| 7.5 | 5.07 | 5.46 | 5.01 | -0.06 | 0.02 | 0.03 | 0.92 | 0.95 | 0.90 | 0.01 | -0.07 | -0.01 | 2.285 | 0.202 | 15.36 | 15.6 |
| 7.6 | 5.48 | 5.59 | 5.40 | -0.02 | 0.06 | 0.00 | 1.12 | 1.54 | 1.24 | -0.03 | -0.08 | 0.06 | 2.360 | 0.275 | 21.19 | 16.9 |
| 7.7 | 5.70 | 5.53 | 5.45 | 0.00 | 0.12 | -0.07 | 1.70 | 1.87 | 1.84 | -0.02 | -0.02 | 0.01 | 2.388 | 0.377 | 29.46 | 17.8 |
| 7.8 | 5.59 | 5.56 | 5.36 | 0.00 | 0.06 | -0.05 | 2.26 | 2.30 | 2.15 | -0.02 | 0.06 | -0.06 | 2.392 | 0.468 | 36.96 | 18.4 |
| 7.9 | 5.33 | 5.40 | 5.35 | 0.03 | 0.00 | 0.01 | 2.56 | 2.73 | 2.61 | -0.04 | 0.00 | -0.08 | 2.381 | 0.552 | 44.23 | 18.8 |
| 8.0 | 5.41 | 5.15 | 5.10 | 0.05 | 0.09 | 0.05 | 2.78 | 3.03 | 3.08 | 0.01 | -0.02 | -0.06 | 2.369 | 0.625 | 50.71 | 19.3 |
| 8.1 | 5.27 | 5.02 | 4.69 | 0.01 | 0.07 | 0.09 | 3.53 | 3.31 | 3.42 | 0.03 | 0.09 | -0.05 | 2.350 | 0.728 | 59.74 | 20.0 |
| 8.2 | 4.52 | 4.70 | 4.23 | -0.01 | 0.01 | 0.15 | 3.86 | 3.72 | 3.56 | 0.02 | 0.07 | 0.03 | 2.270 | 0.818 | 67.97 | 20.1 |
| 8.3 | 4.12 | 4.21 | 3.83 | 0.02 | 0.00 | 0.07 | 3.77 | 3.94 | 3.48 | 0.00 | 0.07 | 0.17 | 2.187 | 0.853 | 71.72 | 19.6 |
| 8.4 | 3.81 | 3.73 | 3.68 | 0.03 | -0.01 | -0.07 | 3.85 | 3.89 | 3.34 | 0.05 | 0.06 | 0.12 | 2.120 | 0.871 | 74.17 | 19.2 |
| 8.5 | 3.36 | 3.45 | 3.56 | -0.04 | -0.02 | -0.09 | 3.77 | 3.73 | 3.36 | 0.07 | 0.07 | 0.07 | 2.057 | 0.880 | 75.79 | 18.7 |
| 8.6 | 3.10 | 3.29 | 3.39 | -0.07 | -0.06 | -0.14 | 3.39 | 3.62 | 3.31 | 0.00 | 0.07 | 0.00 | 2.001 | 0.859 | 74.91 | 17.9 |
| 8.7 | 3.30 | 3.13 | 3.34 | -0.01 | -0.12 | -0.07 | 3.10 | 3.51 | 3.23 | -0.02 | 0.03 | -0.08 | 1.985 | 0.825 | 72.78 | 17.2 |
| 8.8 | 3.56 | 3.17 | 3.40 | -0.03 | -0.10 | -0.02 | 3.28 | 3.36 | 3.25 | 0.02 | -0.09 | -0.05 | 2.013 | 0.819 | 73.07 | 17.4 |
| 8.9 | 3.46 | 3.26 | 3.37 | -0.06 | 0.03 | -0.04 | 3.55 | 3.51 | 3.45 | -0.01 | -0.09 | -0.05 | 2.027 | 0.864 | 77.93 | 18.2 |
| 9.0 | 3.38 | 3.10 | 3.22 | -0.06 | 0.05 | 0.00 | 3.74 | 3.72 | 3.60 | -0.06 | 0.01 | -0.08 | 2.017 | 0.914 | 83.39 | 18.8 |
| 9.1 | 3.13 | 2.87 | 2.99 | 0.00 | 0.00 | 0.04 | 4.01 | 3.81 | 3.74 | -0.11 | 0.05 | -0.06 | 1.984 | 0.970 | 89.48 | 19.4 |
| 9.2 | 2.73 | 2.65 | 2.80 | 0.08 | -0.06 | 0.05 | 4.11 | 3.88 | 3.75 | -0.05 | 0.02 | -0.01 | 1.937 | 1.011 | 94.27 | 19.7 |
| 9.3 | 2.44 | 2.32 | 2.60 | 0.05 | -0.04 | -0.01 | 4.02 | 3.86 | 3.87 | 0.02 | -0.05 | 0.00 | 1.880 | 1.041 | 98.13 | 19.8 |
| 9.4 | 2.22 | 2.13 | 2.23 | 0.02 | 0.02 | 0.02 | 4.03 | 3.69 | 3.88 | 0.01 | -0.01 | -0.06 | 1.822 | 1.061 | 101.05 | 19.8 |
| 9.5 | 1.89 | 2.05 | 2.00 | 0.02 | -0.02 | 0.06 | 3.95 | 3.63 | 3.67 | 0.01 | 0.00 | -0.02 | 1.763 | 1.064 | 102.44 | 19.6 |
| 9.6 | 1.66 | 1.82 | 1.88 | 0.02 | -0.01 | 0.05 | 3.75 | 3.63 | 3.61 | 0.02 | -0.01 | 0.00 | 1.712 | 1.069 | 104.04 | 19.4 |
| 9.7 | 1.52 | 1.57 | 1.63 | 0.00 | -0.01 | 0.04 | 3.61 | 3.44 | 3.51 | 0.02 | 0.01 | 0.02 | 1.648 | 1.068 | 104.98 | 19.1 |
| 9.8 | 1.31 | 1.46 | 1.46 | 0.00 | -0.04 | 0.01 | 3.41 | 3.20 | 3.23 | 0.01 | -0.02 | 0.02 | 1.579 | 1.039 | 103.19 | 18.3 |
| 9.9 | 1.23 | 1.45 | 1.49 | 0.00 | 0.01 | 0.00 | 3.14 | 2.95 | 3.00 | 0.03 | -0.06 | -0.01 | 1.537 | 0.986 | 98.89 | 17.0 |
| 10.0 | 1.25 | 1.56 | 1.52 | -0.06 | 0.04 | 0.04 | 2.88 | 2.79 | 2.87 | 0.01 | -0.02 | -0.01 | 1.523 | 0.935 | 94.76 | 15.9 |
| 10.1 | 1.38 | 1.66 | 1.58 | -0.04 | 0.03 | 0.04 | 2.73 | 2.72 | 2.79 | -0.05 | 0.01 | 0.01 | 1.531 | 0.897 | 91.81 | 15.1 |
| 10.2 | 1.48 | 1.75 | 1.60 | 0.02 | 0.00 | 0.04 | 2.68 | 2.79 | 2.73 | -0.05 | 0.04 | 0.02 | 1.547 | 0.885 | 91.46 | 14.9 |
| 10.3 | 1.55 | 1.64 | 1.65 | 0.04 | -0.03 | 0.04 | 2.69 | 2.84 | 2.69 | -0.02 | 0.02 | 0.05 | 1.549 | 0.885 | 92.40 | 14.9 |
| 10.4 | 1.52 | 1.59 | 1.67 | 0.02 | -0.03 | 0.01 | 2.76 | 2.74 | 2.71 | 0.00 | -0.02 | 0.05 | 1.542 | 0.887 | 93.47 | 14.9 |
| 10.5 | 1.42 | 1.64 | 1.66 | 0.02 | -0.02 | 0.01 | 2.67 | 2.70 | 2.69 | 0.01 | -0.03 | 0.05 | 1.532 | 0.877 | 93.36 | 14.7 |
| 10.6 | 1.50 | 1.62 | 1.70 | 0.01 | -0.01 | -0.01 | 2.56 | 2.75 | 2.69 | 0.01 | -0.04 | 0.06 | 1.536 | 0.868 | 93.21 | 14.5 |
| 10.7 | 1.62 | 1.54 | 1.73 | 0.00 | 0.02 | -0.04 | 2.61 | 2.73 | 2.77 | 0.00 | -0.04 | 0.04 | 1.547 | 0.874 | 94.78 | 14.7 |
| 10.8 | 1.58 | 1.50 | 1.65 | 0.01 | 0.04 | -0.05 | 2.77 | 2.64 | 2.86 | -0.01 | -0.03 | 0.02 | 1.542 | 0.894 | 97.81 | 15.0 |
| 10.9 | 1.42 | 1.55 | 1.59 | 0.02 | 0.05 | -0.05 | 2.77 | 2.59 | 2.89 | 0.00 | 0.00 | -0.02 | 1.527 | 0.900 | 99.48 | 15.1 |
| 11.0 | 1.39 | 1.57 | 1.48 | 0.02 | 0.03 | 0.00 | 2.70 | 2.64 | 2.98 | 0.01 | 0.03 | -0.03 | 1.520 | 0.912 | 101.67 | 15.3 |
| 11.1 | 1.37 | 1.50 | 1.28 | 0.01 | 0.01 | 0.02 | 2.70 | 2.63 | 2.97 | 0.01 | 0.04 | 0.00 | 1.496 | 0.925 | 104.03 | 15.5 |
| 11.2 | 1.36 | 1.53 | 1.14 | 0.01 | -0.01 | 0.00 | 2.75 | 2.57 | 2.86 | 0.00 | 0.04 | 0.03 | 1.480 | 0.921 | 104.58 | 15.5 |
| 11.3 | 1.22 | 1.56 | 1.07 | 0.03 | -0.03 | -0.02 | 2.81 | 2.62 | 2.74 | 0.01 | 0.01 | 0.02 | 1.465 | 0.929 | 106.44 | 15.6 |
| 11.4 | 1.07 | 1.56 | 1.05 | 0.02 | -0.03 | -0.01 | 2.74 | 2.65 | 2.65 | 0.05 | -0.02 | 0.01 | 1.445 | 0.927 | 107.16 | 15.6 |
| 11.5 | 1.02 | 1.54 | 1.04 | -0.03 | 0.01 | -0.03 | 2.64 | 2.73 | 2.60 | 0.04 | -0.03 | 0.01 | 1.434 | 0.926 | 107.95 | 15.5 |
| 11.6 | 0.99 | 1.47 | 1.02 | -0.02 | 0.02 | -0.03 | 2.62 | 2.79 | 2.59 | 0.00 | -0.01 | -0.01 | 1.426 | 0.934 | 109.82 | 15.7 |
| 11.7 | 0.87 | 1.38 | 0.94 | 0.00 | 0.03 | -0.02 | 2.58 | 2.83 | 2.57 | 0.02 | 0.00 | -0.03 | 1.401 | 0.949 | 112.51 | 16.0 |
| 11.8 | 0.80 | 1.29 | 0.86 | -0.03 | 0.02 | 0.00 | 2.46 | 2.83 | 2.48 | 0.03 | 0.02 | -0.02 | 1.370 | 0.945 | 113.01 | 15.9 |
| 11.9 | 0.77 | 1.20 | 0.84 | -0.04 | 0.00 | 0.01 | 2.36 | 2.80 | 2.39 | -0.01 | 0.02 | -0.01 | 1.346 | 0.935 | 112.73 | 15.6 |
| 12.0 | 0.75 | 1.17 | 0.83 | 0.00 | -0.01 | 0.02 | 2.26 | 2.81 | 2.31 | -0.01 | 0.00 | 0.00 | 1.331 | 0.924 | 112.37 | 15.4 |
| 12.1 | 0.77 | 1.07 | 0.83 | 0.00 | 0.01 | 0.01 | 2.16 | 2.82 | 2.24 | 0.01 | -0.01 | 0.03 | 1.314 | 0.916 | 112.30 | 15.1 |
| 12.2 | 0.78 | 1.00 | 0.85 | -0.02 | 0.02 | -0.04 | 2.06 | 2.82 | 2.16 | 0.01 | 0.01 | 0.03 | 1.301 | 0.902 | 111.58 | 14.8 |
| 12.3 | 0.88 | 0.87 | 0.90 | -0.03 | 0.02 | -0.04 | 1.98 | 2.82 | 2.14 | -0.01 | 0.02 | -0.02 | 1.296 | 0.892 | 111.26 | 14.5 |
| 12.4 | 0.96 | 0.75 | 0.90 | -0.01 | 0.00 | -0.01 | 2.01 | 2.75 | 2.13 | -0.01 | 0.05 | -0.04 | 1.290 | 0.890 | 111.89 | 14.4 |
| 12.5 | 0.95 | 0.69 | 0.90 | -0.01 | -0.05 | 0.02 | 2.04 | 2.67 | 2.12 | -0.01 | 0.03 | -0.02 | 1.280 | 0.890 | 112.78 | 14.5 |
| 12.6 | 0.95 | 0.63 | 0.89 | -0.01 | -0.03 | 0.01 | 2.02 | 2.61 | 2.11 | -0.01 | -0.02 | 0.00 | 1.268 | 0.886 | 113.17 | 14.4 |
| 12.7 | 0.97 | 0.58 | 0.88 | -0.02 | -0.02 | 0.00 | 2.04 | 2.56 | 2.09 | -0.01 | -0.01 | 0.00 | 1.261 | 0.884 | 113.75 | 14.4 |
| 12.8 | 0.92 | 0.49 | 0.88 | -0.01 | -0.01 | -0.01 | 2.09 | 2.52 | 2.07 | -0.04 | -0.03 | -0.01 | 1.249 | 0.892 | 115.67 | 14.7 |
| 12.9 | 0.82 | 0.42 | 0.85 | 0.02 | 0.01 | 0.01 | 2.03 | 2.40 | 2.09 | -0.04 | -0.01 | -0.03 | 1.220 | 0.891 | 116.45 | 14.8 |
| 13.0 | 0.84 | 0.41 | 0.78 | 0.03 | 0.01 | 0.04 | 1.91 | 2.32 | 2.04 | -0.01 | 0.00 | 0.00 | 1.199 | 0.873 | 114.97 | 14.4 |
| 13.1 | 0.91 | 0.37 | 0.79 | 0.02 | 0.00 | 0.00 | 1.90 | 2.25 | 1.96 | 0.00 | 0.00 | 0.02 | 1.191 | 0.854 | 113.37 | 14.0 |
| 13.2 | 0.91 | 0.35 | 0.81 | 0.00 | 0.00 | 0.00 | 1.93 | 2.16 | 1.96 | 0.00 | 0.00 | -0.01 | 1.189 | 0.848 | 113.48 | 13.9 |
| 13.3 | 0.89 | 0.34 | 0.78 | 0.01 | 0.00 | 0.02 | 1.90 | 2.10 | 1.92 | -0.01 | -0.01 | 0.00 | 1.173 | 0.841 | 113.36 | 13.8 |
| 13.4 | 0.94 | 0.30 | 0.81 | 0.02 | 0.02 | 0.00 | 1.87 | 2.03 | 1.88 | 0.00 | 0.02 | 0.00 | 1.169 | 0.825 | 112.03 | 13.4 |
| 13.5 | 0.98 | 0.26 | 0.82 | 0.02 | -0.02 | 0.03 | 1.95 | 1.91 | 1.88 | 0.01 | 0.02 | 0.00 | 1.166 | 0.819 | 112.12 | 13.4 |
| 13.6 | 0.92 | 0.33 | 0.82 | 0.02 | -0.02 | 0.02 | 2.00 | 1.77 | 1.88 | 0.00 | 0.00 | 0.04 | 1.161 | 0.811 | 111.75 | 13.1 |
| 13.7 | 0.87 | 0.42 | 0.81 | 0.02 | -0.02 | -0.02 | 2.01 | 1.76 | 1.85 | 0.02 | 0.00 | 0.05 | 1.163 | 0.806 | 111.97 | 12.9 |
| 13.8 | 0.80 | 0.41 | 0.83 | 0.01 | -0.02 | -0.04 | 2.03 | 1.76 | 1.85 | 0.03 | -0.02 | 0.02 | 1.157 | 0.811 | 113.49 | 13.0 |
| 13.9 | 0.72 | 0.40 | 0.86 | -0.02 | 0.01 | -0.03 | 1.98 | 1.69 | 1.89 | 0.03 | -0.03 | -0.01 | 1.147 | 0.809 | 114.02 | 13.0 |
| 14.0 | 0.68 | 0.42 | 0.79 | -0.02 | 0.02 | -0.01 | 1.93 | 1.64 | 1.96 | 0.01 | 0.00 | -0.01 | 1.135 | 0.812 | 115.29 | 13.1 |
| 14.1 | 0.66 | 0.44 | 0.66 | -0.03 | 0.00 | -0.02 | 1.89 | 1.58 | 1.95 | 0.00 | 0.00 | -0.01 | 1.114 | 0.810 | 115.80 | 13.1 |
| 14.2 | 0.61 | 0.49 | 0.58 | -0.02 | 0.02 | -0.01 | 1.86 | 1.52 | 1.83 | -0.02 | 0.00 | -0.02 | 1.091 | 0.795 | 114.39 | 12.8 |
| 14.3 | 0.57 | 0.56 | 0.60 | 0.01 | 0.01 | 0.00 | 1.78 | 1.48 | 1.74 | -0.02 | 0.02 | -0.03 | 1.082 | 0.770 | 111.61 | 12.2 |
| 14.4 | 0.57 | 0.63 | 0.62 | 0.01 | -0.01 | 0.02 | 1.71 | 1.49 | 1.69 | 0.00 | 0.01 | -0.02 | 1.083 | 0.753 | 109.87 | 11.7 |
| 14.5 | 0.58 | 0.65 | 0.63 | 0.00 | -0.01 | 0.01 | 1.63 | 1.54 | 1.66 | 0.00 | 0.01 | 0.00 | 1.083 | 0.744 | 109.30 | 11.4 |
| 14.6 | 0.64 | 0.62 | 0.64 | -0.01 | -0.01 | 0.00 | 1.58 | 1.54 | 1.61 | 0.00 | 0.00 | 0.00 | 1.078 | 0.730 | 108.10 | 11.1 |
| 14.7 | 0.66 | 0.63 | 0.67 | 0.00 | -0.02 | 0.01 | 1.57 | 1.50 | 1.58 | -0.01 | -0.01 | 0.01 | 1.082 | 0.717 | 106.79 | 10.7 |
| 14.8 | 0.70 | 0.65 | 0.69 | 0.00 | 0.02 | 0.00 | 1.55 | 1.49 | 1.58 | 0.00 | -0.02 | 0.01 | 1.088 | 0.708 | 106.14 | 10.5 |
| 14.9 | 0.69 | 0.68 | 0.70 | -0.01 | 0.03 | -0.01 | 1.59 | 1.47 | 1.57 | 0.00 | 0.02 | 0.00 | 1.092 | 0.707 | 106.78 | 10.4 |
| 15.0 | 0.67 | 0.73 | 0.70 | -0.01 | -0.01 | -0.01 | 1.52 | 1.50 | 1.57 | -0.01 | 0.03 | -0.01 | 1.090 | 0.700 | 106.47 | 10.3 |
| 15.1 | 0.72 | 0.72 | 0.67 | 0.00 | -0.02 | 0.01 | 1.50 | 1.54 | 1.55 | -0.02 | 0.01 | -0.01 | 1.093 | 0.700 | 107.11 | 10.2 |
| 15.2 | 0.73 | 0.69 | 0.67 | 0.02 | -0.02 | 0.00 | 1.50 | 1.55 | 1.48 | -0.02 | -0.01 | 0.01 | 1.087 | 0.694 | 106.98 | 10.1 |
| 15.3 | 0.74 | 0.67 | 0.73 | 0.03 | -0.01 | -0.02 | 1.50 | 1.53 | 1.45 | 0.00 | -0.01 | 0.00 | 1.088 | 0.686 | 106.43 | 9.9 |
| 15.4 | 0.74 | 0.67 | 0.76 | 0.02 | 0.00 | 0.00 | 1.47 | 1.51 | 1.47 | 0.03 | -0.01 | -0.02 | 1.090 | 0.681 | 106.23 | 9.8 |
| 15.5 | 0.78 | 0.68 | 0.77 | -0.01 | 0.01 | 0.00 | 1.45 | 1.50 | 1.47 | 0.03 | -0.01 | 0.00 | 1.094 | 0.673 | 105.70 | 9.5 |
| 16.0 | 0.76 | 0.63 | 0.80 | -0.03 | 0.01 | 0.03 | 1.47 | 1.50 | 1.41 | 0.01 | -0.02 | 0.00 | 1.086 | 0.672 | 108.92 | 9.6 |
| 16.5 | 0.89 | 0.52 | 0.89 | 0.00 | -0.01 | -0.01 | 1.46 | 1.49 | 1.50 | 0.00 | -0.01 | 0.02 | 1.104 | 0.671 | 112.24 | 9.6 |
| 17.0 | 0.76 | 0.54 | 0.81 | -0.01 | -0.01 | -0.01 | 1.69 | 1.22 | 1.69 | -0.02 | 0.02 | 0.02 | 1.094 | 0.700 | 120.60 | 10.3 |
| 17.5 | 0.60 | 0.71 | 0.49 | 0.00 | 0.00 | 0.01 | 1.68 | 1.18 | 1.71 | 0.02 | 0.01 | -0.01 | 1.057 | 0.720 | 127.72 | 11.0 |
| 18.0 | 0.54 | 0.86 | 0.56 | 0.00 | -0.02 | 0.00 | 1.48 | 1.32 | 1.45 | -0.02 | 0.00 | 0.01 | 1.052 | 0.673 | 122.78 | 9.9 |
| 18.5 | 0.59 | 0.84 | 0.64 | 0.00 | 0.02 | 0.01 | 1.42 | 1.47 | 1.39 | -0.01 | 0.00 | 0.01 | 1.066 | 0.669 | 125.52 | 9.7 |
| 19.0 | 0.59 | 0.77 | 0.55 | 0.00 | -0.01 | -0.01 | 1.56 | 1.51 | 1.58 | 0.02 | 0.02 | -0.01 | 1.075 | 0.721 | 138.93 | 10.9 |
| 19.5 | 0.40 | 0.65 | 0.46 | -0.04 | 0.00 | 0.00 | 1.78 | 1.80 | 1.82 | 0.01 | 0.03 | -0.01 | 1.089 | 0.825 | 163.10 | 13.7 |
| 20.0 | -0.10 | -0.04 | -0.14 | 0.01 | 0.01 | -0.01 | 1.66 | 1.93 | 1.51 | -0.02 | 0.01 | 0.00 | 0.897 | 0.947 | 192.02 | 20.3 |
| 20.5 | -0.14 | -0.31 | -0.12 | 0.00 | 0.01 | -0.01 | 1.03 | 1.20 | 1.07 | 0.03 | 0.01 | 0.00 | 0.680 | 0.809 | 168.06 | 21.7 |
| 21.0 | -0.01 | -0.15 | 0.01 | 0.00 | 0.01 | 0.00 | 1.00 | 0.94 | 0.95 | 0.02 | 0.00 | 0.01 | 0.675 | 0.712 | 151.55 | 18.6 |
| 21.5 | 0.03 | -0.09 | -0.01 | -0.01 | -0.01 | 0.00 | 0.76 | 0.74 | 0.80 | 0.00 | 0.00 | 0.00 | 0.610 | 0.628 | 136.78 | 18.4 |
| 22.0 | 0.08 | 0.07 | 0.09 | -0.01 | 0.00 | -0.01 | 0.64 | 0.54 | 0.65 | 0.00 | 0.00 | -0.01 | 0.592 | 0.518 | 115.46 | 15.6 |
| 22.5 | 0.32 | 0.33 | 0.29 | 0.01 | 0.00 | 0.00 | 0.62 | 0.60 | 0.60 | 0.00 | 0.00 | -0.01 | 0.706 | 0.430 | 97.99 | 8.8 |
| 23.0 | 0.37 | 0.34 | 0.41 | 0.00 | -0.01 | 0.00 | 0.89 | 0.79 | 0.89 | 0.00 | -0.01 | 0.00 | 0.808 | 0.531 | 123.74 | 9.0 |
| 23.5 | 0.05 | 0.06 | 0.06 | 0.00 | 0.00 | 0.00 | 0.70 | 0.79 | 0.69 | 0.01 | 0.02 | -0.01 | 0.626 | 0.579 | 137.95 | 16.0 |
| 24.0 | 0.13 | 0.15 | 0.13 | -0.01 | 0.01 | 0.01 | 0.49 | 0.52 | 0.51 | 0.00 | 0.00 | 0.00 | 0.575 | 0.442 | 107.43 | 14.1 |
| 24.5 | 0.22 | 0.23 | 0.23 | 0.00 | 0.00 | 0.00 | 0.50 | 0.51 | 0.50 | 0.00 | 0.00 | 0.00 | 0.625 | 0.404 | 100.22 | 10.8 |
| 25.0 | 0.31 | 0.30 | 0.29 | -0.01 | 0.00 | -0.01 | 0.40 | 0.46 | 0.41 | 0.00 | 0.00 | 0.00 | 0.639 | 0.330 | 83.60 | 8.6 |

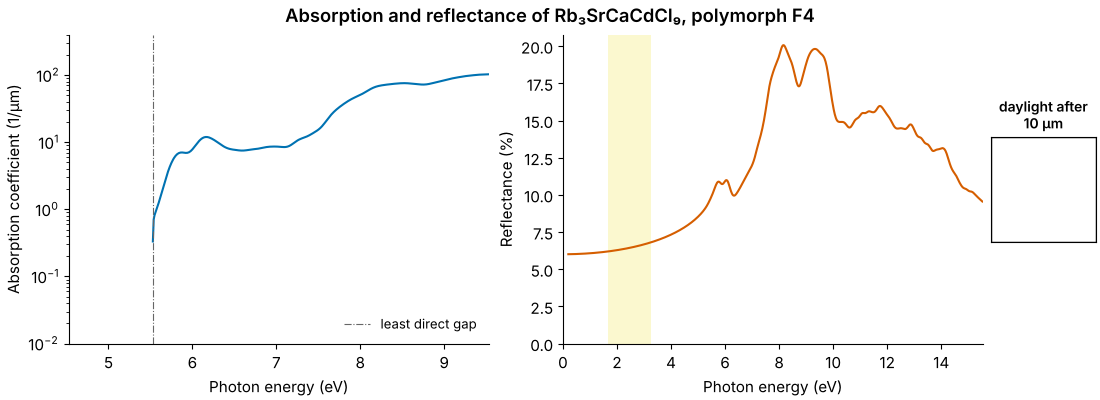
Ordering F4-294 (P1). The absorption coefficient of the mean permittivity (left), and the reflectance face on as a mean over polarisations, smoothed by 0.05 eV (middle), moved up by 0.76 eV to HSE06's gap. Yellow marks the visible range. The square is the colour of daylight after 10 µm of the crystal, with no loss to reflection.

Daylight that has passed 10 µm of the crystal has the CIELAB coordinates L* 100, a* 0, b* 0, which is colourless. With no shift it has L* 100, a* 0, b* 0, which is colourless. Daylight and the eye are the CIE's standards, D65 and the observer of 1931.

These are the most prominent peaks of the mean ε₂ between bands below 16 eV, after smoothing by 0.1 eV. The shares are those of the transitions within 0.25 eV of each, by the shells on which they start and end.

| Energy (eV) | ε₂ | Largest shares |
| --- | --- | --- |
| 6.18 | 0.66 | Cl p → Cd s 60% and Cl p → Cl p 16% |
| 8.32 | 3.69 | Cl p → Ca d 38% and Cl p → Sr d 23% |
| 9.26 | 3.89 | Cl p → Ca d 29%, Cl p → Sr d 17% and Cl p → Rb d 13% |

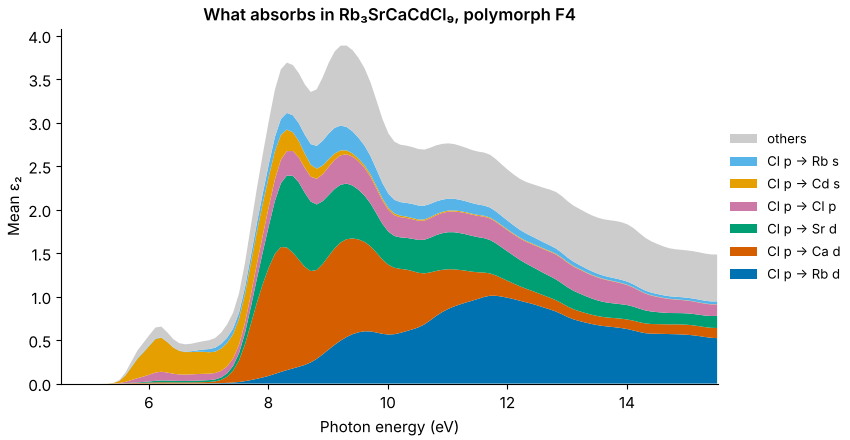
Ordering F4-294 (P1). The mean ε₂, moved up by 0.76 eV to HSE06's gap, smoothed by 0.1 eV and split by the shells on which its transitions start and end. The shares are those at the coarser mesh's points, by the states' weights in the atoms' spheres.

#### Energy loss and films

A fast electron loses energy in proportion to −Im(1/ε), which peaks at a plasmon, where ε₁ passes through zero. A peak at which ε₁ stays far from zero comes from transitions between bands, and the main plasmon can lie above the range shown. Local fields, which are left out, move such peaks, and transitions above 30 eV count here only by their static part. The curve is highest near the end of its range, and isn't reliable there, since local fields can damp such a rise strongly and the calculated bands are running out.

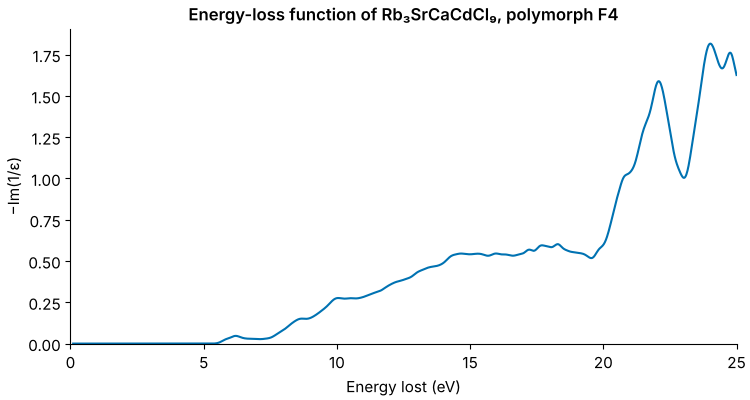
Ordering F4-294 (P1). The loss function of the mean permittivity, as fast electrons would see it at small angles, moved up by 0.76 eV to HSE06's gap, smoothed by 0.1 eV.

| Peak (eV) | −Im(1/ε) | ε₁ there | ε₂ there |
| --- | --- | --- | --- |
| 22.08 | 1.59 | 0.12 | 0.59 |
| 24.02 | 1.82 | 0.14 | 0.50 |

A free-standing film of thickness d passes the share |(1 − r²) e^(iδ) / (1 − r² e^(2iδ))|² of the light, with r = (√ε − 1)/(√ε + 1) and δ = 2π √ε d/λ. The table gives it in %, for the mean permittivity.

| Wavelength (nm) | 50 nm | 200 nm | 1000 nm |
| --- | --- | --- | --- |
| 193 | 62.2 | 16.8 | 0.0 |
| 248 | 81.8 | 98.7 | 80.2 |
| 355 | 75.7 | 98.6 | 80.6 |
| 405 | 77.6 | 81.9 | 78.7 |
| 486 | 81.2 | 79.5 | 98.3 |
| 589 | 85.2 | 95.4 | 82.7 |
| 656 | 87.3 | 99.9 | 98.2 |
| 1064 | 94.3 | 80.8 | 96.8 |
| 1550 | 97.1 | 79.4 | 95.7 |
| 2500 | 98.9 | 87.1 | 83.7 |

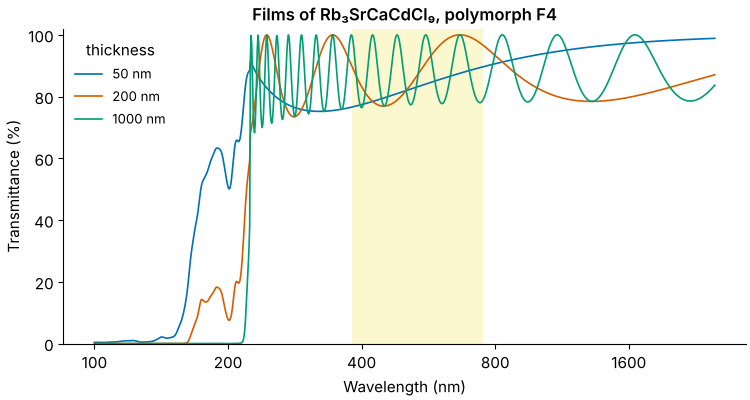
Ordering F4-294 (P1). The transmittance of free-standing films of fine grains, with their interference fringes, moved up by 0.76 eV to HSE06's gap. Yellow marks the visible range.

#### Refractive index

Under the gap the principal indices are the roots of the tensor's eigenvalues, and the birefringence is the greatest less the least. The lattice's part, which lowers the index in the infrared, is left out.

| Wavelength (nm) | Least | Middle | Greatest | Mean | Birefringence |
| --- | --- | --- | --- | --- | --- |
| 248 | 1.821 | 1.826 | 1.828 | 1.825 | 0.007 |
| 355 | 1.713 | 1.716 | 1.719 | 1.716 | 0.006 |
| 405 | 1.696 | 1.698 | 1.702 | 1.699 | 0.006 |
| 486 | 1.680 | 1.682 | 1.685 | 1.682 | 0.006 |
| 589 | 1.669 | 1.670 | 1.674 | 1.671 | 0.006 |
| 656 | 1.664 | 1.666 | 1.670 | 1.667 | 0.005 |
| 1064 | 1.654 | 1.655 | 1.659 | 1.656 | 0.005 |
| 1550 | 1.650 | 1.651 | 1.655 | 1.652 | 0.005 |
| 2500 | 1.648 | 1.650 | 1.654 | 1.650 | 0.005 |
| 5000 | 1.647 | 1.649 | 1.653 | 1.650 | 0.005 |

The Abbe number is (n₅₈₉ − 1)/(n₄₈₆ − n₆₅₆) = 0.6711/0.01549 = 43. Infrared phonons and excitons, which are missing, would both lower it.

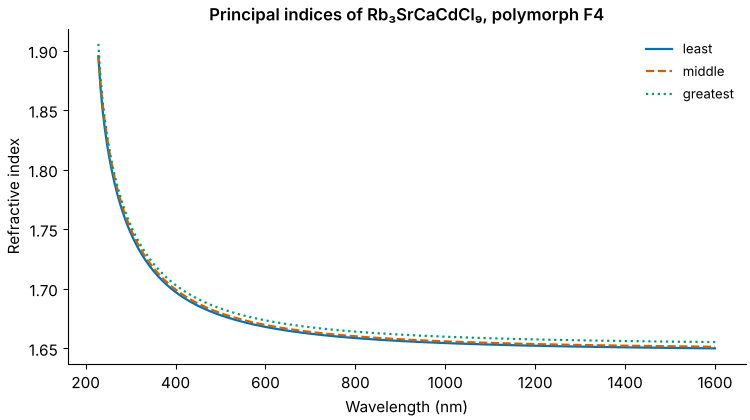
Ordering F4-294 (P1). The three principal refractive indices where the crystal doesn't absorb by direct transitions, moved up by 0.76 eV to HSE06's gap. The lattice's part is left out.

Up to 4.15 eV the mean permittivity fits Sellmeier's form n² = 1.6305 + 1.0899 λ²/(λ² − 0.02152), with λ in µm, and misses by 1.8e-04 as a root mean square. From it come the group index, n − λ dn/dλ, and the dispersion of the group velocity, λ³/(2πc²) d²n/dλ². The lattice's part, which turns the dispersion negative in the infrared, is left out.

| Wavelength (nm) | Index | Group index | Dispersion (fs²/mm) |
| --- | --- | --- | --- |
| 355 | 1.716 | 1.874 | 370 |
| 405 | 1.699 | 1.810 | 283 |
| 486 | 1.682 | 1.754 | 207 |
| 589 | 1.671 | 1.717 | 155 |
| 656 | 1.667 | 1.703 | 134 |
| 1064 | 1.656 | 1.669 | 75 |
| 1550 | 1.652 | 1.658 | 50 |
| 2500 | 1.651 | 1.653 | 31 |

#### Excitons

The gap is indirect, so this is the exciton between the two band edges, and not the one that light makes directly. The band structure's run gave the edges' curvatures along x, y and z, as inverse masses in units of the free electron's: 0.000, -0.063, 0.331 for holes and 1.701, 1.144, 0.871 for electrons. Their means are 0.089 and 1.239, so the reduced mass is μ = 1/(0.089 + 1.239) = 0.753. With the electronic permittivity ε = 2.72, the hydrogen model binds an exciton by 13.606 eV × μ/ε² = 1385 meV, at a radius of 0.529 Å × ε/μ = 1.9 Å. That radius is under 8 Å, the least at which the model is trusted here, so the number only says that the exciton is tightly bound.

#### Error bars

Each value was found again from the coarser mesh's spectrum, and with the gap raised by its own error bar. Its error bar is the root of the sum of the two changes' squares. That covers the sampling of the Brillouin zone alone. The last column has each value with r²SCAN+rVV10's own gap, and so shows how much it hangs on the functional. Neither covers excitons, local fields or the lattice's motion.

|  | Finer mesh | Coarser mesh | Gap raised by its error bar | ± | With no shift |
| --- | --- | --- | --- | --- | --- |
| Mean electronic permittivity after the shift | 2.720 | 2.728 | 2.717 | 0.008 | 2.847 |
| Least principal permittivity | 2.713 | 2.717 | 2.710 | 0.005 | 2.839 |
| Greatest principal permittivity | 2.730 | 2.744 | 2.727 | 0.014 | 2.858 |
| Mean index at 589 nm | 1.6711 | 1.6739 | 1.6700 | 0.0030 | 1.7155 |
| Birefringence at 589 nm without local fields | 0.0055 | 0.0087 | 0.0055 | 0.0032 | 0.0060 |
| Abbe number | 43.3 | 42.6 | 43.6 | 0.7 | 35.1 |
| Energy at which absorption first reaches 1 per µm (eV) | 5.572 | 5.529 | 5.592 | 0.048 | 4.831 |
| Absorption 0.5 eV above the least direct gap (1/µm) | 8.70 | 5.49 | 8.73 | 3.21 | 7.55 |
| Absorption 1 eV above the least direct gap (1/µm) | 7.62 | 7.14 | 7.65 | 0.49 | 6.69 |
| Reflectance at 589 nm (%) | 6.31 | 6.35 | 6.30 | 0.04 | 6.94 |

The error bar of HSE06's gaps is the 0.0204 eV between its two meshes, and covers the mesh alone.

### Ordering F4-1518 (P1)

#### Set-up

The cell has 60 atoms, and these vectors in Å, which fix the axes x, y and z and all fractional coordinates: a₁ = (10.4951, 0.0000, 0.0000); a₂ = (5.2118, 10.8458, 0.0000); a₃ = (5.0971, 0.0961, 15.7800). The ground state is that of r²SCAN+rVV10 in VASP, at 600 eV on a 2×2×1 mesh, with 488 valence electrons.

```
       N       E                     dE             d eps       ncg     rms          rms(c)
DAV:   1    -0.741765247527E+03   -0.74177E+03   -0.14492E+01  2700   0.104E+01    0.163E+01
DAV:   2    -0.741826410190E+03   -0.61163E-01   -0.28495E+00  3720   0.479E+00    0.274E+01
DAV:   3    -0.741831061993E+03   -0.46518E-02   -0.25584E-01  4425   0.138E+00    0.237E+01
DAV:   4    -0.741787044620E+03    0.44017E-01   -0.55096E-02  4515   0.591E-01    0.171E+01
DAV:   5    -0.741704296005E+03    0.82749E-01   -0.42822E-01  3090   0.179E+00    0.345E+00
DAV:   6    -0.741728317647E+03   -0.24022E-01   -0.28377E-01  3555   0.110E+00    0.536E+00
DAV:   7    -0.741723413532E+03    0.49041E-02   -0.19656E-02  4410   0.407E-01    0.596E+00
DAV:   8    -0.741719362741E+03    0.40508E-02   -0.14848E-02  3630   0.250E-01    0.393E+00
DAV:   9    -0.741718946719E+03    0.41602E-03   -0.38324E-03  3765   0.163E-01    0.273E+00
DAV:  10    -0.741718743942E+03    0.20278E-03   -0.11053E-03  4080   0.702E-02    0.192E+00
DAV:  11    -0.741718328476E+03    0.41547E-03   -0.29572E-04  3630   0.726E-02    0.137E+00
DAV:  12    -0.741718237969E+03    0.90507E-04   -0.36905E-04  3375   0.379E-02    0.103E+00
DAV:  13    -0.741718153206E+03    0.84763E-04   -0.47067E-05  2340   0.287E-02    0.841E-01
DAV:  14    -0.741717975479E+03    0.17773E-03   -0.14860E-04  3165   0.549E-02    0.331E-01
DAV:  15    -0.741717973608E+03    0.18704E-05   -0.27721E-04  3030   0.266E-02    0.269E-01
DAV:  16    -0.741717972216E+03    0.13924E-05   -0.13991E-05  1905   0.158E-02
   1 F= -.74171797E+03 E0= -.74171797E+03  d E =-.593822E-35
```

Its density was then held while many empty bands were found on other meshes. ε₂ is the sum of the squared dipoles of all the vertical transitions at each energy, broadened by Gaussians of 0.1 eV, since tetrahedra need too much memory in so large a cell. This treats electrons and holes as independent, so it has no excitons, no local fields and no transitions that need a phonon. These are the optical run's main settings.

```
ENCUT = 600
NBANDS = 731
ISMEAR = 0
SIGMA = 0.1
METAGGA = R2SCAN
LUSE_VDW = True
BPARAM = 11.95
CPARAM = 0.0093
ICHARG = 11
LOPTICS = True
OMEGAMAX = 120
NEDOS = 12001
CSHIFT = 1e-06
```

#### Convergence

On the 2×1×1 mesh VASP's real part begins with the static tensor:

```
  frequency dependent      REAL DIELECTRIC FUNCTION (independent particle, no local field effects) density-density
     E(ev)        X           Y           Z
    0.000000    2.848293    2.878368    2.847489
```

On the 3×2×2 mesh VASP's real part begins with the static tensor:

```
  frequency dependent      REAL DIELECTRIC FUNCTION (independent particle, no local field effects) density-density
     E(ev)        X           Y           Z
    0.000000    2.843312    2.857252    2.844921
```

| Mesh | Distinct points | Bands | Complete to (eV) | Least direct gap (eV) | ε₁(0) along x | Along y | Along z | Mean |
| --- | --- | --- | --- | --- | --- | --- | --- | --- |
| 2×1×1 | 2 | 750 | 24.01 | 4.435 | 2.848 | 2.878 | 2.847 | 2.858 |
| 3×2×2 | 8 | 780 | 24.95 | 4.435 | 2.843 | 2.857 | 2.845 | 2.848 |

A run is complete up to its top band's lowest level, measured from the valence top. VASP rounds the number of bands up to suit its processors, so two meshes can have unlike numbers. The finer mesh is the one used from here on. As a check, the static limit was also summed directly from the dipoles at the mesh's points, as ε = 1 + (8π e²/V) Σ w r²/ΔE, where r² is the squared dipole as a mean over x, y and z, with e² = 14.400 eV Å, V = 1796.20 Å³ and w each point's weight with its spins. That gives 2.848, against 2.848 from VASP. Up to 22 eV, where both runs are complete, this sum is 2.766 on the coarser mesh and 2.753 on the finer. The table shows how this sum and the oscillator strengths build up with the transitions' energy.

| Up to (eV) | ε₁(0) so far | Electrons' worth of strength |
| --- | --- | --- |
| 5 | 1.010 | 0.32 |
| 6 | 1.073 | 2.80 |
| 7 | 1.151 | 7.25 |
| 8 | 1.421 | 27.14 |
| 9 | 1.700 | 53.40 |
| 10 | 1.891 | 75.78 |
| 11 | 2.053 | 99.03 |
| 12 | 2.183 | 121.22 |
| 14 | 2.371 | 162.26 |
| 16 | 2.495 | 198.47 |
| 18 | 2.605 | 239.94 |
| 20 | 2.707 | 287.56 |
| 22 | 2.753 | 313.52 |
| 24 | 2.788 | 337.50 |
| 26 | 2.810 | 355.50 |
| 28 | 2.830 | 374.02 |
| 30 | 2.840 | 384.84 |
| all | 2.848 | 396.72 |

A complete set of bands would give about the cell's 488 electrons, so 91 are missing, all in transitions above 24.95 eV. One electron's strength at the energy ΔE adds (4π e² ħ²/mV)/ΔE² = 0.77 eV²/ΔE² to the static permittivity. So the permittivity here is too low, by at most 91 × 0.77/24.95² = 0.11, and by less as far as those transitions lie higher.

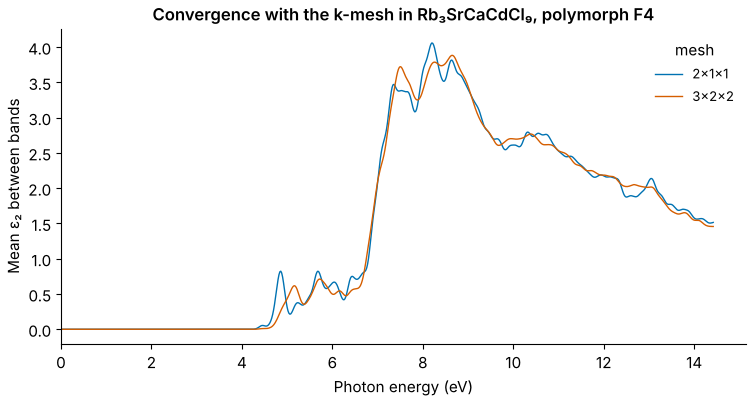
Ordering F4-1518 (P1). The mean ε₂ of transitions between bands on each k-mesh, as calculated, with no shift and no further smoothing.

#### The gap

The band edges were sought on the finer mesh and in a further run at the held density, at Γ and at the band edges' own points. These are VASP's levels in eV round the gap, where the edges and the least direct gap lie.

```
 k-point     1 :       0.0000    0.0000    0.0000
  band No.  band energies     occupation
    243      -0.2450      2.00000
    244      -0.2263      2.00000
    245       4.2089      0.00000
    246       4.9754      0.00000
```

So r²SCAN+rVV10 has the valence top at Γ and the conduction bottom at Γ, and its gap is 4.2089 − (-0.2263) = 4.435 eV. The least direct gap is 4.435 eV, at Γ.

A semilocal functional tends to make gaps too narrow, so the levels were calculated again in the hybrid HSE06. A gap needs fewer k-points than a spectrum does. It was run at 500 eV on a 2×2×1 mesh, with the band edges' own points added at no weight where the mesh lacks them. r²SCAN was run first with the same settings and no rVV10, to give the starting orbitals and a gap to compare with.

```
 k-point     1 :       0.0000    0.0000    0.0000
  band No.  band energies     occupation
    243      -0.2328      2.00000
    244      -0.2175      2.00000
    245       4.2440      0.00000
    246       5.0020      0.00000
```

Its gap is 4.2440 − (-0.2175) = 4.462 eV, and its least direct gap among these few points 4.462 eV. The hybrid then took these settings and cycles.

```
ENCUT = 500
NBANDS = 272
GGA = PE
LHFCALC = True
HFSCREEN = 0.20787
PRECFOCK = Fast
```

```
       N       E                     dE             d eps       ncg     rms          rms(c)
DAV:   1    -0.322661030647E+03   -0.32266E+03   -0.59421E+00  3120   0.877E+00    0.226E+01
DAV:   2    -0.322716751162E+03   -0.55721E-01   -0.35176E-01  3392   0.179E+00    0.185E+01
DAV:   3    -0.322714916372E+03    0.18348E-02   -0.40905E-02  3504   0.484E-01    0.154E+01
DAV:   4    -0.322713149475E+03    0.17669E-02   -0.87252E-03  2368   0.229E-01    0.116E+01
DAV:   5    -0.322712444862E+03    0.70461E-03   -0.24716E-03  1600   0.171E-01    0.874E+00
DAV:   6    -0.322712224002E+03    0.22086E-03   -0.14600E-03  1472   0.199E-01    0.657E+00
DAV:   7    -0.322712204806E+03    0.19196E-04   -0.14444E-03  1472   0.178E-01
   1 F= -.32271220E+03 E0= -.32271220E+03  d E =-.150316E-15
```

These are its levels at every point that was run.

```
 k-point     1 :       0.0000    0.0000    0.0000
  band No.  band energies     occupation
    243      -0.7931      2.00000
    244      -0.7554      2.00000
    245       4.4529      0.00000
    246       5.2863      0.00000
 k-point     2 :       0.5000    0.0000    0.0000
  band No.  band energies     occupation
    243      -0.8656      2.00000
    244      -0.8314      2.00000
    245       4.9602      0.00000
    246       5.3515      0.00000
 k-point     3 :       0.0000    0.5000    0.0000
  band No.  band energies     occupation
    243      -0.8225      2.00000
    244      -0.7925      2.00000
    245       4.6968      0.00000
    246       5.3174      0.00000
 k-point     4 :       0.5000    0.5000    0.0000
  band No.  band energies     occupation
    243      -0.8897      2.00000
    244      -0.8287      2.00000
    245       4.9698      0.00000
    246       5.3588      0.00000
```

The valence top lies at Γ and the conduction bottom at Γ, so the gap is 4.4529 − (-0.7554) = 5.208 eV. Among these points the least direct gap is 5.208 eV, at Γ. At the same settings the hybrid thus changes the gap by +0.747 eV. Those settings, with no rVV10, a lower cutoff and fewer points, take the gap from r²SCAN+rVV10's 4.435 to 4.462 eV, which no error bar here covers. Against the gap of the spectrum's own bands, HSE06's lies 5.2083 − 4.4352 = 0.7731 eV higher. Moving all their empty levels up by that puts their least direct gap at 4.435 + 0.773 = 5.21 eV.

For an error bar both were run again on a 1×1×1 mesh. First r²SCAN, then HSE06:

```
 k-point     1 :       0.0000    0.0000    0.0000
  band No.  band energies     occupation
    243      -0.2318      2.00000
    244      -0.2110      2.00000
    245       4.2426      0.00000
    246       4.9995      0.00000
```

```
 k-point     1 :       0.0000    0.0000    0.0000
  band No.  band energies     occupation
    243      -0.7883      2.00000
    244      -0.7613      2.00000
    245       4.4552      0.00000
    246       5.2883      0.00000
```

Here the gaps are 4.2426 − (-0.2110) = 4.454 eV and 4.4552 − (-0.7613) = 5.216 eV, so the hybrid's change is +0.763 eV. HSE06's gaps on the two meshes differ by |5.2083 − 5.2165| = 0.0082 eV.

Spin–orbit coupling was left out, since no p, d or f shell of arsenic or a heavier element makes up 5% of either band edge.

#### Which transitions are allowed

A transition's oscillator strength along an axis is f = ΔE |r|² / (ħ²/2m), with r the dipole between its two states, read from VASP's file WAVEDER. It is added up over degenerate levels, for one spin. ħ²/2m is 3.810 eV Å². Here and below, physical constants are CODATA's. V1 is the highest filled band and C1 the lowest empty one. Here a transition counts as allowed if f reaches 0.05 along some axis, as forbidden if it stays under 0.001, and as weak in between. These are the lowest at the points of the further run, among those from at most the 11 highest filled bands to at most the 7 lowest empty ones, with r²SCAN+rVV10's own energies.

At Γ:

| ΔE (eV) | From | To | r² along x, y, z (Å²) | f along x | f along y | f along z | Kind |
| --- | --- | --- | --- | --- | --- | --- | --- |
| 4.435 | V1 (Cl p 97%) | C1 (Cd s 64%, Cl p 13% and Cl s 12%) | 0.0035, 0.0009, 0.0382 | 0.0041 | 0.0011 | 0.0445 | weak |
| 4.454 | V2 (Cl p 77% and Cd d 21%) | C1 (Cd s 64%, Cl p 13% and Cl s 12%) | 0.0002, 0.0000, 0.0012 | 0.0002 | 0.0000 | 0.0014 | weak |
| 4.465 | V3 (Cl p 98%) | C1 (Cd s 64%, Cl p 13% and Cl s 12%) | 0.0415, 0.0004, 0.0025 | 0.0486 | 0.0005 | 0.0029 | weak |
| 4.607 | V4 (Cl p 95%) | C1 (Cd s 64%, Cl p 13% and Cl s 12%) | 0.0000, 0.0032, 0.0008 | 0.0000 | 0.0039 | 0.0010 | weak |
| 4.613 | V5 (Cl p 95%) | C1 (Cd s 64%, Cl p 13% and Cl s 12%) | 0.0002, 0.0064, 0.0004 | 0.0003 | 0.0078 | 0.0005 | weak |
| 4.624 | V6 (Cl p 96%) | C1 (Cd s 64%, Cl p 13% and Cl s 12%) | 0.0008, 0.0056, 0.0058 | 0.0009 | 0.0068 | 0.0071 | weak |
| 4.634 | V7 (Cl p 96%) | C1 (Cd s 64%, Cl p 13% and Cl s 12%) | 0.0000, 0.0265, 0.0012 | 0.0000 | 0.0322 | 0.0014 | weak |
| 4.648 | V8 (Cl p 96%) | C1 (Cd s 64%, Cl p 13% and Cl s 12%) | 0.0003, 0.0004, 0.0009 | 0.0003 | 0.0005 | 0.0011 | weak |
| 4.654 | V9 (Cl p 96%) | C1 (Cd s 64%, Cl p 13% and Cl s 12%) | 0.0016, 0.0060, 0.0020 | 0.0019 | 0.0073 | 0.0025 | weak |
| 4.682 | V10 (Cl p 95%) | C1 (Cd s 64%, Cl p 13% and Cl s 12%) | 0.0005, 0.0367, 0.0072 | 0.0006 | 0.0450 | 0.0088 | weak |
| 4.690 | V11 (Cl p 95%) | C1 (Cd s 64%, Cl p 13% and Cl s 12%) | 0.0003, 0.0021, 0.0013 | 0.0004 | 0.0025 | 0.0016 | weak |
| 5.202 | V1 (Cl p 97%) | C2 (Cd s 60% and Cl p 15%) | 0.0000, 0.0002, 0.0011 | 0.0000 | 0.0003 | 0.0015 | weak |

The lowest transition, at Γ, goes from Cl p 97% to Cd s 64%, Cl p 13% and Cl s 12%. It is weak, with f = 0.044 along z. None of the transitions listed is allowed.

#### The spectrum

These are rows of VASP's imaginary part, every 0.1 eV and then every 0.5, on the 3×2×2 mesh, from just under the gap, before any shift.

```
  frequency dependent IMAGINARY DIELECTRIC FUNCTION (independent particle, no local field effects) density-density
     E(ev)      X         Y         Z
    4.200000    0.000016    0.000001    0.000047
    4.300000    0.000998    0.000053    0.001924
    4.400000    0.009346    0.000433    0.010840
    4.500000    0.015725    0.003967    0.009295
    4.600000    0.014750    0.027898    0.009319
    4.700000    0.039158    0.087031    0.054937
    4.800000    0.165553    0.180154    0.177446
    4.900000    0.309777    0.305458    0.331620
    5.000000    0.413917    0.358807    0.527049
    5.100000    0.664031    0.403685    0.668509
    5.200000    0.763356    0.428816    0.580303
    5.300000    0.449988    0.334504    0.455139
    5.400000    0.330496    0.297815    0.454054
    5.500000    0.459210    0.312689    0.564171
    5.600000    0.767607    0.372411    0.632800
    5.700000    0.923753    0.474698    0.717504
    5.800000    0.725568    0.636642    0.648156
    5.900000    0.530979    0.714582    0.516517
    6.000000    0.483075    0.563507    0.453344
    6.100000    0.666379    0.387595    0.524308
    6.200000    0.670724    0.318970    0.597910
    6.300000    0.544721    0.376157    0.490105
    6.400000    0.545861    0.566896    0.493982
    6.500000    0.541429    0.567820    0.617010
    6.600000    0.641515    0.449691    0.705773
    6.700000    0.753241    0.858022    0.806732
    6.800000    1.005299    1.395523    1.214519
    6.900000    1.550701    1.729094    1.665087
    7.000000    1.908821    2.220944    2.133835
    7.100000    2.137369    2.384944    2.600026
    7.200000    2.710518    2.700788    2.686486
    7.300000    3.151256    3.113774    3.158342
    7.400000    3.334246    3.614191    3.586928
    7.500000    3.570327    4.003058    3.577331
    7.600000    3.583746    3.944634    3.306888
    7.700000    3.508563    3.721377    3.240844
    7.800000    3.124452    3.669432    3.158863
    7.900000    3.015091    3.600632    3.134658
    8.000000    3.240268    3.688298    3.225651
    8.100000    3.559788    3.803526    3.464757
    8.200000    3.696901    3.876027    3.717839
    8.300000    3.668436    3.828086    3.856986
    8.400000    3.728094    3.737385    3.754942
    8.500000    3.837072    3.680447    3.777157
    8.600000    3.953492    3.809617    3.821006
    8.700000    3.863202    3.890949    3.819229
    8.800000    3.676763    3.813781    3.664505
    8.900000    3.603934    3.670350    3.506916
    9.000000    3.534431    3.472646    3.322716
    9.100000    3.297035    3.264671    3.177079
    9.200000    3.062472    3.093721    3.026343
    9.300000    2.852885    3.006153    2.939716
    9.400000    2.723387    2.977961    2.826756
    9.500000    2.686579    2.805762    2.773939
    9.600000    2.623284    2.597339    2.710314
    9.700000    2.613711    2.571264    2.638081
    9.800000    2.638830    2.759079    2.554552
    9.900000    2.680226    2.825702    2.586054
   10.000000    2.671134    2.789552    2.642693
   10.100000    2.679564    2.727989    2.685380
   10.200000    2.778036    2.612918    2.748981
   10.300000    2.805819    2.611261    2.815081
   10.400000    2.833835    2.606247    2.851512
   10.500000    2.812726    2.599288    2.751225
   10.600000    2.701054    2.571886    2.676644
   10.700000    2.625896    2.565745    2.648694
   10.800000    2.631133    2.585814    2.631372
   10.900000    2.583517    2.596738    2.593448
   11.000000    2.505790    2.562524    2.537064
   11.100000    2.451486    2.582160    2.481531
   11.200000    2.405720    2.592565    2.397730
   11.300000    2.301918    2.587635    2.296800
   11.400000    2.201059    2.543109    2.262876
   11.500000    2.152239    2.524983    2.247131
   11.600000    2.122386    2.485972    2.162704
   11.700000    2.148788    2.445651    2.164059
   11.800000    2.093362    2.419170    2.174856
   11.900000    2.083062    2.397680    2.094697
   12.000000    2.125990    2.354384    2.085735
   12.100000    2.085772    2.334646    2.092950
   12.200000    2.083218    2.314219    2.088748
   12.300000    2.032325    2.257417    2.047930
   12.400000    1.991806    2.182751    1.974579
   12.500000    2.016364    2.136323    1.923470
   12.600000    2.046822    2.105388    1.955724
   12.700000    2.062616    2.056446    2.013152
   12.800000    2.047082    2.018738    2.020092
   12.900000    2.025849    1.987841    2.042472
   13.000000    2.044195    1.950984    2.049031
   13.100000    2.035070    1.891015    2.081478
   13.200000    1.933064    1.804022    1.990345
   13.300000    1.867744    1.724470    1.894657
   13.400000    1.788332    1.622690    1.819985
   13.500000    1.737695    1.574219    1.714982
   13.600000    1.680882    1.595262    1.652066
   13.700000    1.672380    1.606160    1.639982
   13.800000    1.684058    1.605716    1.668837
   13.900000    1.622744    1.571927    1.601419
   14.000000    1.556892    1.529523    1.552856
   14.100000    1.551886    1.544887    1.538932
   14.200000    1.494503    1.518639    1.491786
   14.300000    1.456402    1.444081    1.482011
   14.400000    1.460105    1.436155    1.473522
   14.500000    1.436299    1.452834    1.489824
   15.000000    1.448804    1.444934    1.403116
   15.500000    1.478263    1.439389    1.454252
   16.000000    1.527315    1.333152    1.505301
   16.500000    1.554318    1.224619    1.627798
   17.000000    1.593730    1.333308    1.538583
   17.500000    1.452957    1.365057    1.422969
   18.000000    1.480099    1.551214    1.480678
   18.500000    1.722941    1.658907    1.757519
   19.000000    1.560251    1.812495    1.616865
   19.500000    1.308815    1.511275    1.338297
   20.000000    0.974607    0.981574    0.965429
   20.500000    0.895317    0.870523    0.878859
   21.000000    0.703870    0.623803    0.705724
   21.500000    0.607189    0.586776    0.607403
   22.000000    0.741307    0.803025    0.717264
   22.500000    0.881550    0.740252    0.838461
   23.000000    0.552492    0.575198    0.570345
   23.500000    0.497707    0.497668    0.522251
   24.000000    0.444091    0.461688    0.439587
```

Every transition under 30 eV was moved up by the 0.773 eV that brings the gap to HSE06's, with its dipole kept, and ε₁ was found again. That takes the mean static permittivity from 2.85 to 2.72, with principal values from 2.71 to 2.73.

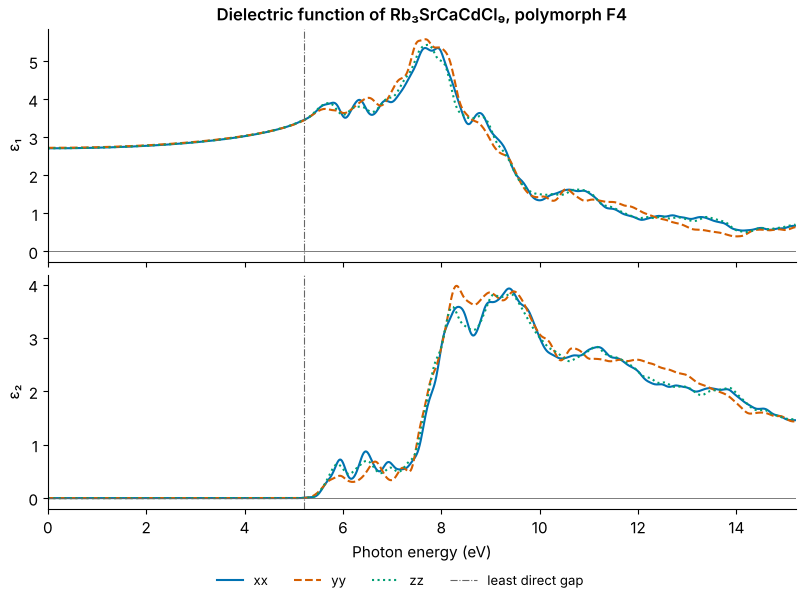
Ordering F4-1518 (P1). The real (top) and imaginary (bottom) diagonal parts of the dielectric tensor from independent transitions in r²SCAN+rVV10, moved up by 0.77 eV to HSE06's gap, smoothed by 0.05 eV.

The table gives the tensor that results, in the axes above, each value as a mean over 0.02 eV. The complex index is n + ik = √ε, the absorption coefficient is α = 4πk/λ, and the reflectance face on is |(√ε − 1)/(√ε + 1)|². In the table n, k and α are those of the mean of the tensor's diagonal, and R is the mean over its three principal polarisations.

| Energy (eV) | ε₁ xx | ε₁ yy | ε₁ zz | ε₁ xy | ε₁ xz | ε₁ yz | ε₂ xx | ε₂ yy | ε₂ zz | ε₂ xy | ε₂ xz | ε₂ yz | n | k | α (1/µm) | R (%) |
| --- | --- | --- | --- | --- | --- | --- | --- | --- | --- | --- | --- | --- | --- | --- | --- | --- |
| 0.0 | 2.71 | 2.73 | 2.72 | 0.00 | 0.00 | 0.00 | 0.00 | 0.00 | 0.00 | 0.00 | 0.00 | 0.00 | 1.649 | 0.000 | 0.00 | 6.0 |
| 0.5 | 2.72 | 2.73 | 2.72 | 0.00 | 0.00 | 0.00 | 0.00 | 0.00 | 0.00 | 0.00 | 0.00 | 0.00 | 1.650 | 0.000 | 0.00 | 6.0 |
| 1.0 | 2.73 | 2.74 | 2.73 | 0.00 | 0.00 | 0.00 | 0.00 | 0.00 | 0.00 | 0.00 | 0.00 | 0.00 | 1.654 | 0.000 | 0.00 | 6.1 |
| 1.5 | 2.75 | 2.76 | 2.75 | 0.00 | 0.00 | 0.00 | 0.00 | 0.00 | 0.00 | 0.00 | 0.00 | 0.00 | 1.660 | 0.000 | 0.00 | 6.2 |
| 2.0 | 2.78 | 2.79 | 2.78 | 0.00 | 0.00 | 0.00 | 0.00 | 0.00 | 0.00 | 0.00 | 0.00 | 0.00 | 1.669 | 0.000 | 0.00 | 6.3 |
| 2.5 | 2.82 | 2.83 | 2.82 | 0.00 | 0.00 | 0.00 | 0.00 | 0.00 | 0.00 | 0.00 | 0.00 | 0.00 | 1.681 | 0.000 | 0.00 | 6.4 |
| 3.0 | 2.87 | 2.88 | 2.87 | 0.00 | 0.00 | 0.00 | 0.00 | 0.00 | 0.00 | 0.00 | 0.00 | 0.00 | 1.696 | 0.000 | 0.00 | 6.7 |
| 3.5 | 2.94 | 2.95 | 2.94 | 0.00 | 0.00 | 0.00 | 0.00 | 0.00 | 0.00 | 0.00 | 0.00 | 0.00 | 1.716 | 0.000 | 0.00 | 7.0 |
| 4.0 | 3.03 | 3.04 | 3.03 | 0.00 | 0.00 | 0.00 | 0.00 | 0.00 | 0.00 | 0.00 | 0.00 | 0.00 | 1.742 | 0.000 | 0.00 | 7.3 |
| 4.3 | 3.10 | 3.11 | 3.10 | 0.00 | 0.00 | 0.00 | 0.00 | 0.00 | 0.00 | 0.00 | 0.00 | 0.00 | 1.762 | 0.000 | 0.00 | 7.6 |
| 4.4 | 3.13 | 3.13 | 3.13 | 0.00 | 0.00 | 0.00 | 0.00 | 0.00 | 0.00 | 0.00 | 0.00 | 0.00 | 1.769 | 0.000 | 0.00 | 7.7 |
| 4.5 | 3.16 | 3.16 | 3.16 | 0.00 | 0.00 | 0.00 | 0.00 | 0.00 | 0.00 | 0.00 | 0.00 | 0.00 | 1.777 | 0.000 | 0.00 | 7.8 |
| 4.6 | 3.19 | 3.19 | 3.19 | 0.00 | 0.00 | 0.00 | 0.00 | 0.00 | 0.00 | 0.00 | 0.00 | 0.00 | 1.786 | 0.000 | 0.00 | 8.0 |
| 4.7 | 3.22 | 3.22 | 3.22 | 0.00 | 0.00 | 0.00 | 0.00 | 0.00 | 0.00 | 0.00 | 0.00 | 0.00 | 1.795 | 0.000 | 0.00 | 8.1 |
| 4.8 | 3.26 | 3.26 | 3.26 | 0.00 | 0.00 | 0.00 | 0.00 | 0.00 | 0.00 | 0.00 | 0.00 | 0.00 | 1.805 | 0.000 | 0.00 | 8.2 |
| 4.9 | 3.30 | 3.29 | 3.30 | 0.00 | 0.00 | 0.00 | 0.00 | 0.00 | 0.00 | 0.00 | 0.00 | 0.00 | 1.816 | 0.000 | 0.00 | 8.4 |
| 5.0 | 3.34 | 3.34 | 3.35 | 0.00 | 0.00 | 0.00 | 0.00 | 0.00 | 0.00 | 0.00 | 0.00 | 0.00 | 1.828 | 0.000 | 0.00 | 8.6 |
| 5.1 | 3.40 | 3.39 | 3.40 | 0.00 | 0.00 | 0.00 | 0.00 | 0.00 | 0.00 | 0.00 | 0.00 | 0.00 | 1.842 | 0.000 | 0.00 | 8.8 |
| 5.2 | 3.46 | 3.44 | 3.46 | 0.00 | 0.00 | 0.00 | 0.00 | 0.00 | 0.00 | 0.00 | 0.00 | 0.00 | 1.858 | 0.000 | 0.00 | 9.0 |
| 5.3 | 3.52 | 3.52 | 3.52 | 0.00 | 0.00 | 0.00 | 0.01 | 0.01 | 0.01 | 0.00 | 0.00 | 0.00 | 1.876 | 0.003 | 0.14 | 9.3 |
| 5.4 | 3.61 | 3.61 | 3.63 | 0.01 | 0.00 | 0.00 | 0.02 | 0.04 | 0.02 | 0.00 | 0.00 | -0.01 | 1.902 | 0.006 | 0.35 | 9.7 |
| 5.5 | 3.75 | 3.70 | 3.77 | 0.01 | 0.00 | 0.01 | 0.06 | 0.11 | 0.08 | 0.01 | 0.01 | 0.00 | 1.934 | 0.022 | 1.22 | 10.1 |
| 5.6 | 3.86 | 3.76 | 3.87 | 0.01 | -0.02 | 0.00 | 0.21 | 0.22 | 0.21 | 0.02 | 0.00 | 0.01 | 1.957 | 0.055 | 3.10 | 10.5 |
| 5.7 | 3.87 | 3.74 | 3.92 | -0.02 | 0.00 | -0.03 | 0.34 | 0.33 | 0.38 | 0.02 | 0.00 | 0.00 | 1.962 | 0.089 | 5.13 | 10.6 |
| 5.8 | 3.93 | 3.71 | 3.87 | -0.01 | -0.03 | -0.01 | 0.46 | 0.36 | 0.58 | 0.01 | 0.02 | -0.04 | 1.962 | 0.119 | 7.01 | 10.7 |
| 5.9 | 3.85 | 3.71 | 3.68 | -0.03 | -0.02 | 0.05 | 0.72 | 0.42 | 0.66 | 0.04 | -0.04 | -0.02 | 1.941 | 0.155 | 9.26 | 10.5 |
| 6.0 | 3.51 | 3.63 | 3.58 | -0.07 | 0.02 | 0.02 | 0.71 | 0.41 | 0.55 | -0.02 | -0.01 | 0.03 | 1.896 | 0.146 | 8.89 | 9.8 |
| 6.1 | 3.53 | 3.67 | 3.65 | -0.04 | -0.01 | -0.01 | 0.39 | 0.32 | 0.44 | -0.06 | 0.00 | 0.01 | 1.904 | 0.100 | 6.18 | 9.8 |
| 6.2 | 3.80 | 3.77 | 3.79 | 0.01 | 0.02 | -0.01 | 0.35 | 0.30 | 0.48 | -0.06 | -0.01 | 0.00 | 1.948 | 0.097 | 6.07 | 10.4 |
| 6.3 | 4.00 | 3.88 | 3.81 | 0.03 | 0.00 | -0.01 | 0.53 | 0.32 | 0.58 | -0.03 | 0.04 | -0.02 | 1.977 | 0.121 | 7.72 | 10.9 |
| 6.4 | 3.96 | 3.98 | 3.82 | 0.01 | -0.05 | 0.01 | 0.84 | 0.39 | 0.66 | -0.01 | 0.00 | -0.02 | 1.986 | 0.159 | 10.30 | 11.2 |
| 6.5 | 3.66 | 4.05 | 3.72 | 0.03 | 0.00 | 0.02 | 0.89 | 0.52 | 0.72 | -0.04 | -0.02 | -0.03 | 1.961 | 0.181 | 11.94 | 10.9 |
| 6.6 | 3.57 | 4.02 | 3.65 | 0.06 | 0.01 | 0.04 | 0.67 | 0.68 | 0.61 | 0.00 | 0.01 | -0.02 | 1.943 | 0.168 | 11.24 | 10.5 |
| 6.7 | 3.70 | 3.86 | 3.74 | 0.04 | 0.00 | 0.05 | 0.49 | 0.69 | 0.48 | 0.03 | 0.01 | 0.00 | 1.946 | 0.143 | 9.70 | 10.5 |
| 6.8 | 3.95 | 3.83 | 3.91 | 0.03 | -0.02 | 0.05 | 0.52 | 0.51 | 0.46 | 0.05 | 0.02 | 0.04 | 1.977 | 0.125 | 8.64 | 10.9 |
| 6.9 | 3.97 | 3.99 | 4.04 | -0.01 | -0.04 | 0.01 | 0.70 | 0.36 | 0.55 | 0.06 | -0.01 | 0.05 | 2.005 | 0.134 | 9.38 | 11.4 |
| 7.0 | 3.90 | 4.23 | 4.04 | -0.05 | -0.03 | 0.00 | 0.63 | 0.32 | 0.58 | 0.03 | -0.02 | 0.02 | 2.018 | 0.127 | 9.00 | 11.6 |
| 7.1 | 4.06 | 4.49 | 4.17 | -0.05 | -0.01 | 0.01 | 0.53 | 0.43 | 0.48 | 0.01 | -0.03 | 0.01 | 2.062 | 0.117 | 8.40 | 12.2 |
| 7.2 | 4.23 | 4.56 | 4.42 | -0.04 | -0.02 | 0.02 | 0.54 | 0.60 | 0.51 | -0.02 | -0.02 | 0.02 | 2.103 | 0.131 | 9.58 | 12.8 |
| 7.3 | 4.46 | 4.64 | 4.61 | -0.02 | -0.03 | 0.01 | 0.55 | 0.51 | 0.66 | -0.01 | -0.03 | 0.02 | 2.142 | 0.134 | 9.92 | 13.4 |
| 7.4 | 4.69 | 5.13 | 4.78 | -0.03 | -0.02 | 0.01 | 0.69 | 0.49 | 0.71 | -0.02 | -0.06 | 0.02 | 2.211 | 0.142 | 10.65 | 14.4 |
| 7.5 | 4.95 | 5.56 | 5.15 | -0.02 | 0.04 | 0.02 | 0.79 | 1.03 | 0.89 | -0.05 | -0.08 | 0.02 | 2.293 | 0.197 | 14.94 | 15.7 |
| 7.6 | 5.32 | 5.53 | 5.39 | 0.02 | 0.06 | 0.03 | 1.14 | 1.47 | 1.34 | -0.06 | -0.02 | 0.05 | 2.343 | 0.281 | 21.65 | 16.7 |
| 7.7 | 5.36 | 5.63 | 5.44 | 0.06 | 0.03 | 0.00 | 1.67 | 1.87 | 1.77 | 0.00 | -0.01 | 0.07 | 2.370 | 0.374 | 29.18 | 17.5 |
| 7.8 | 5.25 | 5.41 | 5.42 | -0.02 | 0.04 | -0.05 | 1.97 | 2.29 | 2.28 | 0.04 | -0.04 | 0.10 | 2.360 | 0.462 | 36.51 | 17.9 |
| 7.9 | 5.36 | 5.36 | 5.08 | -0.03 | 0.10 | -0.13 | 2.23 | 2.44 | 2.64 | -0.03 | -0.02 | 0.01 | 2.353 | 0.518 | 41.44 | 18.2 |
| 8.0 | 5.30 | 5.37 | 5.03 | 0.01 | 0.09 | -0.04 | 2.88 | 2.82 | 2.78 | -0.04 | 0.08 | -0.09 | 2.365 | 0.598 | 48.49 | 19.0 |
| 8.1 | 4.84 | 5.25 | 4.87 | -0.01 | -0.01 | 0.05 | 3.21 | 3.23 | 3.29 | -0.04 | 0.07 | -0.03 | 2.338 | 0.694 | 57.00 | 19.6 |
| 8.2 | 4.55 | 4.95 | 4.33 | 0.06 | 0.04 | 0.03 | 3.42 | 3.76 | 3.63 | -0.08 | 0.00 | 0.01 | 2.287 | 0.788 | 65.48 | 19.9 |
| 8.3 | 4.14 | 4.30 | 3.77 | 0.12 | 0.07 | 0.01 | 3.59 | 4.04 | 3.51 | 0.01 | 0.15 | 0.04 | 2.189 | 0.848 | 71.35 | 19.6 |
| 8.4 | 3.75 | 3.79 | 3.62 | 0.07 | -0.13 | 0.00 | 3.58 | 3.86 | 3.28 | 0.06 | 0.16 | 0.03 | 2.107 | 0.848 | 72.20 | 18.7 |
| 8.5 | 3.36 | 3.63 | 3.54 | 0.05 | -0.18 | -0.04 | 3.42 | 3.71 | 3.22 | 0.09 | 0.00 | 0.04 | 2.053 | 0.840 | 72.36 | 18.1 |
| 8.6 | 3.35 | 3.48 | 3.50 | -0.03 | -0.12 | -0.04 | 3.04 | 3.65 | 3.15 | 0.12 | -0.11 | -0.01 | 2.025 | 0.810 | 70.62 | 17.4 |
| 8.7 | 3.60 | 3.42 | 3.52 | -0.09 | -0.01 | -0.02 | 3.06 | 3.61 | 3.15 | 0.08 | -0.11 | -0.05 | 2.039 | 0.802 | 70.74 | 17.5 |
| 8.8 | 3.67 | 3.35 | 3.58 | -0.12 | 0.04 | 0.07 | 3.32 | 3.72 | 3.29 | 0.01 | -0.06 | -0.05 | 2.058 | 0.837 | 74.64 | 18.1 |
| 8.9 | 3.48 | 3.17 | 3.50 | -0.11 | 0.01 | 0.08 | 3.64 | 3.82 | 3.53 | -0.02 | -0.01 | 0.06 | 2.045 | 0.895 | 80.70 | 18.8 |
| 9.0 | 3.16 | 2.92 | 3.28 | -0.12 | 0.01 | -0.01 | 3.68 | 3.87 | 3.79 | -0.10 | -0.06 | 0.08 | 2.002 | 0.944 | 86.10 | 19.1 |
| 9.1 | 3.02 | 2.70 | 2.90 | 0.00 | 0.07 | -0.01 | 3.68 | 3.80 | 3.82 | -0.14 | -0.03 | 0.02 | 1.951 | 0.965 | 89.00 | 19.0 |
| 9.2 | 2.89 | 2.58 | 2.74 | 0.03 | 0.06 | 0.01 | 3.74 | 3.72 | 3.75 | -0.06 | 0.04 | 0.04 | 1.919 | 0.974 | 90.80 | 18.9 |
| 9.3 | 2.71 | 2.54 | 2.57 | 0.00 | -0.03 | 0.01 | 3.88 | 3.70 | 3.79 | -0.07 | 0.05 | 0.07 | 1.899 | 0.998 | 94.11 | 19.2 |
| 9.4 | 2.36 | 2.42 | 2.35 | 0.06 | -0.04 | -0.02 | 3.95 | 3.85 | 3.84 | -0.08 | -0.02 | 0.09 | 1.861 | 1.042 | 99.30 | 19.7 |
| 9.5 | 2.05 | 2.11 | 2.04 | 0.07 | 0.01 | -0.07 | 3.81 | 3.89 | 3.78 | -0.02 | -0.06 | 0.10 | 1.791 | 1.068 | 102.88 | 19.8 |
| 9.6 | 1.90 | 1.84 | 1.83 | 0.04 | 0.09 | -0.12 | 3.64 | 3.78 | 3.62 | -0.02 | 0.00 | 0.04 | 1.729 | 1.064 | 103.54 | 19.4 |
| 9.7 | 1.77 | 1.63 | 1.68 | 0.05 | 0.01 | -0.07 | 3.60 | 3.62 | 3.46 | -0.02 | 0.08 | -0.01 | 1.678 | 1.061 | 104.27 | 19.1 |
| 9.8 | 1.52 | 1.48 | 1.59 | 0.04 | -0.05 | -0.06 | 3.48 | 3.41 | 3.29 | 0.00 | 0.02 | 0.03 | 1.620 | 1.047 | 104.03 | 18.6 |
| 9.9 | 1.37 | 1.43 | 1.52 | 0.03 | 0.01 | -0.10 | 3.23 | 3.22 | 3.13 | -0.02 | 0.00 | 0.02 | 1.573 | 1.016 | 101.93 | 17.8 |
| 10.0 | 1.34 | 1.43 | 1.51 | 0.04 | -0.03 | -0.10 | 3.01 | 3.06 | 3.01 | -0.02 | 0.05 | -0.02 | 1.544 | 0.979 | 99.23 | 16.9 |
| 10.1 | 1.38 | 1.46 | 1.48 | 0.06 | -0.06 | -0.09 | 2.80 | 3.00 | 2.90 | -0.03 | -0.02 | -0.03 | 1.530 | 0.948 | 97.07 | 16.2 |
| 10.2 | 1.48 | 1.36 | 1.51 | 0.07 | -0.01 | -0.10 | 2.71 | 2.94 | 2.80 | -0.01 | -0.03 | -0.05 | 1.520 | 0.927 | 95.86 | 15.7 |
| 10.3 | 1.51 | 1.32 | 1.51 | 0.07 | -0.01 | -0.07 | 2.67 | 2.75 | 2.76 | 0.00 | 0.01 | -0.08 | 1.505 | 0.906 | 94.61 | 15.2 |
| 10.4 | 1.56 | 1.45 | 1.49 | 0.08 | -0.04 | -0.03 | 2.61 | 2.56 | 2.70 | 0.01 | -0.01 | -0.09 | 1.503 | 0.873 | 92.01 | 14.5 |
| 10.5 | 1.61 | 1.65 | 1.49 | 0.08 | -0.03 | -0.02 | 2.62 | 2.62 | 2.61 | 0.04 | -0.03 | -0.07 | 1.524 | 0.858 | 91.35 | 14.2 |
| 10.6 | 1.63 | 1.63 | 1.58 | 0.08 | -0.03 | -0.03 | 2.65 | 2.80 | 2.55 | 0.05 | -0.03 | -0.06 | 1.537 | 0.867 | 93.13 | 14.5 |
| 10.7 | 1.60 | 1.49 | 1.64 | 0.09 | -0.03 | -0.03 | 2.69 | 2.81 | 2.60 | 0.10 | -0.06 | -0.07 | 1.533 | 0.881 | 95.52 | 14.7 |
| 10.8 | 1.58 | 1.41 | 1.63 | 0.02 | 0.01 | -0.01 | 2.66 | 2.78 | 2.65 | 0.15 | -0.08 | -0.09 | 1.523 | 0.885 | 96.90 | 14.8 |
| 10.9 | 1.61 | 1.32 | 1.61 | -0.06 | 0.05 | 0.01 | 2.70 | 2.70 | 2.70 | 0.10 | -0.05 | -0.08 | 1.518 | 0.889 | 98.19 | 14.9 |
| 11.0 | 1.54 | 1.35 | 1.57 | -0.04 | 0.03 | 0.03 | 2.79 | 2.60 | 2.76 | 0.04 | -0.01 | -0.08 | 1.514 | 0.897 | 100.03 | 15.0 |
| 11.1 | 1.45 | 1.37 | 1.48 | -0.03 | 0.02 | 0.05 | 2.82 | 2.62 | 2.84 | 0.04 | -0.03 | -0.06 | 1.507 | 0.915 | 102.89 | 15.3 |
| 11.2 | 1.33 | 1.35 | 1.30 | -0.01 | 0.03 | 0.04 | 2.84 | 2.61 | 2.83 | 0.03 | -0.04 | -0.04 | 1.481 | 0.932 | 105.79 | 15.7 |
| 11.3 | 1.18 | 1.31 | 1.21 | -0.01 | 0.05 | 0.05 | 2.79 | 2.59 | 2.72 | 0.05 | -0.02 | -0.05 | 1.450 | 0.931 | 106.68 | 15.6 |
| 11.4 | 1.12 | 1.30 | 1.19 | -0.03 | 0.03 | 0.07 | 2.67 | 2.56 | 2.66 | 0.05 | 0.00 | -0.01 | 1.432 | 0.919 | 106.15 | 15.3 |
| 11.5 | 1.13 | 1.30 | 1.15 | -0.02 | 0.04 | 0.04 | 2.63 | 2.57 | 2.65 | 0.04 | -0.01 | 0.00 | 1.427 | 0.917 | 106.87 | 15.2 |
| 11.6 | 1.06 | 1.28 | 1.09 | -0.04 | 0.04 | 0.04 | 2.63 | 2.60 | 2.62 | 0.06 | -0.01 | 0.01 | 1.413 | 0.925 | 108.76 | 15.4 |
| 11.7 | 0.98 | 1.21 | 1.02 | -0.06 | 0.06 | 0.01 | 2.56 | 2.59 | 2.58 | 0.04 | 0.00 | 0.00 | 1.389 | 0.927 | 109.95 | 15.4 |
| 11.8 | 0.95 | 1.20 | 0.97 | -0.07 | 0.06 | 0.02 | 2.49 | 2.56 | 2.52 | 0.02 | 0.04 | -0.02 | 1.372 | 0.919 | 109.89 | 15.2 |
| 11.9 | 0.92 | 1.17 | 0.92 | -0.07 | 0.03 | 0.04 | 2.44 | 2.59 | 2.47 | -0.02 | 0.05 | -0.01 | 1.359 | 0.920 | 110.98 | 15.3 |
| 12.0 | 0.85 | 1.10 | 0.87 | -0.04 | 0.00 | 0.04 | 2.39 | 2.60 | 2.37 | -0.02 | 0.04 | 0.00 | 1.335 | 0.919 | 111.72 | 15.2 |
| 12.1 | 0.82 | 1.02 | 0.89 | -0.03 | 0.01 | 0.03 | 2.26 | 2.57 | 2.28 | -0.03 | 0.02 | 0.02 | 1.313 | 0.903 | 110.69 | 14.8 |
| 12.2 | 0.87 | 0.98 | 0.91 | -0.02 | 0.03 | 0.02 | 2.18 | 2.53 | 2.27 | -0.02 | 0.03 | 0.02 | 1.309 | 0.889 | 109.97 | 14.5 |
| 12.3 | 0.90 | 0.93 | 0.87 | -0.02 | 0.01 | 0.02 | 2.14 | 2.52 | 2.23 | -0.03 | 0.06 | 0.01 | 1.297 | 0.885 | 110.36 | 14.4 |
| 12.4 | 0.94 | 0.88 | 0.90 | 0.01 | 0.00 | 0.03 | 2.13 | 2.47 | 2.15 | -0.02 | 0.05 | 0.03 | 1.291 | 0.871 | 109.52 | 14.0 |
| 12.5 | 0.92 | 0.85 | 0.93 | 0.01 | -0.02 | 0.00 | 2.14 | 2.43 | 2.17 | 0.02 | 0.05 | 0.03 | 1.289 | 0.872 | 110.54 | 14.1 |
| 12.6 | 0.92 | 0.82 | 0.87 | -0.03 | -0.04 | -0.01 | 2.08 | 2.42 | 2.16 | 0.02 | 0.03 | 0.03 | 1.275 | 0.870 | 111.08 | 14.0 |
| 12.7 | 0.96 | 0.77 | 0.88 | -0.04 | -0.04 | -0.02 | 2.10 | 2.39 | 2.08 | -0.01 | 0.01 | 0.01 | 1.269 | 0.862 | 110.94 | 13.8 |
| 12.8 | 0.92 | 0.74 | 0.90 | -0.02 | -0.02 | -0.01 | 2.12 | 2.35 | 2.09 | -0.03 | 0.00 | -0.01 | 1.265 | 0.863 | 112.01 | 13.9 |
| 12.9 | 0.90 | 0.71 | 0.88 | -0.01 | -0.03 | 0.00 | 2.08 | 2.33 | 2.09 | -0.02 | 0.01 | 0.00 | 1.255 | 0.864 | 112.98 | 13.9 |
| 13.0 | 0.87 | 0.64 | 0.84 | -0.01 | -0.04 | 0.00 | 2.08 | 2.31 | 2.09 | -0.02 | -0.01 | 0.00 | 1.241 | 0.869 | 114.54 | 14.1 |
| 13.1 | 0.85 | 0.58 | 0.80 | -0.02 | -0.01 | -0.01 | 2.02 | 2.24 | 2.03 | -0.04 | -0.02 | 0.00 | 1.218 | 0.860 | 114.22 | 13.9 |
| 13.2 | 0.90 | 0.57 | 0.81 | 0.03 | 0.00 | 0.00 | 1.99 | 2.16 | 1.95 | -0.05 | 0.00 | -0.02 | 1.211 | 0.841 | 112.46 | 13.5 |
| 13.3 | 0.91 | 0.57 | 0.88 | 0.04 | 0.00 | 0.01 | 2.03 | 2.12 | 1.92 | -0.01 | 0.01 | -0.01 | 1.216 | 0.832 | 112.20 | 13.3 |
| 13.4 | 0.88 | 0.55 | 0.92 | 0.01 | -0.02 | 0.01 | 2.06 | 2.10 | 1.98 | 0.01 | 0.02 | 0.01 | 1.219 | 0.839 | 113.94 | 13.5 |
| 13.5 | 0.82 | 0.52 | 0.87 | 0.01 | -0.04 | -0.01 | 2.06 | 2.05 | 2.02 | 0.00 | 0.00 | 0.01 | 1.207 | 0.846 | 115.82 | 13.7 |
| 13.6 | 0.78 | 0.51 | 0.85 | 0.01 | -0.03 | -0.01 | 2.04 | 2.01 | 2.02 | 0.01 | -0.04 | -0.01 | 1.195 | 0.847 | 116.72 | 13.7 |
| 13.7 | 0.77 | 0.49 | 0.80 | -0.01 | 0.00 | -0.01 | 2.02 | 1.98 | 2.04 | -0.01 | -0.03 | -0.01 | 1.186 | 0.849 | 117.91 | 13.8 |
| 13.8 | 0.72 | 0.45 | 0.77 | 0.02 | -0.01 | -0.02 | 2.05 | 1.94 | 2.06 | -0.01 | 0.00 | -0.03 | 1.174 | 0.858 | 120.05 | 14.1 |
| 13.9 | 0.61 | 0.41 | 0.64 | 0.02 | -0.03 | 0.03 | 2.01 | 1.87 | 2.07 | 0.02 | -0.03 | -0.04 | 1.142 | 0.868 | 122.30 | 14.5 |
| 14.0 | 0.57 | 0.40 | 0.55 | 0.00 | 0.01 | 0.04 | 1.92 | 1.78 | 1.96 | 0.02 | -0.06 | 0.00 | 1.109 | 0.851 | 120.71 | 14.3 |
| 14.1 | 0.55 | 0.40 | 0.53 | 0.00 | 0.04 | 0.00 | 1.85 | 1.70 | 1.87 | 0.01 | -0.02 | 0.01 | 1.087 | 0.831 | 118.76 | 13.9 |
| 14.2 | 0.56 | 0.45 | 0.51 | 0.00 | 0.02 | -0.01 | 1.77 | 1.60 | 1.79 | 0.02 | 0.00 | 0.00 | 1.072 | 0.803 | 115.60 | 13.2 |
| 14.3 | 0.56 | 0.54 | 0.53 | 0.00 | 0.01 | -0.01 | 1.72 | 1.58 | 1.69 | 0.02 | 0.00 | -0.02 | 1.072 | 0.777 | 112.59 | 12.4 |
| 14.4 | 0.60 | 0.57 | 0.59 | -0.01 | 0.01 | 0.00 | 1.67 | 1.60 | 1.64 | 0.02 | -0.01 | -0.04 | 1.078 | 0.759 | 110.80 | 11.9 |
| 14.5 | 0.63 | 0.58 | 0.63 | 0.00 | 0.01 | 0.03 | 1.68 | 1.61 | 1.65 | 0.01 | -0.01 | -0.03 | 1.088 | 0.756 | 111.06 | 11.7 |
| 14.6 | 0.59 | 0.56 | 0.59 | 0.00 | 0.02 | 0.04 | 1.68 | 1.60 | 1.66 | 0.03 | -0.01 | -0.02 | 1.079 | 0.763 | 112.84 | 12.0 |
| 14.7 | 0.56 | 0.55 | 0.58 | -0.03 | 0.02 | 0.05 | 1.60 | 1.56 | 1.58 | 0.02 | 0.01 | -0.01 | 1.059 | 0.746 | 111.15 | 11.7 |
| 14.8 | 0.60 | 0.59 | 0.62 | -0.02 | -0.01 | 0.03 | 1.55 | 1.53 | 1.55 | 0.00 | 0.01 | 0.01 | 1.063 | 0.726 | 108.96 | 11.1 |
| 14.9 | 0.60 | 0.58 | 0.62 | -0.02 | -0.01 | 0.03 | 1.54 | 1.54 | 1.52 | 0.02 | -0.02 | 0.01 | 1.061 | 0.724 | 109.31 | 11.1 |
| 15.0 | 0.62 | 0.55 | 0.66 | -0.04 | 0.02 | 0.02 | 1.48 | 1.50 | 1.49 | 0.01 | -0.02 | 0.01 | 1.053 | 0.706 | 107.30 | 10.6 |
| 15.1 | 0.67 | 0.60 | 0.69 | -0.03 | 0.02 | 0.02 | 1.46 | 1.44 | 1.48 | -0.01 | -0.01 | 0.01 | 1.061 | 0.688 | 105.36 | 10.1 |
| 15.2 | 0.68 | 0.65 | 0.71 | -0.02 | 0.02 | 0.02 | 1.46 | 1.44 | 1.48 | -0.01 | 0.01 | 0.00 | 1.070 | 0.681 | 104.95 | 9.9 |
| 15.5 | 0.76 | 0.66 | 0.69 | -0.02 | -0.01 | 0.00 | 1.43 | 1.48 | 1.44 | -0.01 | -0.01 | 0.03 | 1.076 | 0.674 | 105.96 | 9.7 |
| 16.0 | 0.81 | 0.63 | 0.83 | -0.03 | 0.01 | 0.00 | 1.39 | 1.39 | 1.41 | 0.00 | 0.02 | 0.03 | 1.082 | 0.645 | 104.61 | 9.0 |
| 16.5 | 0.85 | 0.57 | 0.84 | 0.00 | -0.02 | 0.00 | 1.50 | 1.39 | 1.55 | -0.01 | 0.00 | 0.02 | 1.099 | 0.674 | 112.66 | 9.6 |
| 17.0 | 0.79 | 0.63 | 0.82 | -0.02 | 0.00 | 0.01 | 1.68 | 1.33 | 1.59 | -0.04 | -0.02 | 0.05 | 1.107 | 0.692 | 119.27 | 10.0 |
| 17.5 | 0.63 | 0.77 | 0.62 | 0.01 | 0.01 | -0.03 | 1.55 | 1.29 | 1.61 | 0.00 | 0.00 | 0.00 | 1.073 | 0.692 | 122.81 | 10.1 |
| 18.0 | 0.56 | 0.76 | 0.52 | 0.03 | -0.01 | 0.00 | 1.54 | 1.39 | 1.50 | -0.02 | 0.03 | 0.00 | 1.051 | 0.702 | 128.02 | 10.6 |
| 18.5 | 0.58 | 0.85 | 0.59 | 0.02 | 0.00 | -0.03 | 1.46 | 1.45 | 1.43 | -0.03 | 0.02 | 0.00 | 1.066 | 0.678 | 127.15 | 9.9 |
| 19.0 | 0.57 | 0.63 | 0.56 | 0.04 | 0.00 | -0.02 | 1.63 | 1.64 | 1.62 | 0.04 | 0.01 | -0.04 | 1.077 | 0.756 | 145.67 | 11.8 |
| 19.5 | 0.27 | 0.49 | 0.26 | -0.01 | 0.03 | 0.04 | 1.81 | 1.72 | 1.75 | 0.01 | -0.01 | -0.02 | 1.033 | 0.853 | 168.58 | 15.0 |
| 20.0 | -0.05 | -0.02 | -0.07 | -0.03 | -0.02 | 0.01 | 1.57 | 1.89 | 1.58 | -0.02 | 0.00 | 0.05 | 0.904 | 0.929 | 188.36 | 19.5 |
| 20.5 | -0.18 | -0.32 | -0.19 | 0.01 | -0.03 | -0.02 | 1.08 | 1.15 | 1.09 | 0.02 | 0.01 | -0.03 | 0.671 | 0.823 | 171.02 | 22.6 |
| 21.0 | -0.03 | -0.07 | -0.01 | -0.03 | -0.01 | 0.02 | 0.96 | 0.96 | 0.96 | 0.00 | -0.01 | 0.01 | 0.679 | 0.707 | 150.42 | 18.2 |
| 21.5 | -0.01 | -0.06 | -0.01 | 0.01 | 0.01 | 0.00 | 0.78 | 0.75 | 0.78 | -0.01 | -0.02 | 0.00 | 0.611 | 0.632 | 137.63 | 18.4 |
| 22.0 | 0.10 | 0.12 | 0.10 | 0.01 | 0.01 | 0.00 | 0.61 | 0.57 | 0.63 | 0.00 | 0.00 | 0.00 | 0.600 | 0.505 | 112.52 | 14.7 |
| 22.5 | 0.30 | 0.33 | 0.30 | 0.00 | 0.01 | 0.00 | 0.61 | 0.71 | 0.63 | 0.00 | 0.00 | 0.00 | 0.717 | 0.453 | 103.32 | 9.1 |
| 23.0 | 0.35 | 0.22 | 0.36 | 0.01 | 0.02 | 0.00 | 0.92 | 0.76 | 0.87 | 0.01 | 0.00 | 0.00 | 0.780 | 0.545 | 127.07 | 10.1 |
| 23.5 | 0.01 | 0.10 | 0.05 | 0.01 | -0.01 | 0.00 | 0.65 | 0.75 | 0.68 | -0.01 | -0.01 | 0.01 | 0.611 | 0.565 | 134.58 | 16.3 |
| 24.0 | 0.16 | 0.15 | 0.17 | 0.00 | -0.01 | 0.00 | 0.53 | 0.54 | 0.53 | 0.00 | 0.00 | -0.01 | 0.596 | 0.446 | 108.49 | 13.2 |
| 24.5 | 0.22 | 0.23 | 0.22 | 0.00 | 0.00 | 0.00 | 0.48 | 0.49 | 0.49 | 0.01 | 0.00 | 0.01 | 0.615 | 0.397 | 98.54 | 11.1 |
| 25.0 | 0.30 | 0.28 | 0.32 | -0.01 | 0.00 | 0.00 | 0.44 | 0.47 | 0.45 | 0.00 | 0.00 | 0.01 | 0.650 | 0.347 | 87.80 | 8.5 |

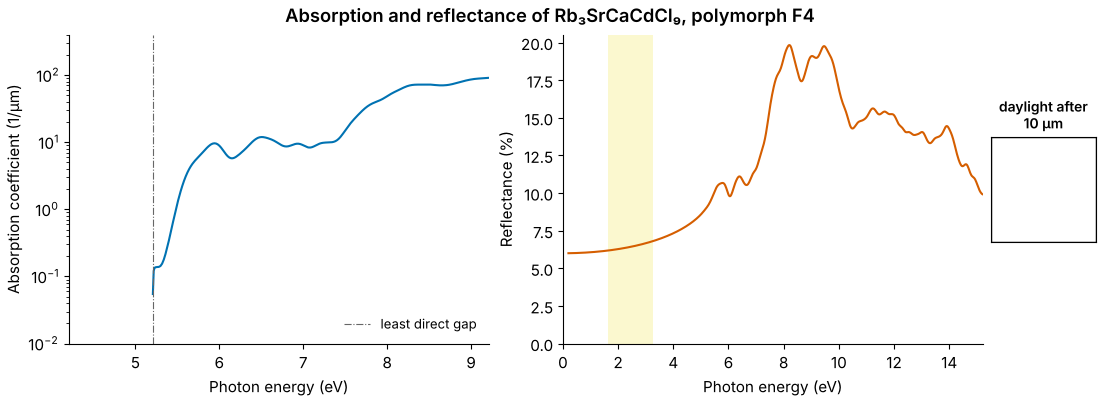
Ordering F4-1518 (P1). The absorption coefficient of the mean permittivity (left), and the reflectance face on as a mean over polarisations, smoothed by 0.05 eV (middle), moved up by 0.77 eV to HSE06's gap. Yellow marks the visible range. The square is the colour of daylight after 10 µm of the crystal, with no loss to reflection.

Daylight that has passed 10 µm of the crystal has the CIELAB coordinates L* 100, a* 0, b* 0, which is colourless. With no shift it has L* 100, a* 0, b* 0, which is colourless. Daylight and the eye are the CIE's standards, D65 and the observer of 1931.

These are the most prominent peaks of the mean ε₂ between bands below 15 eV, after smoothing by 0.1 eV. The shares are those of the transitions within 0.25 eV of each, by the shells on which they start and end.

| Energy (eV) | ε₂ | Largest shares |
| --- | --- | --- |
| 5.92 | 0.53 | Cl p → Cd s 61%, Cl p → Cl p 15% and Cl p → Cl s 9% |
| 6.52 | 0.66 | Cl p → Cd s 58% and Cl p → Cl p 16% |
| 9.40 | 3.82 | Cl p → Ca d 28%, Cl p → Sr d 17% and Cl p → Rb d 15% |

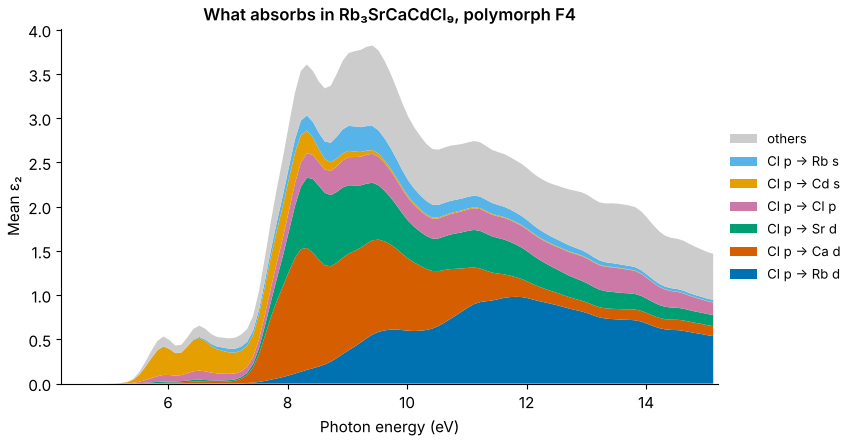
Ordering F4-1518 (P1). The mean ε₂, moved up by 0.77 eV to HSE06's gap, smoothed by 0.1 eV and split by the shells on which its transitions start and end. The shares are those at the coarser mesh's points, by the states' weights in the atoms' spheres.

#### Energy loss and films

A fast electron loses energy in proportion to −Im(1/ε), which peaks at a plasmon, where ε₁ passes through zero. A peak at which ε₁ stays far from zero comes from transitions between bands, and the main plasmon can lie above the range shown. Local fields, which are left out, move such peaks, and transitions above 30 eV count here only by their static part. The curve is highest near the end of its range, and isn't reliable there, since local fields can damp such a rise strongly and the calculated bands are running out.

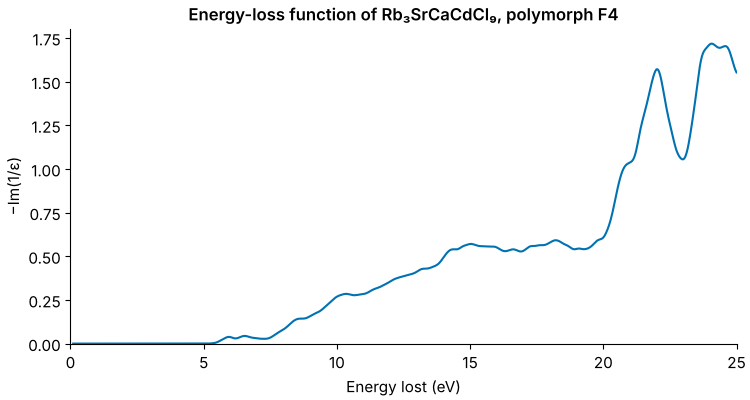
Ordering F4-1518 (P1). The loss function of the mean permittivity, as fast electrons would see it at small angles, moved up by 0.77 eV to HSE06's gap, smoothed by 0.1 eV.

| Peak (eV) | −Im(1/ε) | ε₁ there | ε₂ there |
| --- | --- | --- | --- |
| 22.02 | 1.57 | 0.12 | 0.60 |

A free-standing film of thickness d passes the share |(1 − r²) e^(iδ) / (1 − r² e^(2iδ))|² of the light, with r = (√ε − 1)/(√ε + 1) and δ = 2π √ε d/λ. The table gives it in %, for the mean permittivity.

| Wavelength (nm) | 50 nm | 200 nm | 1000 nm |
| --- | --- | --- | --- |
| 193 | 52.1 | 9.1 | 0.0 |
| 248 | 81.9 | 98.9 | 82.3 |
| 355 | 75.7 | 98.6 | 80.6 |
| 405 | 77.6 | 81.9 | 78.7 |
| 486 | 81.2 | 79.5 | 98.3 |
| 589 | 85.2 | 95.4 | 82.6 |
| 656 | 87.3 | 99.9 | 98.2 |
| 1064 | 94.3 | 80.8 | 96.8 |
| 1550 | 97.1 | 79.4 | 95.8 |
| 2500 | 98.9 | 87.1 | 83.7 |

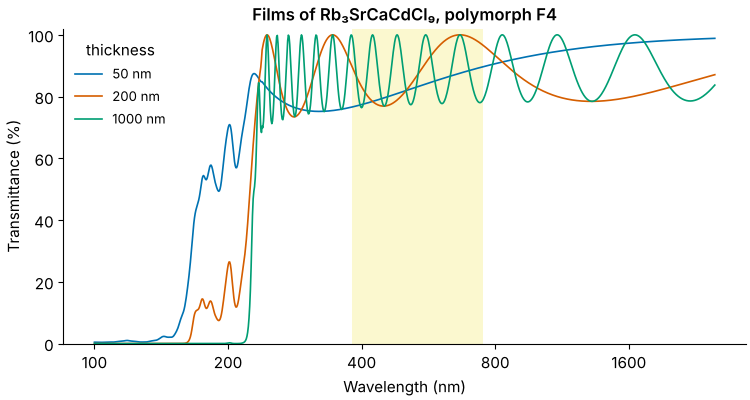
Ordering F4-1518 (P1). The transmittance of free-standing films of fine grains, with their interference fringes, moved up by 0.77 eV to HSE06's gap. Yellow marks the visible range.

#### Refractive index

Under the gap the principal indices are the roots of the tensor's eigenvalues, and the birefringence is the greatest less the least. The lattice's part, which lowers the index in the infrared, is left out.

| Wavelength (nm) | Least | Middle | Greatest | Mean | Birefringence |
| --- | --- | --- | --- | --- | --- |
| 248 | 1.826 | 1.828 | 1.830 | 1.828 | 0.003 |
| 355 | 1.714 | 1.716 | 1.718 | 1.716 | 0.004 |
| 405 | 1.697 | 1.698 | 1.701 | 1.698 | 0.004 |
| 486 | 1.680 | 1.681 | 1.684 | 1.682 | 0.004 |
| 589 | 1.669 | 1.670 | 1.673 | 1.671 | 0.004 |
| 656 | 1.665 | 1.666 | 1.669 | 1.666 | 0.004 |
| 1064 | 1.654 | 1.655 | 1.658 | 1.655 | 0.004 |
| 1550 | 1.650 | 1.651 | 1.654 | 1.652 | 0.004 |
| 2500 | 1.648 | 1.649 | 1.653 | 1.650 | 0.004 |
| 5000 | 1.647 | 1.649 | 1.652 | 1.649 | 0.004 |

The Abbe number is (n₅₈₉ − 1)/(n₄₈₆ − n₆₅₆) = 0.6708/0.01555 = 43. Infrared phonons and excitons, which are missing, would both lower it.

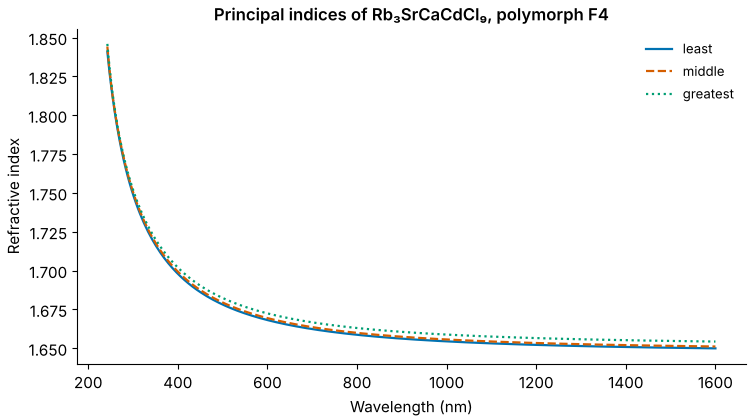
Ordering F4-1518 (P1). The three principal refractive indices where the crystal doesn't absorb by direct transitions, moved up by 0.77 eV to HSE06's gap. The lattice's part is left out.

Up to 3.91 eV the mean permittivity fits Sellmeier's form n² = 1.6251 + 1.0941 λ²/(λ² − 0.02153), with λ in µm, and misses by 1.2e-04 as a root mean square. From it come the group index, n − λ dn/dλ, and the dispersion of the group velocity, λ³/(2πc²) d²n/dλ². The lattice's part, which turns the dispersion negative in the infrared, is left out.

| Wavelength (nm) | Index | Group index | Dispersion (fs²/mm) |
| --- | --- | --- | --- |
| 355 | 1.716 | 1.874 | 372 |
| 405 | 1.698 | 1.810 | 284 |
| 486 | 1.682 | 1.754 | 208 |
| 589 | 1.671 | 1.717 | 156 |
| 656 | 1.666 | 1.703 | 135 |
| 1064 | 1.655 | 1.668 | 76 |
| 1550 | 1.652 | 1.658 | 50 |
| 2500 | 1.650 | 1.652 | 31 |

#### Excitons

The band structure's run gave the edges' curvatures along x, y and z, as inverse masses in units of the free electron's: 0.378, 0.010, 0.924 for holes and 1.743, 1.606, 1.113 for electrons. Their means are 0.437 and 1.487, so the reduced mass is μ = 1/(0.437 + 1.487) = 0.520. With the electronic permittivity ε = 2.72, the hydrogen model binds an exciton by 13.606 eV × μ/ε² = 956 meV, at a radius of 0.529 Å × ε/μ = 2.8 Å. That radius is under 8 Å, the least at which the model is trusted here, so the number only says that the exciton is tightly bound.

#### Error bars

Each value was found again from the coarser mesh's spectrum, and with the gap raised by its own error bar. Its error bar is the root of the sum of the two changes' squares. That covers the sampling of the Brillouin zone alone. The last column has each value with r²SCAN+rVV10's own gap, and so shows how much it hangs on the functional. Neither covers excitons, local fields or the lattice's motion.

|  | Finer mesh | Coarser mesh | Gap raised by its error bar | ± | With no shift |
| --- | --- | --- | --- | --- | --- |
| Mean electronic permittivity after the shift | 2.719 | 2.730 | 2.718 | 0.011 | 2.848 |
| Least principal permittivity | 2.713 | 2.717 | 2.712 | 0.005 | 2.842 |
| Greatest principal permittivity | 2.727 | 2.751 | 2.726 | 0.024 | 2.857 |
| Mean index at 589 nm | 1.6708 | 1.6747 | 1.6704 | 0.0039 | 1.7161 |
| Birefringence at 589 nm without local fields | 0.0043 | 0.0110 | 0.0043 | 0.0067 | 0.0043 |
| Abbe number | 43.2 | 42.3 | 43.2 | 0.9 | 34.7 |
| Energy at which absorption first reaches 1 per µm (eV) | 5.483 | 5.371 | 5.491 | 0.113 | 4.724 |
| Absorption 0.5 eV above the least direct gap (1/µm) | 5.28 | 9.39 | 5.29 | 4.11 | 4.53 |
| Absorption 1 eV above the least direct gap (1/µm) | 6.17 | 6.44 | 6.18 | 0.27 | 5.36 |
| Reflectance at 589 nm (%) | 6.31 | 6.36 | 6.30 | 0.05 | 6.95 |

The error bar of HSE06's gaps is the 0.0082 eV between its two meshes, and covers the mesh alone.

### Ordering F4-916 (P1)

#### Set-up

The cell has 60 atoms, and these vectors in Å, which fix the axes x, y and z and all fractional coordinates: a₁ = (10.5311, -0.0036, -0.0005); a₂ = (5.2366, 10.8384, -0.0033); a₃ = (5.2494, 0.0511, 15.7515). The ground state is that of r²SCAN+rVV10 in VASP, at 600 eV on a 2×2×1 mesh, with 488 valence electrons.

```
       N       E                     dE             d eps       ncg     rms          rms(c)
DAV:   1    -0.741718192556E+03   -0.74172E+03   -0.15765E-04  3150   0.419E-02    0.113E-01
DAV:   2    -0.741718193459E+03   -0.90239E-06   -0.10755E-05  1860   0.156E-02    0.108E-01
DAV:   3    -0.741718194973E+03   -0.15146E-05   -0.15075E-05  1800   0.170E-02    0.168E-02
DAV:   4    -0.741718195313E+03   -0.33971E-06   -0.56700E-06  1695   0.138E-02    0.115E-02
DAV:   5    -0.741718194772E+03    0.54145E-06   -0.32630E-06  1560   0.933E-03
   1 F= -.74171819E+03 E0= -.74171819E+03  d E =-.566918E-39
```

Its density was then held while many empty bands were found on other meshes. ε₂ is the sum of the squared dipoles of all the vertical transitions at each energy, broadened by Gaussians of 0.1 eV, since tetrahedra need too much memory in so large a cell. This treats electrons and holes as independent, so it has no excitons, no local fields and no transitions that need a phonon. These are the optical run's main settings.

```
ENCUT = 600
NBANDS = 732
ISMEAR = 0
SIGMA = 0.1
METAGGA = R2SCAN
LUSE_VDW = True
BPARAM = 11.95
CPARAM = 0.0093
ICHARG = 11
LOPTICS = True
OMEGAMAX = 120
NEDOS = 12001
CSHIFT = 1e-06
```

#### Convergence

On the 2×1×1 mesh VASP's real part begins with the static tensor:

```
  frequency dependent      REAL DIELECTRIC FUNCTION (independent particle, no local field effects) density-density
     E(ev)        X           Y           Z
    0.000000    2.848198    2.871812    2.841121
```

On the 3×2×2 mesh VASP's real part begins with the static tensor:

```
  frequency dependent      REAL DIELECTRIC FUNCTION (independent particle, no local field effects) density-density
     E(ev)        X           Y           Z
    0.000000    2.843397    2.851113    2.838781
```

| Mesh | Distinct points | Bands | Complete to (eV) | Least direct gap (eV) | ε₁(0) along x | Along y | Along z | Mean |
| --- | --- | --- | --- | --- | --- | --- | --- | --- |
| 2×1×1 | 2 | 750 | 24.07 | 4.472 | 2.848 | 2.872 | 2.841 | 2.854 |
| 3×2×2 | 8 | 780 | 24.99 | 4.472 | 2.843 | 2.851 | 2.839 | 2.844 |

A run is complete up to its top band's lowest level, measured from the valence top. VASP rounds the number of bands up to suit its processors, so two meshes can have unlike numbers. The finer mesh is the one used from here on. As a check, the static limit was also summed directly from the dipoles at the mesh's points, as ε = 1 + (8π e²/V) Σ w r²/ΔE, where r² is the squared dipole as a mean over x, y and z, with e² = 14.400 eV Å, V = 1798.20 Å³ and w each point's weight with its spins. That gives 2.844, against 2.844 from VASP. Up to 22 eV, where both runs are complete, this sum is 2.762 on the coarser mesh and 2.749 on the finer. The table shows how this sum and the oscillator strengths build up with the transitions' energy.

| Up to (eV) | ε₁(0) so far | Electrons' worth of strength |
| --- | --- | --- |
| 5 | 1.008 | 0.23 |
| 6 | 1.069 | 2.68 |
| 7 | 1.141 | 6.78 |
| 8 | 1.422 | 27.46 |
| 9 | 1.700 | 53.67 |
| 10 | 1.887 | 75.62 |
| 11 | 2.050 | 98.90 |
| 12 | 2.180 | 121.27 |
| 14 | 2.368 | 162.21 |
| 16 | 2.490 | 198.15 |
| 18 | 2.602 | 240.12 |
| 20 | 2.703 | 287.39 |
| 22 | 2.749 | 313.48 |
| 24 | 2.784 | 337.57 |
| 26 | 2.807 | 355.54 |
| 28 | 2.826 | 373.92 |
| 30 | 2.836 | 384.70 |
| all | 2.844 | 396.66 |

A complete set of bands would give about the cell's 488 electrons, so 91 are missing, all in transitions above 24.99 eV. One electron's strength at the energy ΔE adds (4π e² ħ²/mV)/ΔE² = 0.77 eV²/ΔE² to the static permittivity. So the permittivity here is too low, by at most 91 × 0.77/24.99² = 0.11, and by less as far as those transitions lie higher.

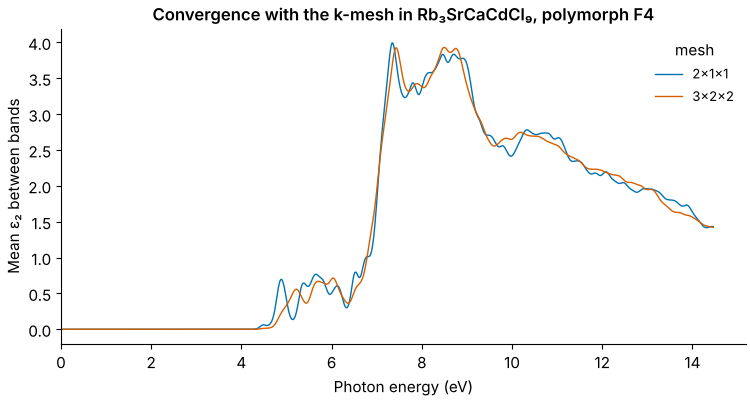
Ordering F4-916 (P1). The mean ε₂ of transitions between bands on each k-mesh, as calculated, with no shift and no further smoothing.

#### The gap

The band edges were sought on the finer mesh and in a further run at the held density, at Γ and at the band edges' own points. These are VASP's levels in eV round the gap, where the edges and the least direct gap lie.

```
 k-point     2 :       0.3333    0.0000    0.5000
  band No.  band energies     occupation
    243      -0.2876      2.00000
    244      -0.2523      2.00000
    245       4.5416      0.00000
    246       5.1056      0.00000
 k-point     1 :       0.0000    0.0000    0.0000
  band No.  band energies     occupation
    243      -0.2718      2.00000
    244      -0.2617      2.00000
    245       4.2102      0.00000
    246       5.0691      0.00000
```

So r²SCAN+rVV10 has the valence top at (0.333, 0, 0.5) and the conduction bottom at Γ, and its gap is 4.2102 − (-0.2523) = 4.463 eV. The least direct gap is 4.472 eV, at Γ.

A semilocal functional tends to make gaps too narrow, so the levels were calculated again in the hybrid HSE06. A gap needs fewer k-points than a spectrum does. It was run at 500 eV on a 2×2×1 mesh, with the band edges' own points added at no weight where the mesh lacks them. r²SCAN was run first with the same settings and no rVV10, to give the starting orbitals and a gap to compare with.

```
 k-point     5 :       0.3333    0.0000    0.5000
  band No.  band energies     occupation
    243      -0.2762      2.00000
    244      -0.2415      2.00000
    245       4.5691      0.00000
    246       5.1324      0.00000
 k-point     1 :       0.0000    0.0000    0.0000
  band No.  band energies     occupation
    243      -0.2611      2.00000
    244      -0.2510      2.00000
    245       4.2420      0.00000
    246       5.1096      0.00000
```

Its gap is 4.2420 − (-0.2415) = 4.484 eV, and its least direct gap among these few points 4.493 eV. The hybrid then took these settings and cycles.

```
ENCUT = 500
NBANDS = 272
GGA = PE
LHFCALC = True
HFSCREEN = 0.20787
PRECFOCK = Fast
```

```
       N       E                     dE             d eps       ncg     rms          rms(c)
DAV:   1    -0.322671133512E+03   -0.32267E+03   -0.59374E+00  3888   0.878E+00    0.227E+01
DAV:   2    -0.322727224780E+03   -0.56091E-01   -0.35623E-01  4256   0.183E+00    0.185E+01
DAV:   3    -0.322725480006E+03    0.17448E-02   -0.41402E-02  4304   0.488E-01    0.154E+01
DAV:   4    -0.322723733443E+03    0.17466E-02   -0.87334E-03  2960   0.234E-01    0.116E+01
DAV:   5    -0.322723022291E+03    0.71115E-03   -0.24622E-03  2048   0.172E-01    0.871E+00
DAV:   6    -0.322722793610E+03    0.22868E-03   -0.15099E-03  1840   0.205E-01    0.655E+00
DAV:   7    -0.322722776165E+03    0.17444E-04   -0.15247E-03  1840   0.180E-01
   1 F= -.32272278E+03 E0= -.32272278E+03  d E =-.441431E-30
```

These are its levels at every point that was run.

```
 k-point     1 :       0.0000    0.0000    0.0000
  band No.  band energies     occupation
    243      -0.8353      2.00000
    244      -0.8252      2.00000
    245       4.4616      0.00000
    246       5.3497      0.00000
 k-point     2 :       0.5000    0.0000    0.0000
  band No.  band energies     occupation
    243      -0.8892      2.00000
    244      -0.8279      2.00000
    245       5.0436      0.00000
    246       5.2485      0.00000
 k-point     3 :       0.0000    0.5000    0.0000
  band No.  band energies     occupation
    243      -0.8353      2.00000
    244      -0.8292      2.00000
    245       4.7134      0.00000
    246       5.4505      0.00000
 k-point     4 :       0.5000    0.5000    0.0000
  band No.  band energies     occupation
    243      -0.8943      2.00000
    244      -0.8309      2.00000
    245       5.0470      0.00000
    246       5.2451      0.00000
 k-point     5 :       0.3333    0.0000    0.5000
  band No.  band energies     occupation
    243      -0.8581      2.00000
    244      -0.8023      2.00000
    245       4.8137      0.00000
    246       5.4084      0.00000
```

The valence top lies at (0.333, 0, 0.5) and the conduction bottom at Γ, so the gap is 4.4616 − (-0.8023) = 5.264 eV. Among these points the least direct gap is 5.287 eV, at Γ. At the same settings the hybrid thus changes the gap by +0.780 eV. Those settings, with no rVV10, a lower cutoff and fewer points, take the gap from r²SCAN+rVV10's 4.463 to 4.484 eV, which no error bar here covers. Against the gap of the spectrum's own bands, HSE06's lies 5.2639 − 4.4625 = 0.8014 eV higher. Moving all their empty levels up by that puts their least direct gap at 4.472 + 0.801 = 5.27 eV.

For an error bar both were run again on a 1×1×1 mesh. First r²SCAN, then HSE06:

```
 k-point     2 :       0.3333    0.0000    0.5000
  band No.  band energies     occupation
    243      -0.2711      2.00000
    244      -0.2370      2.00000
    245       4.5672      0.00000
    246       5.1298      0.00000
 k-point     1 :       0.0000    0.0000    0.0000
  band No.  band energies     occupation
    243      -0.2592      2.00000
    244      -0.2445      2.00000
    245       4.2404      0.00000
    246       5.1070      0.00000
```

```
 k-point     2 :       0.3333    0.0000    0.5000
  band No.  band energies     occupation
    243      -0.8527      2.00000
    244      -0.7973      2.00000
    245       4.8118      0.00000
    246       5.4068      0.00000
 k-point     1 :       0.0000    0.0000    0.0000
  band No.  band energies     occupation
    243      -0.8369      2.00000
    244      -0.8207      2.00000
    245       4.4629      0.00000
    246       5.3522      0.00000
```

Here the gaps are 4.2404 − (-0.2370) = 4.477 eV and 4.4629 − (-0.7973) = 5.260 eV, so the hybrid's change is +0.783 eV. HSE06's gaps on the two meshes differ by |5.2639 − 5.2602| = 0.0037 eV.

Heavy atoms' orbitals make up part of the band edges, so r²SCAN was also run with spinors and spin–orbit coupling, self-consistently on a 2×1×1 mesh with the band edges' own points added. These are the edges without the coupling, and then with it, where each level holds one electron.

```
 k-point     3 :       0.3333    0.0000    0.5000
  band No.  band energies     occupation
    243      -0.6099      2.00000
    244      -0.5754      2.00000
    245       4.2353      0.00000
    246       4.7979      0.00000
 k-point     1 :       0.0000    0.0000    0.0000
  band No.  band energies     occupation
    243      -0.5949      2.00000
    244      -0.5847      2.00000
    245       3.9081      0.00000
    246       4.7749      0.00000
```

```
 k-point     1 :       0.0000    0.0000    0.0000
  band No.  band energies     occupation
    485      -0.6080      1.00000
    486      -0.6080      1.00000
    487      -0.5566      1.00000
    488      -0.5566      1.00000
    489       3.9086      0.00000
    490       3.9086      0.00000
    491       4.7753      0.00000
    492       4.7753      0.00000
```

The gap goes from 3.9081 − (-0.5754) = 4.484 eV to 3.9086 − (-0.5566) = 4.465 eV, a change of -0.018 eV. Added to HSE06's gap, that gives 5.25 eV. The spectrum below leaves the coupling out.

#### Which transitions are allowed

A transition's oscillator strength along an axis is f = ΔE |r|² / (ħ²/2m), with r the dipole between its two states, read from VASP's file WAVEDER. It is added up over degenerate levels, for one spin. ħ²/2m is 3.810 eV Å². Here and below, physical constants are CODATA's. V1 is the highest filled band and C1 the lowest empty one. Here a transition counts as allowed if f reaches 0.05 along some axis, as forbidden if it stays under 0.001, and as weak in between. These are the lowest at the points of the further run, among those from at most the 11 highest filled bands to at most the 7 lowest empty ones, with r²SCAN+rVV10's own energies.

At Γ:

| ΔE (eV) | From | To | r² along x, y, z (Å²) | f along x | f along y | f along z | Kind |
| --- | --- | --- | --- | --- | --- | --- | --- |
| 4.472 | V1 (Cl p 96%) | C1 (Cd s 64%, Cl p 13% and Cl s 11%) | 0.0107, 0.0001, 0.0344 | 0.0126 | 0.0001 | 0.0403 | weak |
| 4.482 | V2 (Cl p 97%) | C1 (Cd s 64%, Cl p 13% and Cl s 11%) | 0.0260, 0.0005, 0.0183 | 0.0306 | 0.0006 | 0.0215 | weak |
| 4.515 | V3 (Cl p 89%) | C1 (Cd s 64%, Cl p 13% and Cl s 11%) | 0.0060, 0.0003, 0.0005 | 0.0072 | 0.0004 | 0.0006 | weak |
| 4.558 | V4 (Cl p 77% and Cd d 21%) | C1 (Cd s 64%, Cl p 13% and Cl s 11%) | 0.0000, 0.0000, 0.0023 | 0.0001 | 0.0000 | 0.0027 | weak |
| 4.608 | V5 (Cl p 93%) | C1 (Cd s 64%, Cl p 13% and Cl s 11%) | 0.0002, 0.0020, 0.0001 | 0.0003 | 0.0024 | 0.0001 | weak |
| 4.613 | V6 (Cl p 96%) | C1 (Cd s 64%, Cl p 13% and Cl s 11%) | 0.0003, 0.0017, 0.0001 | 0.0004 | 0.0020 | 0.0001 | weak |
| 4.632 | V7 (Cl p 93%) | C1 (Cd s 64%, Cl p 13% and Cl s 11%) | 0.0017, 0.0097, 0.0066 | 0.0020 | 0.0118 | 0.0080 | weak |
| 4.641 | V8 (Cl p 97%) | C1 (Cd s 64%, Cl p 13% and Cl s 11%) | 0.0000, 0.0028, 0.0193 | 0.0000 | 0.0034 | 0.0236 | weak |
| 4.682 | V9 (Cl p 97%) | C1 (Cd s 64%, Cl p 13% and Cl s 11%) | 0.0000, 0.0000, 0.0001 | 0.0001 | 0.0001 | 0.0001 | forbidden |
| 4.693 | V10 (Cl p 95%) | C1 (Cd s 64%, Cl p 13% and Cl s 11%) | 0.0017, 0.0167, 0.0045 | 0.0021 | 0.0206 | 0.0056 | weak |
| 5.331 | V1 (Cl p 96%) | C2 (Cd s 57%, Cl p 15% and Cl s 10%) | 0.0355, 0.0002, 0.1228 | 0.0497 | 0.0002 | 0.1719 | allowed |
| 5.341 | V2 (Cl p 97%) | C2 (Cd s 57%, Cl p 15% and Cl s 10%) | 0.0757, 0.0002, 0.0704 | 0.1061 | 0.0002 | 0.0988 | allowed |

At (0.333, 0, 0.5):

| ΔE (eV) | From | To | r² along x, y, z (Å²) | f along x | f along y | f along z | Kind |
| --- | --- | --- | --- | --- | --- | --- | --- |
| 4.794 | V1 (Cl p 89%) | C1 (Cd s 64% and Cl p 16%) | 0.0017, 0.0000, 0.0095 | 0.0021 | 0.0000 | 0.0119 | weak |
| 4.829 | V2 (Cl p 96%) | C1 (Cd s 64% and Cl p 16%) | 0.0016, 0.0001, 0.0002 | 0.0021 | 0.0001 | 0.0003 | weak |
| 4.869 | V3 (Cl p 94%) | C1 (Cd s 64% and Cl p 16%) | 0.0006, 0.0008, 0.0008 | 0.0008 | 0.0010 | 0.0010 | weak |
| 4.907 | V4 (Cl p 96%) | C1 (Cd s 64% and Cl p 16%) | 0.0009, 0.0001, 0.0004 | 0.0011 | 0.0001 | 0.0005 | weak |
| 4.936 | V5 (Cl p 92%) | C1 (Cd s 64% and Cl p 16%) | 0.0032, 0.0009, 0.0093 | 0.0041 | 0.0012 | 0.0121 | weak |
| 4.940 | V6 (Cl p 95%) | C1 (Cd s 64% and Cl p 16%) | 0.0000, 0.0002, 0.0001 | 0.0001 | 0.0003 | 0.0001 | forbidden |
| 4.961 | V7 (Cl p 96%) | C1 (Cd s 64% and Cl p 16%) | 0.0000, 0.0068, 0.0027 | 0.0000 | 0.0089 | 0.0036 | weak |
| 4.970 | V8 (Cl p 88%) | C1 (Cd s 64% and Cl p 16%) | 0.0025, 0.0020, 0.0462 | 0.0033 | 0.0026 | 0.0603 | allowed |
| 4.988 | V9 (Cl p 90%) | C1 (Cd s 64% and Cl p 16%) | 0.0015, 0.0034, 0.0003 | 0.0020 | 0.0044 | 0.0004 | weak |
| 5.008 | V10 (Cl p 90%) | C1 (Cd s 64% and Cl p 16%) | 0.0158, 0.0057, 0.0099 | 0.0208 | 0.0075 | 0.0131 | weak |
| 5.021 | V11 (Cl p 96%) | C1 (Cd s 64% and Cl p 16%) | 0.0019, 0.0013, 0.0009 | 0.0025 | 0.0017 | 0.0012 | weak |
| 5.358 | V1 (Cl p 89%) | C2 (Cd s 61% and Cl p 18%) | 0.0032, 0.0002, 0.0012 | 0.0046 | 0.0002 | 0.0016 | weak |

The lowest transition, at Γ, goes from Cl p 96% to Cd s 64%, Cl p 13% and Cl s 11%. It is weak, with f = 0.040 along z. The lowest allowed one at the points listed lies 0.498 eV higher, at (0.333, 0, 0.5).

#### The spectrum

These are rows of VASP's imaginary part, every 0.1 eV and then every 0.5, on the 3×2×2 mesh, from just under the gap, before any shift.

```
  frequency dependent IMAGINARY DIELECTRIC FUNCTION (independent particle, no local field effects) density-density
     E(ev)      X         Y         Z
    4.200000    0.000005    0.000000    0.000008
    4.300000    0.000478    0.000008    0.000741
    4.400000    0.006885    0.000152    0.009151
    4.500000    0.017143    0.001568    0.019402
    4.600000    0.012445    0.011637    0.024974
    4.700000    0.019706    0.045841    0.051541
    4.800000    0.087832    0.144542    0.149158
    4.900000    0.200839    0.273712    0.257566
    5.000000    0.302462    0.335257    0.360817
    5.100000    0.459201    0.360547    0.524563
    5.200000    0.692702    0.427376    0.543178
    5.300000    0.666853    0.333270    0.507921
    5.400000    0.467882    0.249455    0.415294
    5.500000    0.581221    0.268384    0.388798
    5.600000    0.844905    0.370436    0.585273
    5.700000    0.818524    0.555764    0.637057
    5.800000    0.706376    0.671762    0.560064
    5.900000    0.666176    0.680598    0.549230
    6.000000    0.898277    0.666914    0.554867
    6.100000    0.828595    0.553099    0.575195
    6.200000    0.538373    0.440060    0.527740
    6.300000    0.413446    0.387994    0.375139
    6.400000    0.438213    0.354279    0.331414
    6.500000    0.570524    0.487588    0.496600
    6.600000    0.653614    0.547777    0.682860
    6.700000    0.712506    0.620020    0.874827
    6.800000    0.897073    1.149389    1.111630
    6.900000    1.194358    1.724538    1.458691
    7.000000    1.811630    2.047039    1.946031
    7.100000    2.420748    2.502143    2.642790
    7.200000    2.896976    2.789608    3.335301
    7.300000    3.368416    3.383858    3.663590
    7.400000    3.676514    4.124784    3.858949
    7.500000    3.659135    3.966606    3.719325
    7.600000    3.368743    3.576065    3.406431
    7.700000    3.286926    3.504335    3.170857
    7.800000    3.254504    3.778690    3.071478
    7.900000    3.287443    3.840786    3.145492
    8.000000    3.219301    3.704027    3.226398
    8.100000    3.238325    3.513898    3.427979
    8.200000    3.485284    3.464240    3.621233
    8.300000    3.591635    3.605838    3.729434
    8.400000    3.782014    3.854987    3.880821
    8.500000    3.891261    4.001244    3.911996
    8.600000    3.701619    3.975640    3.917545
    8.700000    3.685676    4.097147    3.891555
    8.800000    3.761131    4.112909    3.772061
    8.900000    3.592068    3.901516    3.501001
    9.000000    3.400873    3.540269    3.269980
    9.100000    3.252717    3.144697    3.181455
    9.200000    3.097708    2.927098    3.073453
    9.300000    2.930718    2.863872    2.931948
    9.400000    2.794181    2.712505    2.733199
    9.500000    2.686529    2.512622    2.646952
    9.600000    2.619684    2.434145    2.607846
    9.700000    2.661605    2.522639    2.601127
    9.800000    2.746994    2.602372    2.600575
    9.900000    2.728656    2.667561    2.577399
   10.000000    2.702369    2.661982    2.590763
   10.100000    2.791896    2.681448    2.675901
   10.200000    2.781350    2.682356    2.761132
   10.300000    2.745509    2.606733    2.793119
   10.400000    2.747660    2.582998    2.770622
   10.500000    2.744470    2.609576    2.719001
   10.600000    2.773847    2.602668    2.685650
   10.700000    2.739495    2.620931    2.607910
   10.800000    2.613433    2.627371    2.597980
   10.900000    2.560665    2.595546    2.607010
   11.000000    2.552513    2.599702    2.546237
   11.100000    2.457201    2.584009    2.475610
   11.200000    2.380440    2.547747    2.410572
   11.300000    2.303264    2.605446    2.320695
   11.400000    2.275222    2.615853    2.256729
   11.500000    2.267001    2.555849    2.205353
   11.600000    2.235093    2.471624    2.121414
   11.700000    2.210540    2.427883    2.071238
   11.800000    2.170400    2.441787    2.078446
   11.900000    2.137995    2.421826    2.124280
   12.000000    2.125507    2.396904    2.106210
   12.100000    2.084847    2.402723    2.059265
   12.200000    2.031553    2.382328    2.077902
   12.300000    2.042212    2.309045    2.100981
   12.400000    2.057458    2.259371    2.062823
   12.500000    2.018715    2.207648    1.984502
   12.600000    2.039027    2.128503    1.969987
   12.700000    2.056496    2.065095    1.980082
   12.800000    2.056609    2.001021    1.979568
   12.900000    2.060167    1.913591    1.980663
   13.000000    1.995600    1.839821    2.009229
   13.100000    1.992324    1.803059    2.051935
   13.200000    1.942874    1.743864    1.990455
   13.300000    1.861988    1.636123    1.871602
   13.400000    1.767256    1.625039    1.808494
   13.500000    1.701767    1.577499    1.744942
   13.600000    1.641039    1.583103    1.678747
   13.700000    1.632945    1.588288    1.663151
   13.800000    1.629629    1.564183    1.627451
   13.900000    1.602148    1.590253    1.570878
   14.000000    1.584865    1.566153    1.534160
   14.100000    1.542662    1.541141    1.484247
   14.200000    1.485293    1.497658    1.445753
   14.300000    1.439148    1.441780    1.450244
   14.400000    1.426338    1.429794    1.423164
   14.500000    1.422947    1.441977    1.409081
   15.000000    1.437319    1.416296    1.453644
   15.500000    1.436308    1.448618    1.463892
   16.000000    1.526243    1.379237    1.689995
   16.500000    1.596000    1.320222    1.654346
   17.000000    1.497434    1.368382    1.510608
   17.500000    1.459585    1.378302    1.431252
   18.000000    1.496776    1.511022    1.547475
   18.500000    1.710672    1.685059    1.704081
   19.000000    1.645161    1.787059    1.654345
   19.500000    1.322357    1.453209    1.251159
   20.000000    0.950598    0.998103    0.959898
   20.500000    0.910469    0.857449    0.864618
   21.000000    0.682186    0.622757    0.674227
   21.500000    0.605331    0.624788    0.612760
   22.000000    0.710064    0.739161    0.681764
   22.500000    0.923385    0.814760    0.896816
   23.000000    0.562727    0.577901    0.563992
   23.500000    0.511929    0.551223    0.519115
   24.000000    0.449073    0.436858    0.449422
```

Every transition under 30 eV was moved up by the 0.801 eV that brings the gap to HSE06's, with its dipole kept, and ε₁ was found again. That takes the mean static permittivity from 2.84 to 2.71, with principal values from 2.71 to 2.72.

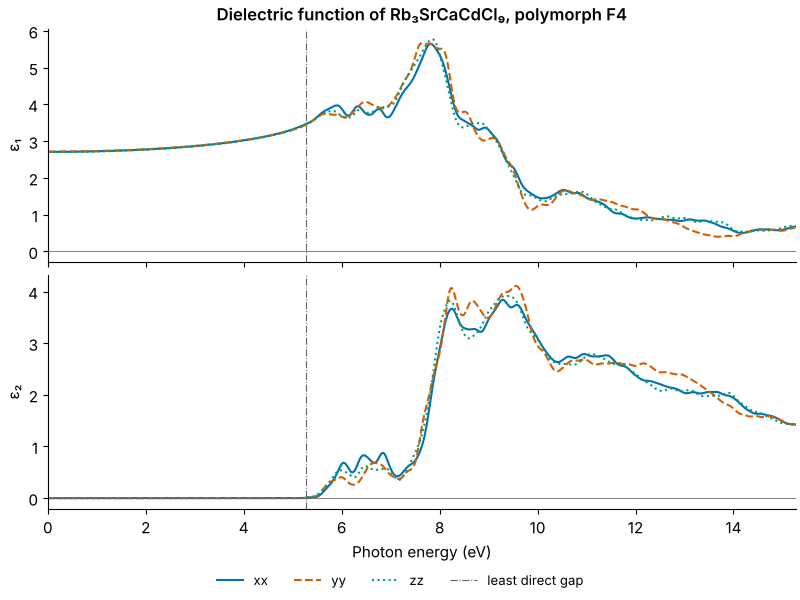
Ordering F4-916 (P1). The real (top) and imaginary (bottom) diagonal parts of the dielectric tensor from independent transitions in r²SCAN+rVV10, moved up by 0.80 eV to HSE06's gap, smoothed by 0.05 eV.

The table gives the tensor that results, in the axes above, each value as a mean over 0.02 eV. The complex index is n + ik = √ε, the absorption coefficient is α = 4πk/λ, and the reflectance face on is |(√ε − 1)/(√ε + 1)|². In the table n, k and α are those of the mean of the tensor's diagonal, and R is the mean over its three principal polarisations.

| Energy (eV) | ε₁ xx | ε₁ yy | ε₁ zz | ε₁ xy | ε₁ xz | ε₁ yz | ε₂ xx | ε₂ yy | ε₂ zz | ε₂ xy | ε₂ xz | ε₂ yz | n | k | α (1/µm) | R (%) |
| --- | --- | --- | --- | --- | --- | --- | --- | --- | --- | --- | --- | --- | --- | --- | --- | --- |
| 0.0 | 2.71 | 2.72 | 2.71 | 0.00 | 0.00 | 0.00 | 0.00 | 0.00 | 0.00 | 0.00 | 0.00 | 0.00 | 1.647 | 0.000 | 0.00 | 6.0 |
| 0.5 | 2.71 | 2.72 | 2.71 | 0.00 | 0.00 | 0.00 | 0.00 | 0.00 | 0.00 | 0.00 | 0.00 | 0.00 | 1.648 | 0.000 | 0.00 | 6.0 |
| 1.0 | 2.73 | 2.73 | 2.72 | 0.00 | 0.00 | 0.00 | 0.00 | 0.00 | 0.00 | 0.00 | 0.00 | 0.00 | 1.651 | 0.000 | 0.00 | 6.0 |
| 1.5 | 2.75 | 2.75 | 2.74 | 0.00 | 0.00 | 0.00 | 0.00 | 0.00 | 0.00 | 0.00 | 0.00 | 0.00 | 1.657 | 0.000 | 0.00 | 6.1 |
| 2.0 | 2.77 | 2.78 | 2.77 | 0.00 | 0.00 | 0.00 | 0.00 | 0.00 | 0.00 | 0.00 | 0.00 | 0.00 | 1.666 | 0.000 | 0.00 | 6.2 |
| 2.5 | 2.81 | 2.82 | 2.81 | 0.00 | 0.00 | 0.00 | 0.00 | 0.00 | 0.00 | 0.00 | 0.00 | 0.00 | 1.678 | 0.000 | 0.00 | 6.4 |
| 3.0 | 2.87 | 2.87 | 2.86 | 0.00 | 0.00 | 0.00 | 0.00 | 0.00 | 0.00 | 0.00 | 0.00 | 0.00 | 1.693 | 0.000 | 0.00 | 6.6 |
| 3.5 | 2.93 | 2.94 | 2.93 | 0.00 | 0.00 | 0.00 | 0.00 | 0.00 | 0.00 | 0.00 | 0.00 | 0.00 | 1.713 | 0.000 | 0.00 | 6.9 |
| 4.0 | 3.02 | 3.03 | 3.02 | 0.00 | 0.00 | 0.00 | 0.00 | 0.00 | 0.00 | 0.00 | 0.00 | 0.00 | 1.738 | 0.000 | 0.00 | 7.3 |
| 4.3 | 3.09 | 3.09 | 3.08 | 0.00 | 0.00 | 0.00 | 0.00 | 0.00 | 0.00 | 0.00 | 0.00 | 0.00 | 1.757 | 0.000 | 0.00 | 7.5 |
| 4.4 | 3.12 | 3.11 | 3.11 | 0.00 | 0.00 | 0.00 | 0.00 | 0.00 | 0.00 | 0.00 | 0.00 | 0.00 | 1.764 | 0.000 | 0.00 | 7.6 |
| 4.5 | 3.14 | 3.14 | 3.13 | 0.00 | 0.00 | 0.00 | 0.00 | 0.00 | 0.00 | 0.00 | 0.00 | 0.00 | 1.772 | 0.000 | 0.00 | 7.8 |
| 4.6 | 3.17 | 3.17 | 3.16 | 0.00 | 0.00 | 0.00 | 0.00 | 0.00 | 0.00 | 0.00 | 0.00 | 0.00 | 1.780 | 0.000 | 0.00 | 7.9 |
| 4.7 | 3.21 | 3.20 | 3.19 | 0.00 | 0.00 | 0.00 | 0.00 | 0.00 | 0.00 | 0.00 | 0.00 | 0.00 | 1.789 | 0.000 | 0.00 | 8.0 |
| 4.8 | 3.24 | 3.23 | 3.23 | 0.00 | 0.00 | 0.00 | 0.00 | 0.00 | 0.00 | 0.00 | 0.00 | 0.00 | 1.798 | 0.000 | 0.00 | 8.1 |
| 4.9 | 3.28 | 3.27 | 3.27 | 0.00 | 0.00 | 0.00 | 0.00 | 0.00 | 0.00 | 0.00 | 0.00 | 0.00 | 1.809 | 0.000 | 0.00 | 8.3 |
| 5.0 | 3.32 | 3.31 | 3.31 | 0.00 | 0.00 | 0.00 | 0.00 | 0.00 | 0.00 | 0.00 | 0.00 | 0.00 | 1.820 | 0.000 | 0.00 | 8.5 |
| 5.1 | 3.37 | 3.35 | 3.36 | 0.00 | 0.00 | 0.00 | 0.00 | 0.00 | 0.00 | 0.00 | 0.00 | 0.00 | 1.833 | 0.000 | 0.00 | 8.6 |
| 5.2 | 3.43 | 3.40 | 3.42 | 0.00 | 0.00 | 0.00 | 0.00 | 0.00 | 0.00 | 0.00 | 0.00 | 0.00 | 1.848 | 0.000 | 0.00 | 8.9 |
| 5.3 | 3.48 | 3.46 | 3.47 | 0.00 | 0.00 | 0.00 | 0.02 | 0.00 | 0.02 | 0.00 | 0.00 | 0.00 | 1.864 | 0.003 | 0.18 | 9.1 |
| 5.4 | 3.55 | 3.54 | 3.55 | 0.00 | 0.00 | 0.00 | 0.01 | 0.01 | 0.02 | 0.00 | 0.00 | 0.00 | 1.883 | 0.004 | 0.24 | 9.4 |
| 5.5 | 3.65 | 3.64 | 3.65 | 0.01 | 0.00 | 0.00 | 0.02 | 0.05 | 0.05 | 0.00 | 0.00 | 0.01 | 1.911 | 0.010 | 0.56 | 9.8 |
| 5.6 | 3.78 | 3.74 | 3.76 | 0.01 | 0.00 | 0.00 | 0.09 | 0.14 | 0.15 | 0.01 | 0.00 | 0.01 | 1.940 | 0.033 | 1.85 | 10.2 |
| 5.7 | 3.86 | 3.76 | 3.80 | 0.00 | 0.01 | 0.00 | 0.20 | 0.27 | 0.26 | 0.01 | -0.01 | 0.01 | 1.951 | 0.062 | 3.61 | 10.4 |
| 5.8 | 3.93 | 3.72 | 3.84 | 0.00 | 0.01 | -0.02 | 0.30 | 0.34 | 0.36 | 0.00 | 0.01 | 0.02 | 1.958 | 0.085 | 5.00 | 10.6 |
| 5.9 | 3.99 | 3.73 | 3.79 | 0.03 | -0.02 | -0.03 | 0.46 | 0.36 | 0.52 | 0.02 | 0.01 | -0.02 | 1.962 | 0.114 | 6.84 | 10.7 |
| 6.0 | 3.91 | 3.67 | 3.67 | -0.04 | 0.01 | 0.00 | 0.69 | 0.43 | 0.54 | 0.08 | -0.03 | -0.01 | 1.942 | 0.143 | 8.68 | 10.5 |
| 6.1 | 3.67 | 3.63 | 3.64 | -0.09 | 0.02 | 0.00 | 0.66 | 0.33 | 0.50 | -0.02 | 0.02 | 0.00 | 1.913 | 0.130 | 8.03 | 10.0 |
| 6.2 | 3.74 | 3.74 | 3.65 | -0.02 | -0.01 | 0.00 | 0.47 | 0.25 | 0.42 | -0.06 | 0.00 | 0.00 | 1.929 | 0.099 | 6.19 | 10.2 |
| 6.3 | 3.99 | 3.89 | 3.82 | 0.02 | 0.01 | -0.01 | 0.57 | 0.27 | 0.39 | -0.04 | -0.01 | 0.00 | 1.977 | 0.104 | 6.64 | 10.9 |
| 6.4 | 3.90 | 4.04 | 3.89 | 0.02 | 0.03 | -0.01 | 0.84 | 0.37 | 0.58 | 0.01 | 0.02 | 0.00 | 1.991 | 0.150 | 9.72 | 11.2 |
| 6.5 | 3.73 | 4.08 | 3.77 | 0.00 | -0.03 | 0.00 | 0.82 | 0.55 | 0.63 | 0.00 | 0.04 | -0.01 | 1.972 | 0.170 | 11.17 | 11.0 |
| 6.6 | 3.70 | 4.01 | 3.78 | 0.01 | -0.04 | 0.00 | 0.72 | 0.67 | 0.56 | 0.01 | -0.03 | 0.01 | 1.965 | 0.165 | 11.05 | 10.9 |
| 6.7 | 3.85 | 3.94 | 3.84 | 0.01 | 0.04 | -0.03 | 0.66 | 0.68 | 0.55 | 0.01 | -0.06 | 0.01 | 1.975 | 0.159 | 10.82 | 11.0 |
| 6.8 | 3.90 | 3.91 | 3.91 | 0.00 | 0.08 | -0.04 | 0.89 | 0.66 | 0.55 | 0.05 | 0.03 | -0.03 | 1.984 | 0.176 | 12.16 | 11.2 |
| 6.9 | 3.63 | 3.89 | 3.94 | -0.06 | 0.01 | 0.00 | 0.84 | 0.56 | 0.58 | 0.02 | 0.07 | -0.06 | 1.961 | 0.168 | 11.75 | 10.8 |
| 7.0 | 3.68 | 4.02 | 3.95 | -0.04 | -0.03 | 0.03 | 0.55 | 0.44 | 0.53 | -0.03 | 0.05 | -0.02 | 1.974 | 0.128 | 9.07 | 10.9 |
| 7.1 | 3.93 | 4.19 | 4.08 | -0.02 | -0.05 | 0.04 | 0.41 | 0.39 | 0.38 | -0.04 | 0.01 | -0.01 | 2.018 | 0.098 | 7.04 | 11.5 |
| 7.2 | 4.21 | 4.43 | 4.40 | 0.02 | -0.03 | 0.04 | 0.43 | 0.35 | 0.33 | -0.02 | 0.00 | 0.02 | 2.087 | 0.090 | 6.55 | 12.5 |
| 7.3 | 4.42 | 4.70 | 4.70 | -0.01 | -0.03 | 0.01 | 0.57 | 0.49 | 0.50 | 0.02 | -0.02 | 0.03 | 2.149 | 0.120 | 8.91 | 13.4 |
| 7.4 | 4.56 | 4.87 | 4.89 | -0.03 | 0.00 | 0.00 | 0.65 | 0.55 | 0.68 | 0.01 | -0.04 | 0.03 | 2.189 | 0.143 | 10.70 | 14.1 |
| 7.5 | 4.80 | 5.29 | 5.10 | -0.05 | 0.03 | -0.02 | 0.71 | 0.62 | 0.88 | -0.01 | -0.02 | 0.03 | 2.256 | 0.163 | 12.40 | 15.1 |
| 7.6 | 5.11 | 5.71 | 5.32 | -0.05 | 0.03 | -0.03 | 0.89 | 1.17 | 1.10 | -0.07 | 0.03 | -0.01 | 2.330 | 0.226 | 17.43 | 16.3 |
| 7.7 | 5.45 | 5.63 | 5.57 | 0.01 | -0.04 | 0.00 | 1.19 | 1.70 | 1.45 | -0.08 | 0.04 | 0.00 | 2.375 | 0.305 | 23.80 | 17.3 |
| 7.8 | 5.69 | 5.68 | 5.77 | 0.04 | -0.08 | -0.03 | 1.81 | 2.03 | 1.94 | -0.06 | -0.03 | 0.00 | 2.423 | 0.397 | 31.41 | 18.4 |
| 7.9 | 5.57 | 5.56 | 5.78 | 0.08 | 0.01 | 0.02 | 2.42 | 2.50 | 2.64 | 0.00 | -0.11 | -0.05 | 2.430 | 0.518 | 41.49 | 19.2 |
| 8.0 | 5.36 | 5.51 | 5.39 | 0.02 | 0.11 | 0.08 | 2.88 | 2.77 | 3.32 | 0.06 | -0.04 | 0.05 | 2.409 | 0.620 | 50.27 | 19.8 |
| 8.1 | 5.04 | 5.51 | 4.84 | -0.05 | 0.11 | -0.05 | 3.36 | 3.37 | 3.65 | 0.01 | 0.08 | 0.13 | 2.379 | 0.727 | 59.69 | 20.4 |
| 8.2 | 4.49 | 4.88 | 4.28 | 0.00 | -0.04 | -0.16 | 3.67 | 4.12 | 3.87 | -0.06 | 0.16 | -0.01 | 2.295 | 0.847 | 70.41 | 20.7 |
| 8.3 | 3.91 | 3.95 | 3.67 | 0.06 | -0.14 | -0.03 | 3.66 | 3.99 | 3.73 | 0.00 | -0.01 | -0.13 | 2.149 | 0.882 | 74.19 | 19.6 |
| 8.4 | 3.62 | 3.75 | 3.40 | 0.00 | -0.02 | 0.07 | 3.38 | 3.58 | 3.40 | 0.04 | -0.07 | -0.01 | 2.070 | 0.834 | 71.03 | 18.2 |
| 8.5 | 3.56 | 3.82 | 3.36 | -0.01 | 0.03 | -0.03 | 3.29 | 3.51 | 3.16 | 0.01 | -0.04 | 0.05 | 2.057 | 0.807 | 69.52 | 17.7 |
| 8.6 | 3.48 | 3.73 | 3.45 | -0.04 | 0.03 | -0.09 | 3.26 | 3.79 | 3.07 | 0.02 | 0.01 | -0.05 | 2.056 | 0.820 | 71.46 | 17.8 |
| 8.7 | 3.40 | 3.32 | 3.49 | -0.04 | 0.02 | -0.01 | 3.29 | 3.83 | 3.15 | -0.03 | 0.01 | -0.13 | 2.029 | 0.844 | 74.40 | 17.9 |
| 8.8 | 3.28 | 3.10 | 3.49 | -0.02 | -0.01 | 0.12 | 3.22 | 3.70 | 3.23 | -0.05 | 0.04 | -0.09 | 2.001 | 0.845 | 75.40 | 17.7 |
| 8.9 | 3.39 | 2.99 | 3.48 | 0.04 | -0.05 | 0.11 | 3.24 | 3.53 | 3.43 | -0.04 | -0.01 | 0.07 | 2.002 | 0.848 | 76.51 | 17.7 |
| 9.0 | 3.32 | 3.06 | 3.31 | 0.00 | -0.01 | -0.02 | 3.48 | 3.47 | 3.62 | 0.02 | -0.03 | 0.08 | 2.001 | 0.881 | 80.39 | 18.2 |
| 9.1 | 3.15 | 3.10 | 3.12 | -0.03 | 0.01 | -0.03 | 3.59 | 3.60 | 3.72 | -0.02 | -0.02 | 0.00 | 1.990 | 0.915 | 84.35 | 18.6 |
| 9.2 | 3.00 | 3.00 | 2.91 | 0.01 | 0.01 | 0.00 | 3.76 | 3.84 | 3.87 | -0.04 | -0.01 | 0.00 | 1.976 | 0.967 | 90.14 | 19.3 |
| 9.3 | 2.65 | 2.70 | 2.62 | 0.00 | 0.02 | 0.01 | 3.88 | 4.00 | 3.91 | -0.01 | 0.00 | 0.02 | 1.924 | 1.022 | 96.31 | 19.8 |
| 9.4 | 2.37 | 2.45 | 2.38 | 0.01 | 0.00 | -0.05 | 3.71 | 3.98 | 3.92 | -0.05 | 0.04 | 0.04 | 1.865 | 1.037 | 98.83 | 19.6 |
| 9.5 | 2.32 | 2.26 | 2.09 | 0.06 | -0.05 | -0.07 | 3.69 | 4.09 | 3.89 | -0.02 | 0.00 | -0.04 | 1.831 | 1.063 | 102.34 | 19.9 |
| 9.6 | 2.05 | 1.82 | 1.78 | 0.02 | 0.00 | 0.01 | 3.77 | 4.12 | 3.78 | 0.04 | -0.05 | -0.07 | 1.762 | 1.104 | 107.44 | 20.3 |
| 9.7 | 1.75 | 1.42 | 1.55 | -0.02 | 0.04 | 0.03 | 3.59 | 3.90 | 3.51 | -0.02 | -0.01 | -0.03 | 1.668 | 1.099 | 108.09 | 19.9 |
| 9.8 | 1.64 | 1.15 | 1.54 | 0.02 | 0.00 | 0.04 | 3.40 | 3.55 | 3.27 | -0.03 | 0.01 | 0.01 | 1.603 | 1.062 | 105.47 | 18.9 |
| 9.9 | 1.55 | 1.12 | 1.52 | 0.04 | 0.02 | 0.01 | 3.26 | 3.15 | 3.18 | -0.03 | -0.01 | 0.02 | 1.562 | 1.023 | 102.62 | 18.0 |
| 10.0 | 1.46 | 1.25 | 1.44 | 0.06 | 0.01 | -0.01 | 3.10 | 2.93 | 3.08 | 0.02 | 0.03 | 0.01 | 1.535 | 0.988 | 100.14 | 17.1 |
| 10.1 | 1.44 | 1.29 | 1.36 | 0.01 | -0.02 | -0.01 | 2.93 | 2.86 | 2.93 | 0.04 | 0.01 | -0.01 | 1.513 | 0.961 | 98.42 | 16.4 |
| 10.2 | 1.46 | 1.25 | 1.37 | -0.02 | -0.01 | 0.00 | 2.80 | 2.72 | 2.74 | 0.00 | -0.01 | 0.01 | 1.488 | 0.924 | 95.55 | 15.5 |
| 10.3 | 1.51 | 1.32 | 1.47 | 0.00 | 0.01 | -0.03 | 2.68 | 2.52 | 2.65 | -0.02 | -0.01 | 0.00 | 1.486 | 0.881 | 91.93 | 14.5 |
| 10.4 | 1.60 | 1.52 | 1.51 | 0.03 | 0.02 | -0.02 | 2.62 | 2.43 | 2.61 | -0.02 | 0.01 | -0.03 | 1.505 | 0.849 | 89.46 | 13.9 |
| 10.5 | 1.68 | 1.65 | 1.56 | 0.03 | 0.00 | 0.01 | 2.66 | 2.51 | 2.60 | 0.01 | 0.02 | -0.03 | 1.531 | 0.846 | 90.03 | 14.0 |
| 10.6 | 1.66 | 1.67 | 1.56 | 0.01 | 0.00 | 0.02 | 2.75 | 2.60 | 2.60 | 0.00 | 0.01 | -0.01 | 1.539 | 0.860 | 92.42 | 14.3 |
| 10.7 | 1.58 | 1.61 | 1.58 | 0.05 | 0.01 | 0.01 | 2.73 | 2.68 | 2.58 | 0.00 | 0.03 | -0.01 | 1.531 | 0.869 | 94.26 | 14.5 |
| 10.8 | 1.60 | 1.55 | 1.62 | 0.05 | -0.03 | 0.01 | 2.70 | 2.66 | 2.59 | 0.05 | 0.04 | 0.01 | 1.530 | 0.866 | 94.79 | 14.4 |
| 10.9 | 1.57 | 1.54 | 1.64 | 0.00 | -0.05 | -0.02 | 2.79 | 2.68 | 2.67 | 0.06 | -0.02 | 0.00 | 1.537 | 0.883 | 97.53 | 14.8 |
| 11.0 | 1.45 | 1.45 | 1.57 | -0.02 | -0.01 | 0.00 | 2.78 | 2.69 | 2.77 | 0.04 | -0.03 | -0.02 | 1.519 | 0.904 | 100.77 | 15.2 |
| 11.1 | 1.41 | 1.39 | 1.45 | -0.03 | 0.00 | -0.01 | 2.74 | 2.61 | 2.80 | 0.04 | -0.02 | -0.01 | 1.497 | 0.907 | 102.09 | 15.2 |
| 11.2 | 1.37 | 1.43 | 1.33 | -0.04 | 0.01 | -0.02 | 2.74 | 2.58 | 2.77 | 0.01 | -0.02 | -0.02 | 1.484 | 0.909 | 103.14 | 15.2 |
| 11.3 | 1.32 | 1.41 | 1.26 | -0.02 | 0.01 | 0.00 | 2.75 | 2.61 | 2.72 | 0.00 | 0.00 | -0.04 | 1.473 | 0.914 | 104.72 | 15.2 |
| 11.4 | 1.24 | 1.37 | 1.19 | -0.02 | 0.00 | 0.03 | 2.77 | 2.60 | 2.68 | 0.00 | 0.00 | -0.03 | 1.456 | 0.923 | 106.61 | 15.4 |
| 11.5 | 1.10 | 1.36 | 1.15 | -0.01 | 0.00 | 0.03 | 2.74 | 2.61 | 2.60 | 0.02 | 0.00 | -0.02 | 1.434 | 0.925 | 107.77 | 15.4 |
| 11.6 | 1.03 | 1.30 | 1.15 | -0.05 | 0.00 | 0.04 | 2.62 | 2.63 | 2.60 | 0.01 | 0.00 | -0.02 | 1.418 | 0.922 | 108.45 | 15.3 |
| 11.7 | 1.04 | 1.24 | 1.06 | -0.03 | -0.01 | 0.05 | 2.56 | 2.60 | 2.61 | -0.03 | 0.00 | 0.02 | 1.402 | 0.924 | 109.52 | 15.3 |
| 11.8 | 0.98 | 1.22 | 0.98 | -0.01 | 0.01 | 0.01 | 2.56 | 2.60 | 2.54 | -0.02 | -0.01 | 0.02 | 1.385 | 0.926 | 110.77 | 15.4 |
| 11.9 | 0.90 | 1.16 | 0.93 | -0.02 | 0.01 | 0.01 | 2.46 | 2.59 | 2.47 | -0.02 | 0.00 | 0.01 | 1.359 | 0.923 | 111.28 | 15.3 |
| 12.0 | 0.90 | 1.14 | 0.88 | -0.03 | 0.01 | 0.01 | 2.38 | 2.55 | 2.41 | -0.04 | 0.02 | 0.00 | 1.343 | 0.910 | 110.73 | 15.0 |
| 12.1 | 0.90 | 1.13 | 0.85 | 0.00 | 0.00 | 0.02 | 2.30 | 2.60 | 2.32 | -0.05 | 0.01 | 0.00 | 1.333 | 0.903 | 110.77 | 14.8 |
| 12.2 | 0.94 | 1.01 | 0.86 | 0.02 | -0.01 | 0.02 | 2.27 | 2.61 | 2.26 | -0.05 | 0.02 | 0.01 | 1.322 | 0.900 | 111.34 | 14.7 |
| 12.3 | 0.92 | 0.93 | 0.85 | 0.04 | -0.04 | 0.00 | 2.27 | 2.56 | 2.21 | -0.04 | 0.01 | 0.04 | 1.306 | 0.898 | 111.93 | 14.7 |
| 12.4 | 0.90 | 0.88 | 0.85 | 0.06 | -0.02 | -0.03 | 2.24 | 2.48 | 2.12 | 0.00 | -0.04 | 0.01 | 1.288 | 0.885 | 111.18 | 14.4 |
| 12.5 | 0.88 | 0.89 | 0.91 | 0.03 | 0.02 | 0.01 | 2.21 | 2.43 | 2.08 | 0.03 | -0.03 | -0.03 | 1.285 | 0.870 | 110.28 | 14.0 |
| 12.6 | 0.87 | 0.87 | 0.96 | 0.01 | 0.03 | 0.03 | 2.17 | 2.44 | 2.08 | 0.02 | 0.01 | 0.01 | 1.285 | 0.868 | 110.85 | 14.0 |
| 12.7 | 0.87 | 0.81 | 0.95 | -0.01 | -0.01 | 0.01 | 2.14 | 2.42 | 2.12 | 0.01 | 0.03 | 0.01 | 1.279 | 0.871 | 112.13 | 14.0 |
| 12.8 | 0.85 | 0.79 | 0.89 | 0.00 | -0.03 | 0.01 | 2.13 | 2.40 | 2.11 | 0.00 | -0.01 | 0.01 | 1.267 | 0.873 | 113.19 | 14.1 |
| 12.9 | 0.82 | 0.74 | 0.90 | -0.01 | -0.01 | 0.00 | 2.09 | 2.40 | 2.06 | 0.00 | -0.03 | 0.03 | 1.256 | 0.869 | 113.64 | 14.0 |
| 13.0 | 0.84 | 0.65 | 0.92 | 0.00 | 0.01 | -0.03 | 2.03 | 2.38 | 2.07 | -0.01 | -0.03 | 0.01 | 1.247 | 0.866 | 114.13 | 14.0 |
| 13.1 | 0.88 | 0.59 | 0.87 | 0.02 | 0.03 | -0.01 | 2.04 | 2.31 | 2.10 | -0.01 | -0.01 | -0.02 | 1.239 | 0.868 | 115.20 | 14.1 |
| 13.2 | 0.85 | 0.55 | 0.81 | 0.01 | 0.02 | 0.01 | 2.06 | 2.26 | 2.06 | 0.01 | 0.00 | -0.02 | 1.222 | 0.871 | 116.50 | 14.2 |
| 13.3 | 0.83 | 0.50 | 0.80 | 0.01 | 0.02 | 0.02 | 2.02 | 2.21 | 1.99 | 0.02 | 0.02 | -0.01 | 1.204 | 0.860 | 115.90 | 14.0 |
| 13.4 | 0.85 | 0.46 | 0.84 | -0.02 | -0.01 | 0.02 | 2.04 | 2.13 | 1.97 | 0.01 | 0.03 | 0.01 | 1.202 | 0.852 | 115.72 | 13.9 |
| 13.5 | 0.81 | 0.44 | 0.83 | -0.02 | -0.03 | 0.02 | 2.06 | 2.07 | 1.98 | -0.02 | 0.01 | 0.03 | 1.192 | 0.854 | 116.90 | 14.0 |
| 13.6 | 0.77 | 0.41 | 0.82 | 0.01 | -0.01 | -0.03 | 2.06 | 2.00 | 1.98 | -0.02 | -0.02 | 0.03 | 1.181 | 0.852 | 117.49 | 14.0 |
| 13.7 | 0.70 | 0.40 | 0.80 | 0.02 | 0.01 | -0.03 | 2.06 | 1.92 | 1.98 | -0.01 | -0.02 | -0.02 | 1.165 | 0.852 | 118.25 | 14.0 |
| 13.8 | 0.66 | 0.42 | 0.80 | 0.01 | 0.02 | 0.00 | 2.00 | 1.84 | 2.01 | 0.00 | 0.01 | -0.02 | 1.155 | 0.843 | 117.94 | 13.9 |
| 13.9 | 0.63 | 0.43 | 0.69 | 0.02 | 0.00 | 0.01 | 1.99 | 1.80 | 2.05 | 0.00 | 0.02 | -0.01 | 1.145 | 0.851 | 119.92 | 14.1 |
| 14.0 | 0.56 | 0.40 | 0.58 | 0.01 | -0.01 | 0.00 | 1.94 | 1.74 | 1.99 | 0.00 | 0.01 | 0.00 | 1.112 | 0.851 | 120.69 | 14.2 |
| 14.1 | 0.51 | 0.45 | 0.54 | 0.01 | -0.02 | 0.00 | 1.87 | 1.64 | 1.87 | 0.00 | 0.00 | -0.02 | 1.086 | 0.825 | 117.92 | 13.7 |
| 14.2 | 0.50 | 0.50 | 0.55 | 0.01 | 0.00 | 0.02 | 1.77 | 1.62 | 1.81 | 0.00 | -0.01 | -0.02 | 1.078 | 0.804 | 115.66 | 13.1 |
| 14.3 | 0.53 | 0.53 | 0.53 | 0.02 | -0.01 | 0.02 | 1.70 | 1.58 | 1.74 | 0.00 | 0.00 | 0.01 | 1.070 | 0.783 | 113.45 | 12.6 |
| 14.4 | 0.56 | 0.59 | 0.56 | 0.01 | 0.00 | 0.00 | 1.64 | 1.58 | 1.68 | 0.02 | -0.02 | 0.00 | 1.073 | 0.762 | 111.27 | 12.0 |
| 14.5 | 0.61 | 0.58 | 0.58 | -0.01 | 0.01 | 0.01 | 1.63 | 1.59 | 1.67 | 0.01 | -0.01 | -0.01 | 1.077 | 0.756 | 111.11 | 11.8 |
| 14.6 | 0.60 | 0.60 | 0.56 | 0.00 | 0.02 | 0.01 | 1.63 | 1.56 | 1.63 | 0.00 | 0.00 | -0.01 | 1.072 | 0.749 | 110.91 | 11.7 |
| 14.7 | 0.60 | 0.61 | 0.57 | 0.00 | 0.01 | 0.02 | 1.60 | 1.59 | 1.57 | 0.00 | 0.01 | 0.01 | 1.070 | 0.742 | 110.56 | 11.5 |
| 14.8 | 0.59 | 0.58 | 0.59 | 0.01 | 0.00 | 0.00 | 1.59 | 1.57 | 1.54 | -0.01 | 0.01 | 0.01 | 1.062 | 0.737 | 110.50 | 11.4 |
| 14.9 | 0.57 | 0.58 | 0.60 | 0.01 | 0.00 | -0.01 | 1.54 | 1.54 | 1.48 | 0.00 | 0.01 | -0.01 | 1.052 | 0.724 | 109.33 | 11.1 |
| 15.0 | 0.58 | 0.56 | 0.65 | 0.01 | 0.00 | 0.01 | 1.48 | 1.50 | 1.45 | 0.01 | 0.02 | -0.01 | 1.046 | 0.705 | 107.24 | 10.7 |
| 15.1 | 0.62 | 0.60 | 0.68 | 0.01 | -0.03 | 0.01 | 1.44 | 1.44 | 1.45 | 0.01 | 0.01 | 0.00 | 1.051 | 0.686 | 105.01 | 10.1 |
| 15.2 | 0.67 | 0.64 | 0.69 | 0.00 | -0.03 | 0.02 | 1.43 | 1.43 | 1.42 | 0.02 | -0.02 | 0.00 | 1.058 | 0.675 | 103.92 | 9.8 |
| 15.5 | 0.68 | 0.67 | 0.75 | -0.01 | 0.01 | 0.01 | 1.40 | 1.46 | 1.41 | -0.01 | -0.01 | 0.02 | 1.069 | 0.666 | 104.59 | 9.5 |
| 16.0 | 0.80 | 0.75 | 0.81 | 0.03 | 0.02 | -0.01 | 1.45 | 1.46 | 1.41 | 0.03 | -0.02 | -0.01 | 1.102 | 0.654 | 106.00 | 9.0 |
| 16.5 | 0.82 | 0.63 | 0.91 | -0.01 | 0.00 | 0.02 | 1.40 | 1.36 | 1.49 | 0.00 | -0.03 | 0.02 | 1.098 | 0.645 | 107.85 | 8.9 |
| 17.0 | 0.81 | 0.68 | 0.76 | 0.00 | 0.02 | -0.02 | 1.58 | 1.33 | 1.68 | 0.00 | 0.01 | 0.02 | 1.107 | 0.691 | 119.05 | 9.9 |
| 17.5 | 0.68 | 0.73 | 0.55 | 0.02 | 0.00 | -0.01 | 1.59 | 1.31 | 1.61 | -0.03 | 0.01 | 0.01 | 1.071 | 0.703 | 124.65 | 10.4 |
| 18.0 | 0.63 | 0.71 | 0.56 | 0.01 | -0.01 | -0.01 | 1.55 | 1.37 | 1.52 | -0.01 | -0.01 | 0.00 | 1.058 | 0.700 | 127.66 | 10.4 |
| 18.5 | 0.60 | 0.79 | 0.61 | 0.01 | -0.01 | -0.01 | 1.45 | 1.42 | 1.42 | 0.00 | -0.01 | 0.01 | 1.058 | 0.674 | 126.44 | 9.8 |
| 19.0 | 0.62 | 0.68 | 0.55 | 0.00 | 0.02 | -0.02 | 1.63 | 1.54 | 1.58 | 0.04 | 0.00 | 0.01 | 1.075 | 0.736 | 141.78 | 11.3 |
| 19.5 | 0.29 | 0.47 | 0.30 | -0.04 | 0.01 | 0.00 | 1.69 | 1.68 | 1.72 | 0.03 | 0.00 | 0.00 | 1.022 | 0.830 | 164.04 | 14.5 |
| 20.0 | 0.01 | 0.15 | -0.04 | -0.02 | 0.01 | -0.03 | 1.54 | 1.79 | 1.52 | 0.00 | -0.02 | 0.02 | 0.911 | 0.888 | 179.97 | 18.1 |
| 20.5 | -0.20 | -0.29 | -0.17 | 0.01 | 0.00 | 0.00 | 1.12 | 1.20 | 1.11 | -0.01 | 0.01 | -0.01 | 0.688 | 0.831 | 172.68 | 22.2 |
| 21.0 | 0.02 | -0.08 | 0.02 | 0.00 | 0.00 | 0.00 | 0.97 | 1.01 | 0.98 | 0.01 | 0.00 | 0.00 | 0.697 | 0.708 | 150.68 | 17.5 |
| 21.5 | -0.06 | -0.09 | -0.03 | 0.01 | 0.01 | 0.00 | 0.83 | 0.77 | 0.82 | 0.00 | -0.01 | -0.01 | 0.613 | 0.660 | 143.74 | 19.3 |
| 22.0 | 0.08 | 0.13 | 0.11 | 0.01 | 0.00 | 0.01 | 0.63 | 0.59 | 0.64 | 0.00 | 0.00 | -0.01 | 0.606 | 0.509 | 113.57 | 14.6 |
| 22.5 | 0.27 | 0.28 | 0.28 | 0.00 | 0.01 | 0.01 | 0.64 | 0.67 | 0.65 | 0.01 | -0.01 | 0.00 | 0.705 | 0.465 | 106.07 | 9.7 |
| 23.0 | 0.38 | 0.30 | 0.39 | -0.02 | 0.01 | 0.00 | 0.81 | 0.74 | 0.83 | -0.01 | -0.01 | 0.02 | 0.782 | 0.507 | 118.17 | 8.9 |
| 23.5 | 0.03 | 0.09 | 0.03 | 0.01 | 0.00 | 0.01 | 0.70 | 0.69 | 0.70 | 0.01 | 0.00 | 0.00 | 0.610 | 0.568 | 135.29 | 16.3 |
| 24.0 | 0.17 | 0.17 | 0.16 | -0.01 | 0.00 | 0.00 | 0.53 | 0.55 | 0.53 | 0.00 | 0.00 | -0.01 | 0.602 | 0.445 | 108.19 | 12.9 |
| 24.5 | 0.21 | 0.17 | 0.21 | 0.00 | -0.01 | 0.00 | 0.48 | 0.49 | 0.49 | 0.00 | 0.00 | 0.01 | 0.602 | 0.405 | 100.56 | 11.8 |
| 25.0 | 0.31 | 0.30 | 0.32 | 0.00 | 0.00 | 0.00 | 0.43 | 0.43 | 0.47 | 0.00 | 0.00 | 0.00 | 0.653 | 0.339 | 86.00 | 8.3 |

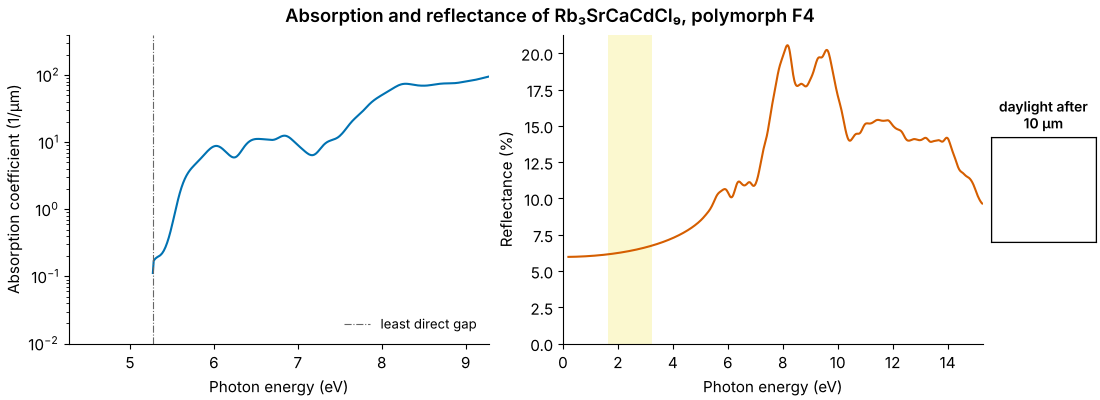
Ordering F4-916 (P1). The absorption coefficient of the mean permittivity (left), and the reflectance face on as a mean over polarisations, smoothed by 0.05 eV (middle), moved up by 0.80 eV to HSE06's gap. Yellow marks the visible range. The square is the colour of daylight after 10 µm of the crystal, with no loss to reflection.

Daylight that has passed 10 µm of the crystal has the CIELAB coordinates L* 100, a* 0, b* 0, which is colourless. With no shift it has L* 100, a* 0, b* 0, which is colourless. Daylight and the eye are the CIE's standards, D65 and the observer of 1931.

These are the most prominent peaks of the mean ε₂ between bands below 15 eV, after smoothing by 0.1 eV. The shares are those of the transitions within 0.25 eV of each, by the shells on which they start and end.

| Energy (eV) | ε₂ | Largest shares |
| --- | --- | --- |
| 6.78 | 0.66 | Cl p → Cd s 55% and Cl p → Cl p 16% |
| 8.24 | 3.71 | Cl p → Ca d 43%, Cl p → Sr d 17% and Cl p → Cd s 9% |
| 9.40 | 3.89 | Cl p → Ca d 28%, Cl p → Sr d 18% and Cl p → Rb d 13% |

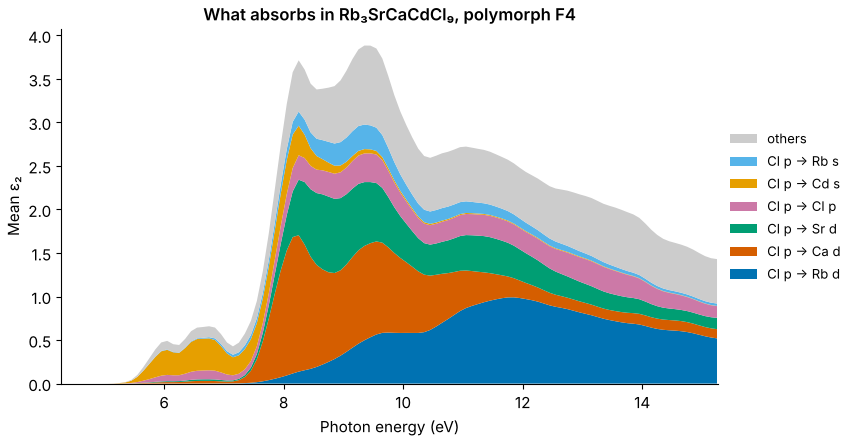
Ordering F4-916 (P1). The mean ε₂, moved up by 0.80 eV to HSE06's gap, smoothed by 0.1 eV and split by the shells on which its transitions start and end. The shares are those at the coarser mesh's points, by the states' weights in the atoms' spheres.

#### Energy loss and films

A fast electron loses energy in proportion to −Im(1/ε), which peaks at a plasmon, where ε₁ passes through zero. A peak at which ε₁ stays far from zero comes from transitions between bands, and the main plasmon can lie above the range shown. Local fields, which are left out, move such peaks, and transitions above 30 eV count here only by their static part. The curve is highest near the end of its range, and isn't reliable there, since local fields can damp such a rise strongly and the calculated bands are running out.

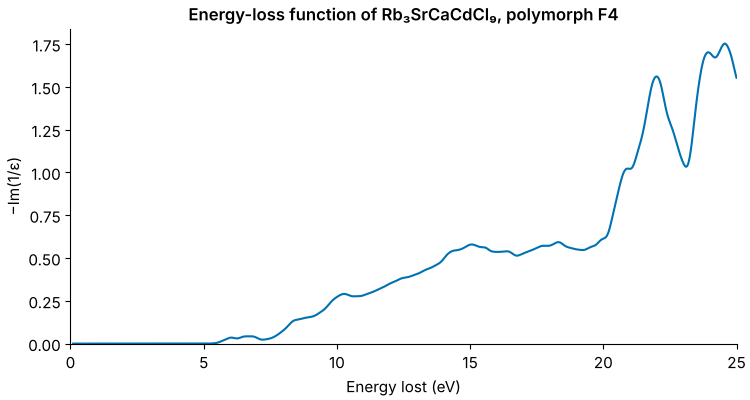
Ordering F4-916 (P1). The loss function of the mean permittivity, as fast electrons would see it at small angles, moved up by 0.80 eV to HSE06's gap, smoothed by 0.1 eV.

| Peak (eV) | −Im(1/ε) | ε₁ there | ε₂ there |
| --- | --- | --- | --- |
| 22.00 | 1.56 | 0.11 | 0.62 |
| 24.56 | 1.75 | 0.21 | 0.47 |

A free-standing film of thickness d passes the share |(1 − r²) e^(iδ) / (1 − r² e^(2iδ))|² of the light, with r = (√ε − 1)/(√ε + 1) and δ = 2π √ε d/λ. The table gives it in %, for the mean permittivity.

| Wavelength (nm) | 50 nm | 200 nm | 1000 nm |
| --- | --- | --- | --- |
| 193 | 53.8 | 10.3 | 0.0 |
| 248 | 81.8 | 98.4 | 77.5 |
| 355 | 75.9 | 98.5 | 79.7 |
| 405 | 77.8 | 81.8 | 79.5 |
| 486 | 81.3 | 79.7 | 97.8 |
| 589 | 85.3 | 95.5 | 82.2 |
| 656 | 87.4 | 99.9 | 98.6 |
| 1064 | 94.3 | 80.9 | 97.1 |
| 1550 | 97.2 | 79.5 | 96.0 |
| 2500 | 98.9 | 87.2 | 83.9 |

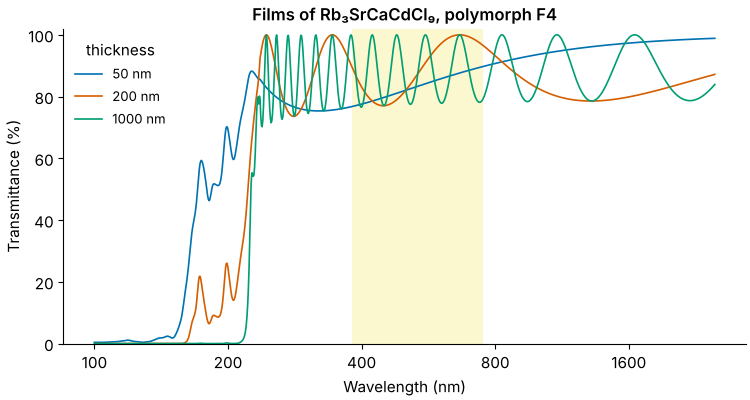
Ordering F4-916 (P1). The transmittance of free-standing films of fine grains, with their interference fringes, moved up by 0.80 eV to HSE06's gap. Yellow marks the visible range.

#### Refractive index

Under the gap the principal indices are the roots of the tensor's eigenvalues, and the birefringence is the greatest less the least. The lattice's part, which lowers the index in the infrared, is left out.

| Wavelength (nm) | Least | Middle | Greatest | Mean | Birefringence |
| --- | --- | --- | --- | --- | --- |
| 248 | 1.818 | 1.819 | 1.822 | 1.820 | 0.004 |
| 355 | 1.711 | 1.712 | 1.714 | 1.712 | 0.003 |
| 405 | 1.693 | 1.695 | 1.697 | 1.695 | 0.004 |
| 486 | 1.677 | 1.679 | 1.681 | 1.679 | 0.004 |
| 589 | 1.667 | 1.668 | 1.670 | 1.668 | 0.004 |
| 656 | 1.662 | 1.663 | 1.666 | 1.664 | 0.004 |
| 1064 | 1.651 | 1.652 | 1.655 | 1.653 | 0.004 |
| 1550 | 1.648 | 1.649 | 1.652 | 1.650 | 0.004 |
| 2500 | 1.646 | 1.647 | 1.650 | 1.648 | 0.004 |
| 5000 | 1.645 | 1.646 | 1.649 | 1.647 | 0.004 |

The Abbe number is (n₅₈₉ − 1)/(n₄₈₆ − n₆₅₆) = 0.6681/0.01530 = 44. Infrared phonons and excitons, which are missing, would both lower it.

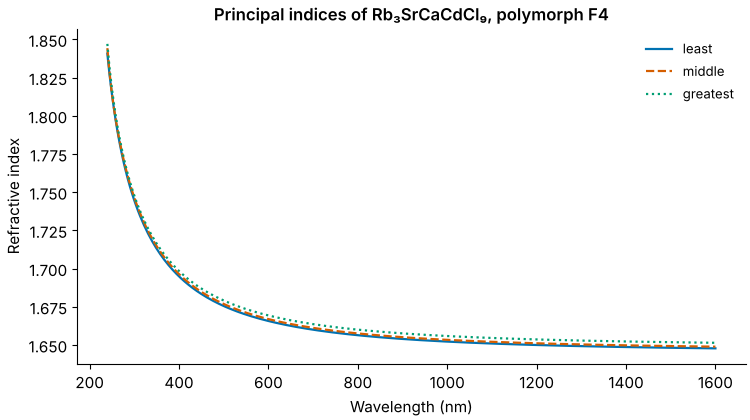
Ordering F4-916 (P1). The three principal refractive indices where the crystal doesn't absorb by direct transitions, moved up by 0.80 eV to HSE06's gap. The lattice's part is left out.

Up to 3.95 eV the mean permittivity fits Sellmeier's form n² = 1.6110 + 1.1003 λ²/(λ² − 0.02110), with λ in µm, and misses by 1.2e-04 as a root mean square. From it come the group index, n − λ dn/dλ, and the dispersion of the group velocity, λ³/(2πc²) d²n/dλ². The lattice's part, which turns the dispersion negative in the infrared, is left out.

| Wavelength (nm) | Index | Group index | Dispersion (fs²/mm) |
| --- | --- | --- | --- |
| 355 | 1.712 | 1.868 | 362 |
| 405 | 1.695 | 1.805 | 278 |
| 486 | 1.679 | 1.750 | 203 |
| 589 | 1.668 | 1.714 | 153 |
| 656 | 1.664 | 1.700 | 133 |
| 1064 | 1.653 | 1.666 | 74 |
| 1550 | 1.650 | 1.656 | 50 |
| 2500 | 1.648 | 1.650 | 30 |

#### Excitons

The gap is indirect, so this is the exciton between the two band edges, and not the one that light makes directly. The band structure's run gave the edges' curvatures along x, y and z, as inverse masses in units of the free electron's: 0.294, 0.016, 0.472 for holes and 1.753, 1.627, 0.861 for electrons. Their means are 0.261 and 1.414, so the reduced mass is μ = 1/(0.261 + 1.414) = 0.597. With the electronic permittivity ε = 2.71, the hydrogen model binds an exciton by 13.606 eV × μ/ε² = 1106 meV, at a radius of 0.529 Å × ε/μ = 2.4 Å. That radius is under 8 Å, the least at which the model is trusted here, so the number only says that the exciton is tightly bound.

#### Error bars

Each value was found again from the coarser mesh's spectrum, and with the gap raised by its own error bar. Its error bar is the root of the sum of the two changes' squares. That covers the sampling of the Brillouin zone alone. The last column has each value with r²SCAN+rVV10's own gap, and so shows how much it hangs on the functional. Neither covers excitons, local fields or the lattice's motion.

|  | Finer mesh | Coarser mesh | Gap raised by its error bar | ± | With no shift |
| --- | --- | --- | --- | --- | --- |
| Mean electronic permittivity after the shift | 2.711 | 2.722 | 2.711 | 0.011 | 2.844 |
| Least principal permittivity | 2.706 | 2.710 | 2.705 | 0.005 | 2.839 |
| Greatest principal permittivity | 2.718 | 2.741 | 2.717 | 0.023 | 2.852 |
| Mean index at 589 nm | 1.6681 | 1.6719 | 1.6679 | 0.0038 | 1.7147 |
| Birefringence at 589 nm without local fields | 0.0036 | 0.0099 | 0.0036 | 0.0062 | 0.0037 |
| Abbe number | 43.7 | 42.8 | 43.7 | 0.9 | 35.0 |
| Energy at which absorption first reaches 1 per µm (eV) | 5.545 | 5.429 | 5.549 | 0.117 | 4.758 |
| Absorption 0.5 eV above the least direct gap (1/µm) | 4.63 | 8.15 | 4.63 | 3.52 | 3.96 |
| Absorption 1 eV above the least direct gap (1/µm) | 6.15 | 9.72 | 6.16 | 3.56 | 5.33 |
| Reflectance at 589 nm (%) | 6.27 | 6.32 | 6.27 | 0.05 | 6.93 |

The error bar of HSE06's gaps is the 0.0037 eV between its two meshes, and covers the mesh alone.

### Means over the orderings

The weights are scaled to add to one: 0.544, 0.251 and 0.205. The spread is the weighted standard deviation, and the error bar is the weighted mean of the orderings' own.

|  | F4-294 (P1) | F4-1518 (P1) | F4-916 (P1) | Weighted mean | Spread |
| --- | --- | --- | --- | --- | --- |
| Gap in r²SCAN+rVV10 (eV) | 4.72 | 4.44 | 4.46 | 4.60 | 0.14 |
| Least direct gap in r²SCAN+rVV10 (eV) | 4.77 | 4.44 | 4.47 | 4.62 | 0.16 |
| Gap in HSE06 (eV) | 5.48 | 5.21 | 5.26 | 5.37 ± 0.01 | 0.13 |
| Least direct gap after the shift (eV) | 5.53 | 5.21 | 5.27 | 5.40 ± 0.01 | 0.15 |
| Mean electronic permittivity after the shift | 2.72 | 2.72 | 2.71 | 2.72 ± 0.01 | 0.00 |
| Most that the missing bands could add to it, by the sum rule | 0.11 | 0.11 | 0.11 | 0.11 | 0.00 |
| Least principal permittivity | 2.71 | 2.71 | 2.71 | 2.71 ± 0.01 | 0.00 |
| Greatest principal permittivity | 2.73 | 2.73 | 2.72 | 2.73 ± 0.02 | 0.00 |
| Mean permittivity with no shift | 2.85 | 2.85 | 2.84 | 2.85 | 0.00 |
| Mean index at 589 nm | 1.671 | 1.671 | 1.668 | 1.670 ± 0.003 | 0.001 |
| Birefringence at 589 nm without local fields | 0.006 | 0.004 | 0.004 | 0.005 ± 0.005 | 0.001 |
| Abbe number | 43 | 43 | 44 | 43 ± 1 | 0 |
| Energy at which absorption first reaches 1 per µm (eV) | 5.57 | 5.48 | 5.55 | 5.54 ± 0.08 | 0.04 |
| Absorption 0.5 eV above the least direct gap (1/µm) | 8.7 | 5.3 | 4.6 | 7.0 ± 3.5 | 1.9 |
| Absorption 1 eV above the least direct gap (1/µm) | 7.6 | 6.2 | 6.2 | 7.0 ± 1.1 | 0.7 |
| Exciton's radius in the hydrogen model (Å) | 1.9 | 2.8 | 2.4 | 2.2 | 0.4 |
| Reflectance at 589 nm (%) | 6.3 | 6.3 | 6.3 | 6.3 ± 0.1 | 0.0 |

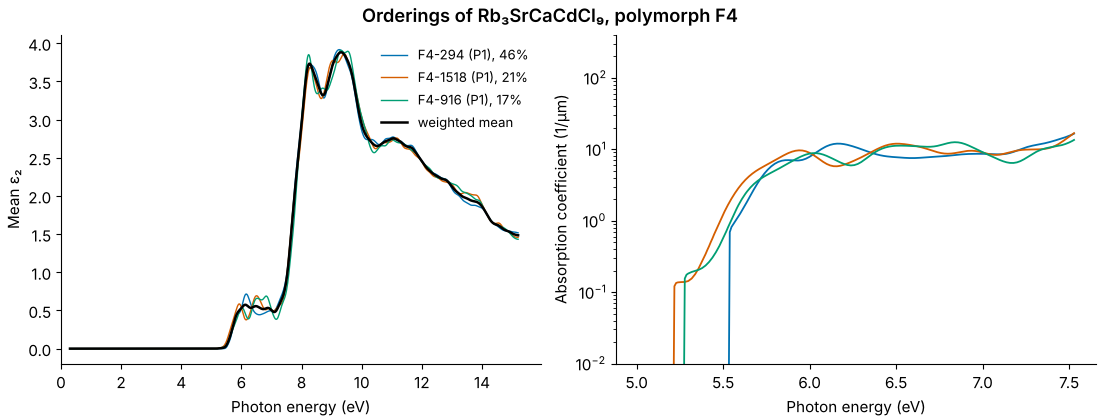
The mean ε₂ of each ordering, with the weight that it stands for at 300 K, and their weighted mean, smoothed by 0.05 eV (left), and each one's absorption near its edge (right). Any shift is each ordering's own.

### Limits

The shift rests on HSE06. Another hybrid can give another gap, which the error bars don't cover.

The exciton's radius is too small for the hydrogen model, so its binding is only a rough size.

Local fields differ between the axes, so they can change the birefringence by far more than its error bar here. A self-consistent response to a field includes them, and this spectrum doesn't.

Gaussians at a few k-points give the absorption just above the edge as separate bumps, and what they spill under the least direct gap is cut from ε₂ but kept in ε₁. So the onset and any thin film's efficiency are rough.



Further known sources of error: the limited number of empty bands; a numerical error that none of the above covers.

## The gap against temperature of Rb3SrCaCdCl9 in polymorph F4

Structure: F4-294 (P1), 60 atoms, which stands for 46% of the polymorph's weight at 300 K; these results are for that ordering alone

Atoms move even at 0 K, and that moves the band edges. The shift is found here by freezing the motion. In a supercell every phonon is given its root mean square amplitude at a temperature, with a random sign, and DFT gives the levels of that one arrangement. Each pattern of signs is calculated forward and reversed, which cancels every term that is odd in the displacements, and several patterns show how much is left of the cross terms between modes. The same signs serve at every temperature. Freezing the atoms is sound between levels that lie far more than a phonon's energy apart, and is rough for closer ones.

The levels are from VASP with r²SCAN+rVV10 at a cutoff of 500 eV. The density is summed at the one wave vector (¼, ¼, ¼) of the supercell, which can split degenerate levels a little, and the wave vectors of the band edges are added with no weight. The weighted point alone sets the Fermi level, so the occupations that VASP prints at the others mean nothing, and the edges are found by counting bands. Only differences from the same supercell at rest are used. A single edge's shift is measured from the cell's mean electrostatic potential, and only the gap's is free of that reference.

### The supercells and their phonons

A displaced supercell samples only the phonons whose waves fit it, so it should be wide in every direction. Among the multiples of the cell of its size, the roundest was taken. There is no smaller one to check it against.

| Supercell | Atoms | Rows, in the cell's vectors | Lengths (Å) | Volume (Å³) |
| --- | --- | --- | --- | --- |
| Main | 60 | 1 0 0; 0 1 0; 0 0 1 | 10.45, 12.12, 16.55 | 1795 |

The phonons come from PET-MAD, a potential learned from r²SCAN, which is the one meant here unless another is named, by displacements of 0.02 Å at DFT's lattice. Its atoms were first relaxed, and moved by at most 0.038 Å. The modes are then laid on DFT's own positions. All of that took 58 s of wall time on 16 virtual x86-64 CPUs (AMD EPYC), loading included. The main supercell has 177 modes besides the translations, of which 1 lie under 0.25 THz or are imaginary and are given no amplitude. Their frequencies in THz are:

```
0.22 0.29 0.47 0.53 0.58 0.66 0.71 0.76 0.78 0.81 0.83 0.88 0.90 0.94 0.96 0.98
1.03 1.07 1.09 1.11 1.19 1.23 1.25 1.29 1.31 1.36 1.40 1.45 1.48 1.48 1.53 1.55
1.58 1.59 1.60 1.62 1.64 1.65 1.68 1.70 1.71 1.72 1.74 1.77 1.80 1.80 1.83 1.85
1.87 1.89 1.92 1.96 2.01 2.04 2.07 2.10 2.15 2.18 2.21 2.21 2.22 2.28 2.30 2.34
2.36 2.37 2.46 2.48 2.56 2.57 2.62 2.65 2.71 2.76 2.78 2.80 2.83 2.86 2.91 2.93
2.95 2.98 3.02 3.04 3.04 3.08 3.09 3.12 3.14 3.14 3.15 3.16 3.20 3.22 3.24 3.26
3.28 3.29 3.31 3.35 3.36 3.39 3.41 3.44 3.45 3.47 3.49 3.51 3.53 3.56 3.62 3.62
3.66 3.69 3.74 3.77 3.79 3.81 3.85 3.96 4.04 4.05 4.14 4.25 4.27 4.31 4.50 4.60
4.63 4.81 4.89 4.95 5.06 5.27 5.48 5.52 5.57 5.70 5.78 5.81 5.96 6.09 6.17 6.29
6.37 6.42 6.56 6.65 6.76 6.84 6.97 7.05 7.18 7.26 7.28 7.34 7.37 7.44 7.48 7.52
7.57 7.61 7.69 7.78 7.84 7.92 8.01 8.09 8.21 8.24 8.26 8.41 8.44 8.46 8.54 8.81
8.90
```

A mode of angular frequency ω has the mean square amplitude σ² = (ħ/2ω) coth(ħω/2kT), in coordinates weighted by the square root of the mass. Summed over the modes, that gives each element's root mean square displacement along one axis, in pm:

| T (K) | Cl | Ca | Rb | Sr | Cd |
| --- | --- | --- | --- | --- | --- |
| 0 | 7.3 | 5.2 | 6.7 | 4.4 | 4.3 |
| 75 | 11.5 | 6.5 | 12.9 | 6.1 | 6.1 |
| 150 | 15.6 | 8.3 | 18.0 | 8.2 | 8.2 |
| 300 | 21.8 | 11.4 | 25.3 | 11.4 | 11.5 |
| 600 | 30.8 | 15.9 | 35.8 | 16.0 | 16.2 |

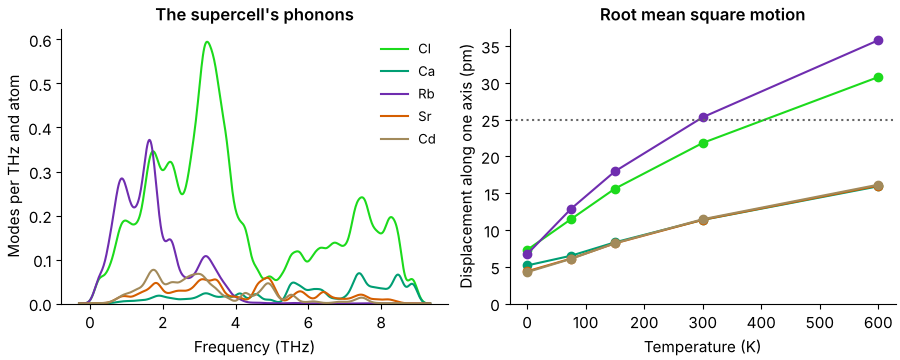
The phonons from which the supercell of 60 atoms is displaced, divided among the elements by their shares of each mode's kinetic energy (left), and each element's harmonic motion (right). Temperatures at which any element passes the dotted line aren't used.

Harmonic motion is taken as a guide only up to 25 pm, and the supercells are displaced as at 0, 75 and 150 K.

### The main supercell, of 60 atoms

At rest its 488 electrons fill 244 bands. VASP's settings, its cycles and its levels round the gap were:

```
ENCUT = 500
EDIFF = 1.8e-05
NBANDS = 298
ISMEAR = 0
SIGMA = 0.02
METAGGA = R2SCAN
LUSE_VDW = True
BPARAM = 11.95
CPARAM = 0.0093
ISYM = -1
```

```
       N       E                     dE             d eps       ncg     rms          rms(c)
DAV:   1    -0.741720353725E+03   -0.74172E+03   -0.14037E+01  2025   0.100E+01    0.149E+01
DAV:   2    -0.741773044176E+03   -0.52690E-01   -0.29021E+00  2700   0.459E+00    0.309E+01
DAV:   3    -0.741779824573E+03   -0.67804E-02   -0.24732E-01  3345   0.134E+00    0.276E+01
DAV:   4    -0.741808612498E+03   -0.28788E-01   -0.35594E-02  3450   0.483E-01    0.304E+01
DAV:   5    -0.741623504664E+03    0.18511E+00   -0.40794E-01  2190   0.193E+00    0.118E+01
DAV:   6    -0.741667299857E+03   -0.43795E-01   -0.64741E-01  2775   0.142E+00    0.837E+00
DAV:   7    -0.741659429596E+03    0.78703E-02   -0.46703E-02  2700   0.592E-01    0.724E+00
DAV:   8    -0.741652375151E+03    0.70544E-02   -0.62436E-02  2445   0.468E-01    0.394E+00
DAV:   9    -0.741651933021E+03    0.44213E-03   -0.12381E-02  2655   0.299E-01    0.331E+00
DAV:  10    -0.741652859583E+03   -0.92656E-03   -0.80237E-03  2910   0.175E-01    0.217E+00
DAV:  11    -0.741651143172E+03    0.17164E-02   -0.19804E-03  2790   0.153E-01    0.154E+00
DAV:  12    -0.741650736115E+03    0.40706E-03   -0.60230E-03  2775   0.148E-01    0.123E+00
DAV:  13    -0.741650829740E+03   -0.93625E-04   -0.13777E-03  2580   0.100E-01    0.117E+00
DAV:  14    -0.741650892829E+03   -0.63088E-04   -0.53932E-04  2775   0.359E-02    0.114E+00
DAV:  15    -0.741650865709E+03    0.27120E-04   -0.28061E-05  1620   0.228E-02    0.109E+00
DAV:  16    -0.741650737559E+03    0.12815E-03   -0.16001E-04  2205   0.470E-02    0.668E-01
DAV:  17    -0.741650687990E+03    0.49569E-04   -0.12325E-04  1965   0.220E-02    0.598E-01
DAV:  18    -0.741650678694E+03    0.92964E-05   -0.30883E-05  1365   0.170E-02
   1 F= -.74165068E+03 E0= -.74165068E+03  d E =-.119138E-49
```

```
 k-point     2 :       0.3333   -0.5000    0.0000
  band No.  band energies     occupation
    239      -0.4215      2.00000
    240      -0.3991      2.00000
    241      -0.3754      2.00000
    242      -0.3501      2.00000
    243      -0.3447      2.00000
    244      -0.2999      2.00000
    245       4.6895      0.00000
    246       5.0200      0.00000
    247       5.4997      0.00000
    248       5.8277      0.00000
    249       6.3483      0.00000
    250       6.4310      0.00000
 k-point     3 :       0.0000    0.0000    0.0000
  band No.  band energies     occupation
    239      -0.4475      2.00000
    240      -0.4309      2.00000
    241      -0.4028      2.00000
    242      -0.3660      2.00000
    243      -0.3596      2.00000
    244      -0.3426      2.00000
    245       4.4254      0.00000
    246       4.8644      0.00000
    247       5.2942      0.00000
    248       5.7507      0.00000
    249       5.9356      0.00000
    250       6.2769      0.00000
```
The first 19 valence levels, from the gap outwards: −0.2999 −0.3447 −0.3501 −0.3754 −0.3991 −0.4215 −0.4251 −0.4378 −0.4481 −0.4513 −0.4596 −0.4740 −0.4785 −0.4958 −0.5054 −0.5250 −0.5309 −0.5431 −0.5563

In the supercell's zone the valence edge lies at (0.333, −0.5, 0), and the conduction edge at Γ. The gap at rest is 4.4254 − (−0.2999) = 4.7253 eV, the energy is −741.6507 eV, and the root mean square force 0.003 eV/Å.

Vibrations mix levels that are closer than a phonon's energy, which here reaches 37 meV. So each edge is followed as the mean of a group of levels, cut off at the widest spacing that starts within 37 meV of the edge and ends beyond 35 meV. That is one level for the valence edge, at −0.2999 eV, and one level for the conduction edge, at 4.4254 eV. Their separation at rest is 4.7253 eV, and its change is taken as the gap's shift.

#### Main supercell at 0 K

Pattern 1, forward: 15 cycles, energy −740.9495 eV, root mean square force 0.213 eV/Å.

```
 k-point     2 :       0.3333   -0.5000    0.0000
  band No.  band energies     occupation
    239      -0.3686      2.00000
    240      -0.3579      2.00000
    241      -0.3217      2.00000
    242      -0.2898      2.00000
    243      -0.2644      2.00000
    244      -0.2321      2.00000
    245       4.5933      0.00000
    246       4.9306      0.00000
    247       5.3847      0.00000
    248       5.8435      0.00000
    249       6.2771      0.00000
    250       6.3987      0.00000
 k-point     3 :       0.0000    0.0000    0.0000
  band No.  band energies     occupation
    239      -0.3805      2.00000
    240      -0.3579      2.00000
    241      -0.3325      2.00000
    242      -0.3269      2.00000
    243      -0.2739      2.00000
    244      -0.2510      2.00000
    245       4.3516      0.00000
    246       4.7801      0.00000
    247       5.1768      0.00000
    248       5.7493      0.00000
    249       5.9473      0.00000
    250       6.2269      0.00000
```
The first 19 valence levels, from the gap outwards: −0.2321 −0.2644 −0.2898 −0.3217 −0.3579 −0.3686 −0.3742 −0.3944 −0.4153 −0.4277 −0.4386 −0.4523 −0.4711 −0.4825 −0.4931 −0.5081 −0.5228 −0.5317 −0.5424

Pattern 1, reversed: 12 cycles, energy −740.9871 eV, root mean square force 0.201 eV/Å.

```
 k-point     2 :       0.3333   -0.5000    0.0000
  band No.  band energies     occupation
    239      -0.3260      2.00000
    240      -0.3107      2.00000
    241      -0.2987      2.00000
    242      -0.2685      2.00000
    243      -0.2478      2.00000
    244      -0.2287      2.00000
    245       4.7193      0.00000
    246       5.0185      0.00000
    247       5.6086      0.00000
    248       5.8194      0.00000
    249       6.2892      0.00000
    250       6.3840      0.00000
 k-point     3 :       0.0000    0.0000    0.0000
  band No.  band energies     occupation
    239      -0.3664      2.00000
    240      -0.3425      2.00000
    241      -0.3321      2.00000
    242      -0.3119      2.00000
    243      -0.2784      2.00000
    244      -0.2328      2.00000
    245       4.4391      0.00000
    246       4.8658      0.00000
    247       5.4150      0.00000
    248       5.6968      0.00000
    249       5.9185      0.00000
    250       6.2454      0.00000
```
The first 19 valence levels, from the gap outwards: −0.2287 −0.2478 −0.2685 −0.2987 −0.3107 −0.3260 −0.3420 −0.3641 −0.3822 −0.4105 −0.4201 −0.4311 −0.4355 −0.4547 −0.4728 −0.4924 −0.5052 −0.5147 −0.5416

Pattern 2, forward: 15 cycles, energy −740.9680 eV, root mean square force 0.220 eV/Å.

```
 k-point     2 :       0.3333   -0.5000    0.0000
  band No.  band energies     occupation
    239      -0.3935      2.00000
    240      -0.3832      2.00000
    241      -0.3636      2.00000
    242      -0.3348      2.00000
    243      -0.3174      2.00000
    244      -0.2569      2.00000
    245       4.6381      0.00000
    246       4.8963      0.00000
    247       5.3349      0.00000
    248       5.8460      0.00000
    249       6.3081      0.00000
    250       6.4003      0.00000
 k-point     3 :       0.0000    0.0000    0.0000
  band No.  band energies     occupation
    239      -0.3983      2.00000
    240      -0.3915      2.00000
    241      -0.3833      2.00000
    242      -0.3763      2.00000
    243      -0.3469      2.00000
    244      -0.3263      2.00000
    245       4.3781      0.00000
    246       4.7508      0.00000
    247       5.1563      0.00000
    248       5.7480      0.00000
    249       5.9094      0.00000
    250       6.2898      0.00000
```
The first 19 valence levels, from the gap outwards: −0.2569 −0.3174 −0.3348 −0.3636 −0.3832 −0.3935 −0.4004 −0.4148 −0.4256 −0.4439 −0.4543 −0.4719 −0.4878 −0.4959 −0.5125 −0.5248 −0.5414 −0.5585 −0.5732

Pattern 2, reversed: 18 cycles, energy −741.0047 eV, root mean square force 0.203 eV/Å.

```
 k-point     2 :       0.3333   -0.5000    0.0000
  band No.  band energies     occupation
    239      -0.3338      2.00000
    240      -0.3184      2.00000
    241      -0.3038      2.00000
    242      -0.2911      2.00000
    243      -0.2293      2.00000
    244      -0.1593      2.00000
    245       4.6549      0.00000
    246       5.0957      0.00000
    247       5.6653      0.00000
    248       5.8329      0.00000
    249       6.3199      0.00000
    250       6.4151      0.00000
 k-point     3 :       0.0000    0.0000    0.0000
  band No.  band energies     occupation
    239      -0.3551      2.00000
    240      -0.3336      2.00000
    241      -0.3280      2.00000
    242      -0.3051      2.00000
    243      -0.2609      2.00000
    244      -0.1824      2.00000
    245       4.4152      0.00000
    246       4.9296      0.00000
    247       5.4256      0.00000
    248       5.7942      0.00000
    249       5.9620      0.00000
    250       6.2568      0.00000
```
The first 19 valence levels, from the gap outwards: −0.1593 −0.2293 −0.2911 −0.3038 −0.3184 −0.3338 −0.3618 −0.3794 −0.3981 −0.4132 −0.4273 −0.4434 −0.4539 −0.4813 −0.4867 −0.4976 −0.5133 −0.5364 −0.5476

Pattern 3, forward: 16 cycles, energy −740.9666 eV, root mean square force 0.225 eV/Å.

```
 k-point     2 :       0.3333   -0.5000    0.0000
  band No.  band energies     occupation
    239      -0.3762      2.00000
    240      -0.3385      2.00000
    241      -0.3280      2.00000
    242      -0.3170      2.00000
    243      -0.2956      2.00000
    244      -0.2341      2.00000
    245       4.4940      0.00000
    246       4.9017      0.00000
    247       5.3631      0.00000
    248       5.7002      0.00000
    249       6.3189      0.00000
    250       6.4348      0.00000
 k-point     3 :       0.0000    0.0000    0.0000
  band No.  band energies     occupation
    239      -0.4065      2.00000
    240      -0.3621      2.00000
    241      -0.3338      2.00000
    242      -0.3118      2.00000
    243      -0.2692      2.00000
    244      -0.2554      2.00000
    245       4.2627      0.00000
    246       4.7531      0.00000
    247       5.1520      0.00000
    248       5.6290      0.00000
    249       5.9083      0.00000
    250       6.2898      0.00000
```
The first 19 valence levels, from the gap outwards: −0.2341 −0.2956 −0.3170 −0.3280 −0.3385 −0.3762 −0.3840 −0.3996 −0.4149 −0.4338 −0.4391 −0.4725 −0.4866 −0.4967 −0.5149 −0.5331 −0.5485 −0.5564 −0.5788

Pattern 3, reversed: 12 cycles, energy −740.9784 eV, root mean square force 0.199 eV/Å.

```
 k-point     2 :       0.3333   -0.5000    0.0000
  band No.  band energies     occupation
    239      -0.3321      2.00000
    240      -0.3075      2.00000
    241      -0.2923      2.00000
    242      -0.2698      2.00000
    243      -0.2194      2.00000
    244      -0.1554      2.00000
    245       4.8655      0.00000
    246       5.1041      0.00000
    247       5.5859      0.00000
    248       5.9327      0.00000
    249       6.2728      0.00000
    250       6.3273      0.00000
 k-point     3 :       0.0000    0.0000    0.0000
  band No.  band energies     occupation
    239      -0.3584      2.00000
    240      -0.3283      2.00000
    241      -0.3226      2.00000
    242      -0.3043      2.00000
    243      -0.2673      2.00000
    244      -0.2199      2.00000
    245       4.5571      0.00000
    246       4.9565      0.00000
    247       5.4023      0.00000
    248       5.8132      0.00000
    249       5.9565      0.00000
    250       6.1390      0.00000
```
The first 19 valence levels, from the gap outwards: −0.1554 −0.2194 −0.2698 −0.2923 −0.3075 −0.3321 −0.3457 −0.3539 −0.3719 −0.3835 −0.3960 −0.4271 −0.4393 −0.4665 −0.4814 −0.4942 −0.5085 −0.5214 −0.5363

| Pattern | Separation, forward (eV) | Reversed (eV) | Their mean (eV) | Less that at rest (meV) | Valence edge's shift (meV) | Conduction edge's shift (meV) |
| --- | --- | --- | --- | --- | --- | --- |
| 1 | 4.5837 | 4.6678 | 4.6258 | −99.5 | +69.5 | −30.0 |
| 2 | 4.6350 | 4.5745 | 4.6047 | −120.6 | +91.8 | −28.8 |
| 3 | 4.4968 | 4.7125 | 4.6046 | −120.7 | +105.1 | −15.5 |

The mean shift of the gap is −113.6 meV, with a standard error of 7.0 meV over the 3 patterns.

#### Main supercell at 75 K

Pattern 1, forward: 12 cycles, energy −740.6223 eV, root mean square force 0.226 eV/Å.

```
 k-point     2 :       0.3333   -0.5000    0.0000
  band No.  band energies     occupation
    239      -0.3613      2.00000
    240      -0.3400      2.00000
    241      -0.3122      2.00000
    242      -0.2756      2.00000
    243      -0.2461      2.00000
    244      -0.2174      2.00000
    245       4.5628      0.00000
    246       4.8945      0.00000
    247       5.3371      0.00000
    248       5.8150      0.00000
    249       6.2228      0.00000
    250       6.3868      0.00000
 k-point     3 :       0.0000    0.0000    0.0000
  band No.  band energies     occupation
    239      -0.3671      2.00000
    240      -0.3485      2.00000
    241      -0.3306      2.00000
    242      -0.2925      2.00000
    243      -0.2491      2.00000
    244      -0.2480      2.00000
    245       4.3259      0.00000
    246       4.7468      0.00000
    247       5.1405      0.00000
    248       5.7180      0.00000
    249       5.9370      0.00000
    250       6.2520      0.00000
```
The first 19 valence levels, from the gap outwards: −0.2174 −0.2461 −0.2756 −0.3122 −0.3400 −0.3613 −0.3686 −0.3921 −0.4043 −0.4134 −0.4385 −0.4488 −0.4573 −0.4765 −0.4926 −0.5039 −0.5126 −0.5345 −0.5425

Pattern 1, reversed: 14 cycles, energy −740.7248 eV, root mean square force 0.211 eV/Å.

```
 k-point     2 :       0.3333   -0.5000    0.0000
  band No.  band energies     occupation
    239      -0.3134      2.00000
    240      -0.2997      2.00000
    241      -0.2894      2.00000
    242      -0.2610      2.00000
    243      -0.2170      2.00000
    244      -0.1924      2.00000
    245       4.7092      0.00000
    246       5.0091      0.00000
    247       5.5844      0.00000
    248       5.7901      0.00000
    249       6.2416      0.00000
    250       6.3638      0.00000
 k-point     3 :       0.0000    0.0000    0.0000
  band No.  band energies     occupation
    239      -0.3414      2.00000
    240      -0.3405      2.00000
    241      -0.3208      2.00000
    242      -0.2838      2.00000
    243      -0.2474      2.00000
    244      -0.2040      2.00000
    245       4.4241      0.00000
    246       4.8573      0.00000
    247       5.3941      0.00000
    248       5.6697      0.00000
    249       5.8957      0.00000
    250       6.2393      0.00000
```
The first 19 valence levels, from the gap outwards: −0.1924 −0.2170 −0.2610 −0.2894 −0.2997 −0.3134 −0.3258 −0.3445 −0.3679 −0.3987 −0.4132 −0.4182 −0.4270 −0.4407 −0.4637 −0.4859 −0.5020 −0.5075 −0.5377

Pattern 2, forward: 17 cycles, energy −740.6982 eV, root mean square force 0.231 eV/Å.

```
 k-point     2 :       0.3333   -0.5000    0.0000
  band No.  band energies     occupation
    239      -0.3870      2.00000
    240      -0.3742      2.00000
    241      -0.3425      2.00000
    242      -0.3233      2.00000
    243      -0.3125      2.00000
    244      -0.2462      2.00000
    245       4.6258      0.00000
    246       4.8548      0.00000
    247       5.3022      0.00000
    248       5.7911      0.00000
    249       6.2852      0.00000
    250       6.3770      0.00000
 k-point     3 :       0.0000    0.0000    0.0000
  band No.  band energies     occupation
    239      -0.3978      2.00000
    240      -0.3804      2.00000
    241      -0.3725      2.00000
    242      -0.3592      2.00000
    243      -0.3422      2.00000
    244      -0.3130      2.00000
    245       4.3654      0.00000
    246       4.7210      0.00000
    247       5.1331      0.00000
    248       5.6986      0.00000
    249       5.9039      0.00000
    250       6.2883      0.00000
```
The first 19 valence levels, from the gap outwards: −0.2462 −0.3125 −0.3233 −0.3425 −0.3742 −0.3870 −0.4085 −0.4167 −0.4241 −0.4402 −0.4518 −0.4717 −0.4866 −0.5012 −0.5167 −0.5238 −0.5402 −0.5463 −0.5696

Pattern 2, reversed: 15 cycles, energy −740.7807 eV, root mean square force 0.206 eV/Å.

```
 k-point     2 :       0.3333   -0.5000    0.0000
  band No.  band energies     occupation
    239      -0.3245      2.00000
    240      -0.2837      2.00000
    241      -0.2698      2.00000
    242      -0.2389      2.00000
    243      -0.1758      2.00000
    244      -0.1116      2.00000
    245       4.6204      0.00000
    246       5.0758      0.00000
    247       5.6605      0.00000
    248       5.8164      0.00000
    249       6.2874      0.00000
    250       6.4002      0.00000
 k-point     3 :       0.0000    0.0000    0.0000
  band No.  band energies     occupation
    239      -0.3191      2.00000
    240      -0.3036      2.00000
    241      -0.2759      2.00000
    242      -0.2612      2.00000
    243      -0.2204      2.00000
    244      -0.1378      2.00000
    245       4.3914      0.00000
    246       4.9124      0.00000
    247       5.4164      0.00000
    248       5.7796      0.00000
    249       5.9596      0.00000
    250       6.2535      0.00000
```
The first 19 valence levels, from the gap outwards: −0.1116 −0.1758 −0.2389 −0.2698 −0.2837 −0.3245 −0.3383 −0.3548 −0.3966 −0.4102 −0.4208 −0.4414 −0.4547 −0.4687 −0.4800 −0.5094 −0.5168 −0.5294 −0.5475

Pattern 3, forward: 14 cycles, energy −740.7522 eV, root mean square force 0.233 eV/Å.

```
 k-point     2 :       0.3333   -0.5000    0.0000
  band No.  band energies     occupation
    239      -0.3568      2.00000
    240      -0.3277      2.00000
    241      -0.3119      2.00000
    242      -0.2903      2.00000
    243      -0.2897      2.00000
    244      -0.2291      2.00000
    245       4.4646      0.00000
    246       4.8919      0.00000
    247       5.3441      0.00000
    248       5.6701      0.00000
    249       6.2836      0.00000
    250       6.4097      0.00000
 k-point     3 :       0.0000    0.0000    0.0000
  band No.  band energies     occupation
    239      -0.3801      2.00000
    240      -0.3420      2.00000
    241      -0.3299      2.00000
    242      -0.2990      2.00000
    243      -0.2836      2.00000
    244      -0.2469      2.00000
    245       4.2364      0.00000
    246       4.7433      0.00000
    247       5.1300      0.00000
    248       5.5935      0.00000
    249       5.8933      0.00000
    250       6.2760      0.00000
```
The first 19 valence levels, from the gap outwards: −0.2291 −0.2897 −0.2903 −0.3119 −0.3277 −0.3568 −0.3757 −0.3909 −0.4115 −0.4236 −0.4348 −0.4610 −0.4865 −0.4952 −0.5058 −0.5265 −0.5374 −0.5453 −0.5719

Pattern 3, reversed: 13 cycles, energy −740.6935 eV, root mean square force 0.213 eV/Å.

```
 k-point     2 :       0.3333   -0.5000    0.0000
  band No.  band energies     occupation
    239      -0.3010      2.00000
    240      -0.2870      2.00000
    241      -0.2681      2.00000
    242      -0.2350      2.00000
    243      -0.1894      2.00000
    244      -0.1432      2.00000
    245       4.8530      0.00000
    246       5.0630      0.00000
    247       5.5371      0.00000
    248       5.8944      0.00000
    249       6.2267      0.00000
    250       6.2961      0.00000
 k-point     3 :       0.0000    0.0000    0.0000
  band No.  band energies     occupation
    239      -0.3385      2.00000
    240      -0.3133      2.00000
    241      -0.2891      2.00000
    242      -0.2732      2.00000
    243      -0.2342      2.00000
    244      -0.2029      2.00000
    245       4.5414      0.00000
    246       4.9206      0.00000
    247       5.3639      0.00000
    248       5.7718      0.00000
    249       5.9384      0.00000
    250       6.1206      0.00000
```
The first 19 valence levels, from the gap outwards: −0.1432 −0.1894 −0.2350 −0.2681 −0.2870 −0.3010 −0.3215 −0.3498 −0.3633 −0.3779 −0.3913 −0.4177 −0.4406 −0.4612 −0.4739 −0.4947 −0.5170 −0.5256 −0.5407

| Pattern | Separation, forward (eV) | Reversed (eV) | Their mean (eV) | Less that at rest (meV) | Valence edge's shift (meV) | Conduction edge's shift (meV) |
| --- | --- | --- | --- | --- | --- | --- |
| 1 | 4.5433 | 4.6165 | 4.5799 | −145.4 | +95.0 | −50.4 |
| 2 | 4.6116 | 4.5030 | 4.5573 | −168.0 | +121.0 | −47.0 |
| 3 | 4.4655 | 4.6846 | 4.5751 | −150.2 | +113.8 | −36.5 |

The mean shift of the gap is −154.5 meV, with a standard error of 6.9 meV over the 3 patterns.

#### Main supercell at 150 K

Pattern 1, forward: 12 cycles, energy −739.8458 eV, root mean square force 0.284 eV/Å.

```
 k-point     2 :       0.3333   -0.5000    0.0000
  band No.  band energies     occupation
    239      -0.3355      2.00000
    240      -0.3092      2.00000
    241      -0.2705      2.00000
    242      -0.2371      2.00000
    243      -0.2077      2.00000
    244      -0.1691      2.00000
    245       4.5183      0.00000
    246       4.8390      0.00000
    247       5.2703      0.00000
    248       5.7755      0.00000
    249       6.1474      0.00000
    250       6.3496      0.00000
 k-point     3 :       0.0000    0.0000    0.0000
  band No.  band energies     occupation
    239      -0.3344      2.00000
    240      -0.3179      2.00000
    241      -0.2778      2.00000
    242      -0.2327      2.00000
    243      -0.2225      2.00000
    244      -0.1908      2.00000
    245       4.2867      0.00000
    246       4.6982      0.00000
    247       5.0849      0.00000
    248       5.6755      0.00000
    249       5.9110      0.00000
    250       6.2549      0.00000
```
The first 19 valence levels, from the gap outwards: −0.1691 −0.2077 −0.2371 −0.2705 −0.3092 −0.3355 −0.3433 −0.3569 −0.3751 −0.3812 −0.4201 −0.4339 −0.4404 −0.4597 −0.4815 −0.4912 −0.4964 −0.5273 −0.5340

Pattern 1, reversed: 13 cycles, energy −740.0884 eV, root mean square force 0.254 eV/Å.

```
 k-point     2 :       0.3333   -0.5000    0.0000
  band No.  band energies     occupation
    239      -0.2822      2.00000
    240      -0.2612      2.00000
    241      -0.2468      2.00000
    242      -0.2329      2.00000
    243      -0.1607      2.00000
    244      -0.1198      2.00000
    245       4.6893      0.00000
    246       4.9852      0.00000
    247       5.5511      0.00000
    248       5.7455      0.00000
    249       6.1597      0.00000
    250       6.3338      0.00000
 k-point     3 :       0.0000    0.0000    0.0000
  band No.  band energies     occupation
    239      -0.3093      2.00000
    240      -0.2962      2.00000
    241      -0.2513      2.00000
    242      -0.2466      2.00000
    243      -0.1724      2.00000
    244      -0.1372      2.00000
    245       4.3993      0.00000
    246       4.8348      0.00000
    247       5.3733      0.00000
    248       5.6249      0.00000
    249       5.8539      0.00000
    250       6.2259      0.00000
```
The first 19 valence levels, from the gap outwards: −0.1198 −0.1607 −0.2329 −0.2468 −0.2612 −0.2822 −0.2960 −0.3090 −0.3358 −0.3661 −0.3904 −0.3963 −0.4052 −0.4233 −0.4406 −0.4624 −0.4834 −0.4955 −0.5180

Pattern 2, forward: 15 cycles, energy −740.0672 eV, root mean square force 0.275 eV/Å.

```
 k-point     2 :       0.3333   -0.5000    0.0000
  band No.  band energies     occupation
    239      -0.3624      2.00000
    240      -0.3382      2.00000
    241      -0.3077      2.00000
    242      -0.2905      2.00000
    243      -0.2816      2.00000
    244      -0.2216      2.00000
    245       4.6005      0.00000
    246       4.8037      0.00000
    247       5.2584      0.00000
    248       5.7337      0.00000
    249       6.2440      0.00000
    250       6.3408      0.00000
 k-point     3 :       0.0000    0.0000    0.0000
  band No.  band energies     occupation
    239      -0.3684      2.00000
    240      -0.3599      2.00000
    241      -0.3396      2.00000
    242      -0.3178      2.00000
    243      -0.3112      2.00000
    244      -0.2766      2.00000
    245       4.3419      0.00000
    246       4.6820      0.00000
    247       5.1012      0.00000
    248       5.6505      0.00000
    249       5.8861      0.00000
    250       6.2789      0.00000
```
The first 19 valence levels, from the gap outwards: −0.2216 −0.2816 −0.2905 −0.3077 −0.3382 −0.3624 −0.3763 −0.3928 −0.4172 −0.4343 −0.4449 −0.4565 −0.4648 −0.4883 −0.5025 −0.5248 −0.5351 −0.5379 −0.5551

Pattern 2, reversed: 16 cycles, energy −740.1878 eV, root mean square force 0.243 eV/Å.

```
 k-point     2 :       0.3333   -0.5000    0.0000
  band No.  band energies     occupation
    239      -0.2791      2.00000
    240      -0.2433      2.00000
    241      -0.2097      2.00000
    242      -0.1729      2.00000
    243      -0.1106      2.00000
    244      -0.0434      2.00000
    245       4.5650      0.00000
    246       5.0481      0.00000
    247       5.6459      0.00000
    248       5.7858      0.00000
    249       6.2377      0.00000
    250       6.3676      0.00000
 k-point     3 :       0.0000    0.0000    0.0000
  band No.  band energies     occupation
    239      -0.2866      2.00000
    240      -0.2646      2.00000
    241      -0.2013      2.00000
    242      -0.1902      2.00000
    243      -0.1635      2.00000
    244      -0.0704      2.00000
    245       4.3515      0.00000
    246       4.8897      0.00000
    247       5.4043      0.00000
    248       5.7533      0.00000
    249       5.9527      0.00000
    250       6.2433      0.00000
```
The first 19 valence levels, from the gap outwards: −0.0434 −0.1106 −0.1729 −0.2097 −0.2433 −0.2791 −0.2974 −0.3509 −0.3752 −0.3805 −0.4046 −0.4240 −0.4261 −0.4503 −0.4682 −0.4972 −0.5043 −0.5163 −0.5279

Pattern 3, forward: 12 cycles, energy −740.2139 eV, root mean square force 0.271 eV/Å.

```
 k-point     2 :       0.3333   -0.5000    0.0000
  band No.  band energies     occupation
    239      -0.3361      2.00000
    240      -0.2949      2.00000
    241      -0.2884      2.00000
    242      -0.2671      2.00000
    243      -0.2253      2.00000
    244      -0.2049      2.00000
    245       4.4119      0.00000
    246       4.8691      0.00000
    247       5.3042      0.00000
    248       5.6132      0.00000
    249       6.2289      0.00000
    250       6.3644      0.00000
 k-point     3 :       0.0000    0.0000    0.0000
  band No.  band energies     occupation
    239      -0.3344      2.00000
    240      -0.3092      2.00000
    241      -0.2999      2.00000
    242      -0.2799      2.00000
    243      -0.2617      2.00000
    244      -0.2219      2.00000
    245       4.1901      0.00000
    246       4.7228      0.00000
    247       5.0889      0.00000
    248       5.5346      0.00000
    249       5.8651      0.00000
    250       6.2503      0.00000
```
The first 19 valence levels, from the gap outwards: −0.2049 −0.2253 −0.2671 −0.2884 −0.2949 −0.3361 −0.3599 −0.3762 −0.3930 −0.4116 −0.4216 −0.4377 −0.4671 −0.4846 −0.4983 −0.5155 −0.5195 −0.5315 −0.5564

Pattern 3, reversed: 12 cycles, energy −740.0188 eV, root mean square force 0.264 eV/Å.

```
 k-point     2 :       0.3333   -0.5000    0.0000
  band No.  band energies     occupation
    239      -0.2501      2.00000
    240      -0.2330      2.00000
    241      -0.2133      2.00000
    242      -0.1722      2.00000
    243      -0.1371      2.00000
    244      -0.1103      2.00000
    245       4.8396      0.00000
    246       5.0092      0.00000
    247       5.4800      0.00000
    248       5.8535      0.00000
    249       6.1622      0.00000
    250       6.2277      0.00000
 k-point     3 :       0.0000    0.0000    0.0000
  band No.  band energies     occupation
    239      -0.2730      2.00000
    240      -0.2501      2.00000
    241      -0.2355      2.00000
    242      -0.2142      2.00000
    243      -0.1853      2.00000
    244      -0.1574      2.00000
    245       4.5213      0.00000
    246       4.8763      0.00000
    247       5.3201      0.00000
    248       5.7226      0.00000
    249       5.9103      0.00000
    250       6.0734      0.00000
```
The first 19 valence levels, from the gap outwards: −0.1103 −0.1371 −0.1722 −0.2133 −0.2330 −0.2501 −0.2896 −0.3204 −0.3384 −0.3551 −0.3746 −0.3926 −0.4111 −0.4367 −0.4591 −0.4757 −0.5018 −0.5193 −0.5497

| Pattern | Separation, forward (eV) | Reversed (eV) | Their mean (eV) | Less that at rest (meV) | Valence edge's shift (meV) | Conduction edge's shift (meV) |
| --- | --- | --- | --- | --- | --- | --- |
| 1 | 4.4558 | 4.5191 | 4.4874 | −237.8 | +155.5 | −82.4 |
| 2 | 4.5635 | 4.3949 | 4.4792 | −246.1 | +167.4 | −78.7 |
| 3 | 4.3950 | 4.6316 | 4.5133 | −212.0 | +142.3 | −69.7 |

The mean shift of the gap is −232.0 meV, with a standard error of 10.3 meV over the 3 patterns.

### Wider groups of levels

Displacements also make the edge's levels repel those a little further out. That narrows the gap in the real crystal too, but a supercell holds only a few of those levels, and one that happens to lie close can push far too hard. In a flat band the outermost level is also just that of the site which the displacements favour most. The mean of a wider group, cut off at the widest spacing between 0.15 and 0.35 eV from the edge, has none of these effects among its own levels, real or not, though it keeps those with deeper ones, and may take in other bands that move differently. Its difference from the edge's own shift is counted as an error. In the main supercell the wide groups have 19 and 1 of the valence and conduction levels, whose means lie 4.8739 eV apart at rest.

| Supercell | T (K) | Pattern | Separation, forward (eV) | Reversed (eV) | Their mean less that at rest (meV) |
| --- | --- | --- | --- | --- | --- |
| Main | 0 | 1 | 4.7668 | 4.8311 | −75.0 |
| Main | 0 | 2 | 4.8178 | 4.8139 | −58.0 |
| Main | 0 | 3 | 4.6916 | 4.9414 | −57.4 |
| Main | 75 | 1 | 4.7332 | 4.8033 | −105.6 |
| Main | 75 | 2 | 4.8014 | 4.7742 | −86.1 |
| Main | 75 | 3 | 4.6560 | 4.9150 | −88.4 |
| Main | 150 | 1 | 4.6693 | 4.7480 | −165.2 |
| Main | 150 | 2 | 4.7594 | 4.7032 | −142.6 |
| Main | 150 | 3 | 4.5896 | 4.8655 | −146.4 |

### The amplitudes against DFT's forces

The displaced supercells also test the amplitudes. DFT's forces F do the work W = −F·u against the displacements u, which for harmonic motion is twice the energy E above rest. So 2E − W/2 is the quadratic part of DFT's energy, which should equal the potential's harmonic energy, and W/2 − E is the quartic part.

| T (K) | Pattern | Potential's harmonic energy (eV) | E, mean of the pair (eV) | W, mean of the pair (eV) | Quadratic part (eV) | Quartic part (eV) |
| --- | --- | --- | --- | --- | --- | --- |
| 0 | 1 | 0.666 | 0.682 | 1.383 | 0.673 | 0.009 |
| 0 | 2 | 0.666 | 0.664 | 1.344 | 0.657 | 0.008 |
| 0 | 3 | 0.666 | 0.678 | 1.376 | 0.668 | 0.010 |
| 75 | 1 | 0.861 | 0.977 | 2.114 | 0.897 | 0.080 |
| 75 | 2 | 0.861 | 0.911 | 1.924 | 0.860 | 0.051 |
| 75 | 3 | 0.861 | 0.928 | 1.963 | 0.874 | 0.054 |
| 150 | 1 | 1.307 | 1.684 | 4.008 | 1.363 | 0.320 |
| 150 | 2 | 1.307 | 1.523 | 3.531 | 1.281 | 0.243 |
| 150 | 3 | 1.307 | 1.534 | 3.488 | 1.324 | 0.210 |

The mean work over twice the potential's mean harmonic energy is r = 1.027 at 0 K, r = 1.161 at 75 K and r = 1.406 at 150 K. A ratio above 1, from either part, means that DFT's own amplitudes would be smaller. Their squares, and with them the shift, go as 1/√r at 0 K and nearer to 1/r when warm.

### Along molecular dynamics at 300 K

Harmonic displacements can strain bonds that real motion would keep, both because they run in straight lines and because the potential's modes are laid on DFT's positions, which aren't quite its own. As a check, the main supercell was also run by classical Langevin dynamics in PET-MAD at the static lattice, in steps of 3 fs. Its 11.4 ps took 556 s of wall time on 16 virtual x86-64 CPUs (Intel(R) Xeon(R) Processor @ 2.80GHz), loading included. Every atom was given a mass of 30 u, which leaves classical averages over positions unchanged. This has the potential's full anharmonicity, and no zero-point motion. The shifts are measured from the potential's own structure at rest, which cancels part of its error in the structure. In DFT that structure lies +0.007 eV from the one used above, with a root mean square force of 0.020 eV/Å, and its levels were:

```
 k-point     1 :       0.2500    0.2500    0.2500
  band No.  band energies     occupation
    239      -0.4281      2.00000
    240      -0.4240      2.00000
    241      -0.3982      2.00000
    242      -0.3779      2.00000
    243      -0.3441      2.00000
    244      -0.3121      2.00000
    245       4.5277      0.00000
    246       4.9271      0.00000
    247       5.3553      0.00000
    248       5.7862      0.00000
    249       6.1095      0.00000
    250       6.3404      0.00000
 k-point     3 :       0.0000    0.0000    0.0000
  band No.  band energies     occupation
    239      -0.4485      2.00000
    240      -0.4399      2.00000
    241      -0.4012      2.00000
    242      -0.3689      2.00000
    243      -0.3493      2.00000
    244      -0.3339      2.00000
    245       4.3852      0.00000
    246       4.8168      0.00000
    247       5.2523      0.00000
    248       5.7006      0.00000
    249       5.9316      0.00000
    250       6.2904      0.00000
```
The first 19 valence levels, from the gap outwards: −0.3121 −0.3441 −0.3779 −0.3982 −0.4240 −0.4281 −0.4409 −0.4562 −0.4604 −0.4686 −0.4823 −0.4844 −0.4948 −0.5105 −0.5218 −0.5295 −0.5424 −0.5562 −0.5688

Its gap is 4.6973 eV, −28.0 meV from that of DFT's structure. As above, the valence edge is the mean of 1 and the conduction edge of 1 of its levels, and their separation is 4.3852 − (−0.3121) = 4.6973 eV.

Snapshot 1, at 3 ps:

```
 k-point     1 :       0.2500    0.2500    0.2500
  band No.  band energies     occupation
    239      -0.2527      2.00000
    240      -0.2173      2.00000
    241      -0.1960      2.00000
    242      -0.1333      2.00000
    243      -0.0446      2.00000
    244       0.0638      2.00000
    245       4.6491      0.00000
    246       4.8793      0.00000
    247       5.3872      0.00000
    248       5.7582      0.00000
    249       5.9969      0.00000
    250       6.1961      0.00000
 k-point     3 :       0.0000    0.0000    0.0000
  band No.  band energies     occupation
    239      -0.2414      2.00000
    240      -0.2380      2.00000
    241      -0.1995      2.00000
    242      -0.1333      2.00000
    243      -0.0649      2.00000
    244       0.0738      2.00000
    245       4.5020      0.00000
    246       4.8142      0.00000
    247       5.3397      0.00000
    248       5.6785      0.00000
    249       5.8601      0.00000
    250       6.1329      0.00000
```
The first 19 valence levels, from the gap outwards: 0.0638 −0.0446 −0.1333 −0.1960 −0.2173 −0.2527 −0.2721 −0.2876 −0.3224 −0.3418 −0.3529 −0.3753 −0.3891 −0.4034 −0.4110 −0.4360 −0.4673 −0.4828 −0.5059

Snapshot 2, at 4.2 ps:

```
 k-point     1 :       0.2500    0.2500    0.2500
  band No.  band energies     occupation
    239      -0.2451      2.00000
    240      -0.2303      2.00000
    241      -0.2066      2.00000
    242      -0.1659      2.00000
    243      -0.0530      2.00000
    244       0.0034      2.00000
    245       4.2399      0.00000
    246       4.9216      0.00000
    247       5.2593      0.00000
    248       5.7959      0.00000
    249       6.0217      0.00000
    250       6.3225      0.00000
 k-point     3 :       0.0000    0.0000    0.0000
  band No.  band energies     occupation
    239      -0.2439      2.00000
    240      -0.2397      2.00000
    241      -0.2006      2.00000
    242      -0.1666      2.00000
    243      -0.0407      2.00000
    244      -0.0106      2.00000
    245       4.1350      0.00000
    246       4.8276      0.00000
    247       5.1284      0.00000
    248       5.7368      0.00000
    249       5.8582      0.00000
    250       6.2737      0.00000
```
The first 19 valence levels, from the gap outwards: 0.0034 −0.0530 −0.1659 −0.2066 −0.2303 −0.2451 −0.2622 −0.2979 −0.3399 −0.3551 −0.3678 −0.3843 −0.3998 −0.4135 −0.4522 −0.4587 −0.4667 −0.5022 −0.5091

Snapshot 3, at 5.4 ps:

```
 k-point     1 :       0.2500    0.2500    0.2500
  band No.  band energies     occupation
    239      -0.2426      2.00000
    240      -0.2191      2.00000
    241      -0.2088      2.00000
    242      -0.1812      2.00000
    243      -0.0980      2.00000
    244      -0.0577      2.00000
    245       4.0985      0.00000
    246       4.7945      0.00000
    247       5.2813      0.00000
    248       5.7311      0.00000
    249       5.9991      0.00000
    250       6.3620      0.00000
 k-point     3 :       0.0000    0.0000    0.0000
  band No.  band energies     occupation
    239      -0.2444      2.00000
    240      -0.2332      2.00000
    241      -0.2009      2.00000
    242      -0.1829      2.00000
    243      -0.1119      2.00000
    244      -0.0634      2.00000
    245       3.9840      0.00000
    246       4.7018      0.00000
    247       5.1550      0.00000
    248       5.6588      0.00000
    249       5.8556      0.00000
    250       6.3597      0.00000
```
The first 19 valence levels, from the gap outwards: −0.0577 −0.0980 −0.1812 −0.2088 −0.2191 −0.2426 −0.2613 −0.2783 −0.2880 −0.3261 −0.3484 −0.3724 −0.3817 −0.4123 −0.4243 −0.4358 −0.4550 −0.4690 −0.4897

Snapshot 4, at 6.6 ps:

```
 k-point     1 :       0.2500    0.2500    0.2500
  band No.  band energies     occupation
    239      -0.2664      2.00000
    240      -0.2498      2.00000
    241      -0.2230      2.00000
    242      -0.1939      2.00000
    243      -0.1573      2.00000
    244      -0.1263      2.00000
    245       4.4863      0.00000
    246       4.8561      0.00000
    247       5.2829      0.00000
    248       5.6977      0.00000
    249       6.0194      0.00000
    250       6.3996      0.00000
 k-point     3 :       0.0000    0.0000    0.0000
  band No.  band energies     occupation
    239      -0.2853      2.00000
    240      -0.2730      2.00000
    241      -0.2463      2.00000
    242      -0.2044      2.00000
    243      -0.1858      2.00000
    244      -0.1253      2.00000
    245       4.3474      0.00000
    246       4.7561      0.00000
    247       5.2112      0.00000
    248       5.6145      0.00000
    249       5.8769      0.00000
    250       6.3241      0.00000
```
The first 19 valence levels, from the gap outwards: −0.1263 −0.1573 −0.1939 −0.2230 −0.2498 −0.2664 −0.3200 −0.3370 −0.3671 −0.3864 −0.3994 −0.4085 −0.4386 −0.4533 −0.4754 −0.4932 −0.5040 −0.5168 −0.5369

Snapshot 5, at 7.8 ps:

```
 k-point     1 :       0.2500    0.2500    0.2500
  band No.  band energies     occupation
    239      -0.2867      2.00000
    240      -0.2716      2.00000
    241      -0.2444      2.00000
    242      -0.2054      2.00000
    243      -0.1761      2.00000
    244      -0.0538      2.00000
    245       4.4788      0.00000
    246       4.9672      0.00000
    247       5.2817      0.00000
    248       5.6672      0.00000
    249       5.9473      0.00000
    250       6.2100      0.00000
 k-point     3 :       0.0000    0.0000    0.0000
  band No.  band energies     occupation
    239      -0.2999      2.00000
    240      -0.2811      2.00000
    241      -0.2516      2.00000
    242      -0.2294      2.00000
    243      -0.1979      2.00000
    244      -0.0603      2.00000
    245       4.3449      0.00000
    246       4.8746      0.00000
    247       5.1707      0.00000
    248       5.5895      0.00000
    249       5.8156      0.00000
    250       6.1786      0.00000
```
The first 19 valence levels, from the gap outwards: −0.0538 −0.1761 −0.2054 −0.2444 −0.2716 −0.2867 −0.2937 −0.3195 −0.3294 −0.3703 −0.3881 −0.4050 −0.4257 −0.4458 −0.4707 −0.4737 −0.4821 −0.5186 −0.5274

Snapshot 6, at 9 ps:

```
 k-point     1 :       0.2500    0.2500    0.2500
  band No.  band energies     occupation
    239      -0.2182      2.00000
    240      -0.1652      2.00000
    241      -0.1349      2.00000
    242      -0.1006      2.00000
    243       0.0774      2.00000
    244       0.2794      2.00000
    245       4.4873      0.00000
    246       4.8818      0.00000
    247       5.2713      0.00000
    248       5.8288      0.00000
    249       6.0073      0.00000
    250       6.2470      0.00000
 k-point     3 :       0.0000    0.0000    0.0000
  band No.  band energies     occupation
    239      -0.1947      2.00000
    240      -0.1502      2.00000
    241      -0.1366      2.00000
    242      -0.1151      2.00000
    243       0.0688      2.00000
    244       0.2741      2.00000
    245       4.3651      0.00000
    246       4.7698      0.00000
    247       5.1806      0.00000
    248       5.7664      0.00000
    249       5.8254      0.00000
    250       6.2188      0.00000
```
The first 19 valence levels, from the gap outwards: 0.2794 0.0774 −0.1006 −0.1349 −0.1652 −0.2182 −0.2367 −0.2581 −0.2684 −0.3048 −0.3095 −0.3321 −0.3441 −0.3794 −0.4116 −0.4248 −0.4410 −0.4598 −0.4751

Snapshot 7, at 10.2 ps:

```
 k-point     1 :       0.2500    0.2500    0.2500
  band No.  band energies     occupation
    239      -0.2730      2.00000
    240      -0.2299      2.00000
    241      -0.1999      2.00000
    242      -0.1869      2.00000
    243      -0.0918      2.00000
    244       0.0051      2.00000
    245       4.5722      0.00000
    246       4.9679      0.00000
    247       5.3207      0.00000
    248       5.6823      0.00000
    249       6.0148      0.00000
    250       6.3294      0.00000
 k-point     3 :       0.0000    0.0000    0.0000
  band No.  band energies     occupation
    239      -0.2746      2.00000
    240      -0.2574      2.00000
    241      -0.2172      2.00000
    242      -0.2018      2.00000
    243      -0.0667      2.00000
    244      -0.0066      2.00000
    245       4.4304      0.00000
    246       4.8743      0.00000
    247       5.2743      0.00000
    248       5.5843      0.00000
    249       5.8846      0.00000
    250       6.2715      0.00000
```
The first 19 valence levels, from the gap outwards: 0.0051 −0.0918 −0.1869 −0.1999 −0.2299 −0.2730 −0.2915 −0.3070 −0.3484 −0.3814 −0.3950 −0.4028 −0.4158 −0.4340 −0.4544 −0.4650 −0.4812 −0.5020 −0.5159

Snapshot 8, at 11.4 ps:

```
 k-point     1 :       0.2500    0.2500    0.2500
  band No.  band energies     occupation
    239      -0.1742      2.00000
    240      -0.1686      2.00000
    241      -0.1368      2.00000
    242      -0.1227      2.00000
    243      -0.0856      2.00000
    244      -0.0546      2.00000
    245       4.4841      0.00000
    246       4.9550      0.00000
    247       5.2763      0.00000
    248       5.6743      0.00000
    249       5.9110      0.00000
    250       6.1643      0.00000
 k-point     3 :       0.0000    0.0000    0.0000
  band No.  band energies     occupation
    239      -0.1880      2.00000
    240      -0.1664      2.00000
    241      -0.1495      2.00000
    242      -0.1234      2.00000
    243      -0.0997      2.00000
    244      -0.0740      2.00000
    245       4.3405      0.00000
    246       4.8603      0.00000
    247       5.1700      0.00000
    248       5.6136      0.00000
    249       5.7835      0.00000
    250       6.1481      0.00000
```
The first 19 valence levels, from the gap outwards: −0.0546 −0.0856 −0.1227 −0.1368 −0.1686 −0.1742 −0.1977 −0.2237 −0.2724 −0.3042 −0.3404 −0.3526 −0.3648 −0.4026 −0.4160 −0.4295 −0.4404 −0.4664 −0.4891

| Snapshot | Potential's energy above rest (eV) | DFT's (eV) | Valence edge (eV) | Conduction edge (eV) | Shift of their separation (meV) | The same by the wide groups (meV) |
| --- | --- | --- | --- | --- | --- | --- |
| 1 | 2.184 | 2.171 | 0.0638 | 4.5020 | −259.1 | −39.7 |
| 2 | 2.435 | 2.457 | 0.0034 | 4.1350 | −565.7 | −392.0 |
| 3 | 2.627 | 2.678 | −0.0577 | 3.9840 | −655.6 | −551.3 |
| 4 | 1.877 | 1.907 | −0.1263 | 4.3474 | −223.6 | −140.3 |
| 5 | 2.528 | 2.554 | −0.0538 | 4.3449 | −298.6 | −151.5 |
| 6 | 2.469 | 2.512 | 0.2794 | 4.3651 | −611.6 | −225.0 |
| 7 | 2.543 | 2.551 | 0.0051 | 4.4304 | −272.0 | −82.7 |
| 8 | 2.630 | 2.662 | −0.0546 | 4.3405 | −302.2 | −221.5 |

The mean shift is −398.6 meV, with a standard error of 63.4 meV over the 8 snapshots. The wide groups, of 19 and 1 levels, give −225.5 meV, and that difference, the standard error and the difference between the two gaps at rest make an error bar of 186.4 meV in quadrature. DFT's mean energy above rest is 1.01 times the potential's. In the snapshots the root mean square displacements along one axis are 20.2 pm for Cl, 11.1 pm for Ca, 23.3 pm for Rb, 12.2 pm for Sr and 10.4 pm for Cd, and the farthest that any atom lies from its site is 0.82 Å.

### Polar waves longer than the supercell

A periodic supercell holds no wave longer than itself, and so misses the long-range field of those longitudinal optical phonons, which binds a free electron and a free hole. That part is added by Fröhlich's model, to lowest order, over a sphere of wave vectors with the volume of the supercell's zone. Its radius is q = (6π²/1795)^(1/3) = 0.3207 Å⁻¹. A phonon of energy ħω and strength s moves an edge of mass m into the gap by s (e²k/π) [(n + 1) arctan(q/k) + (n/2) ln|(q − k)/(q + k)|], where k = √(2mω/ħ), n is its Bose occupation and e² = 14.400 eV Å. The second term, for absorption, works against the first, so this part need not grow on warming. Its singularity at q = k is rounded off over a tenth of k.

The phonons and strengths are the poles of the inverse of the direction-averaged permittivity, from this structure's Born charges, modes at Γ and electronic permittivity, ε∞ = 2.659. Those three are taken from the calculation of the permittivity and Born charges, by perturbation theory and finite displacements. The strengths add up to 0.2810, which is 1/ε∞ less the inverse of the static permittivity. The bands' curvatures are second differences of VASP's r²SCAN levels in the relaxed structure, at each edge and 0.05 Å⁻¹ to either side of it:

| Inverse mass (1/mₑ) | Along x | Along y | Along z |
| --- | --- | --- | --- |
| Holes | 0.000 | −0.063 | 0.331 |
| Electrons | 1.701 | 1.144 | 0.871 |

The masses are the inverses of these, and are capped at 50 electron masses. An inverse mass under 0.1 means that the level moves by under 1 meV over that step, or the wrong way, so it shows little more than that the band is flat there. The formula is averaged over 400 directions d, along each of which the inverse mass is the sum of d²/m over x, y and z.

| Phonon (meV) | Strength s | Hole at 0 K (meV) | Electron at 0 K (meV) | Hole at 75 K (meV) | Electron at 75 K (meV) | Hole at 150 K (meV) | Electron at 150 K (meV) | Hole at 300 K (meV) | Electron at 300 K (meV) |
| --- | --- | --- | --- | --- | --- | --- | --- | --- | --- |
| 1.15 | 0.0006 | 0.2 | 0.1 | 1.3 | 0.4 | 2.4 | 0.8 | 4.6 | 1.5 |
| 2.15 | 0.0005 | 0.2 | 0.1 | 0.7 | 0.2 | 1.1 | 0.4 | 2.1 | 0.8 |
| 2.29 | 0.0107 | 5.6 | 1.6 | 14.8 | 5.3 | 25.8 | 9.7 | 48.0 | 18.4 |
| 2.78 | 0.0010 | 0.6 | 0.2 | 1.3 | 0.5 | 2.1 | 0.8 | 3.9 | 1.6 |
| 2.86 | 0.0018 | 1.0 | 0.3 | 2.2 | 0.8 | 3.7 | 1.5 | 6.8 | 2.8 |
| 3.09 | 0.0032 | 1.8 | 0.6 | 3.8 | 1.4 | 6.2 | 2.5 | 11.1 | 4.7 |
| 3.32 | 0.0017 | 1.0 | 0.3 | 1.9 | 0.7 | 3.1 | 1.3 | 5.5 | 2.4 |
| 3.40 | 0.0002 | 0.1 | 0.0 | 0.2 | 0.1 | 0.3 | 0.1 | 0.5 | 0.2 |
| 3.54 | 0.0043 | 2.6 | 0.8 | 4.8 | 1.9 | 7.6 | 3.2 | 13.3 | 6.0 |
| 3.62 | 0.0005 | 0.3 | 0.1 | 0.6 | 0.2 | 1.0 | 0.4 | 1.7 | 0.8 |
| 3.77 | 0.0027 | 1.7 | 0.5 | 2.9 | 1.1 | 4.5 | 2.0 | 7.9 | 3.6 |
| 3.94 | 0.0010 | 0.6 | 0.2 | 1.0 | 0.4 | 1.6 | 0.7 | 2.8 | 1.3 |
| 4.20 | 0.0018 | 1.2 | 0.4 | 1.9 | 0.8 | 2.9 | 1.3 | 4.8 | 2.4 |
| 4.28 | 0.0006 | 0.4 | 0.1 | 0.6 | 0.2 | 0.9 | 0.4 | 1.4 | 0.7 |
| 4.41 | 0.0013 | 0.9 | 0.3 | 1.3 | 0.5 | 2.0 | 0.9 | 3.3 | 1.7 |
| 4.53 | 0.0006 | 0.4 | 0.1 | 0.6 | 0.2 | 0.9 | 0.4 | 1.5 | 0.7 |
| 5.04 | 0.0010 | 0.7 | 0.2 | 1.0 | 0.4 | 1.4 | 0.7 | 2.3 | 1.2 |
| 5.26 | 0.0003 | 0.2 | 0.1 | 0.3 | 0.1 | 0.4 | 0.2 | 0.6 | 0.3 |
| 5.29 | 0.0005 | 0.4 | 0.1 | 0.5 | 0.2 | 0.7 | 0.4 | 1.1 | 0.6 |
| 5.42 | 0.0001 | 0.1 | 0.0 | 0.1 | 0.1 | 0.2 | 0.1 | 0.3 | 0.2 |
| 5.60 | 0.0011 | 0.8 | 0.3 | 1.0 | 0.4 | 1.4 | 0.7 | 2.2 | 1.3 |
| 5.65 | 0.0003 | 0.2 | 0.1 | 0.3 | 0.1 | 0.4 | 0.2 | 0.6 | 0.4 |
| 5.79 | 0.0002 | 0.1 | 0.0 | 0.1 | 0.1 | 0.2 | 0.1 | 0.3 | 0.2 |
| 6.02 | 0.0004 | 0.3 | 0.1 | 0.4 | 0.2 | 0.5 | 0.3 | 0.7 | 0.4 |
| 6.50 | 0.0003 | 0.3 | 0.1 | 0.3 | 0.1 | 0.4 | 0.2 | 0.6 | 0.4 |
| 6.59 | 0.0002 | 0.1 | 0.0 | 0.2 | 0.1 | 0.2 | 0.1 | 0.3 | 0.2 |
| 6.74 | 0.0013 | 1.0 | 0.3 | 1.2 | 0.5 | 1.5 | 0.8 | 2.0 | 1.4 |
| 6.78 | 0.0002 | 0.2 | 0.1 | 0.2 | 0.1 | 0.3 | 0.1 | 0.4 | 0.3 |
| 6.91 | 0.0017 | 1.3 | 0.4 | 1.5 | 0.7 | 1.8 | 1.0 | 2.5 | 1.8 |
| 6.97 | 0.0008 | 0.6 | 0.2 | 0.7 | 0.3 | 0.8 | 0.4 | 1.1 | 0.8 |
| 7.03 | 0.0018 | 1.4 | 0.5 | 1.6 | 0.7 | 1.9 | 1.1 | 2.6 | 1.9 |
| 7.17 | 0.0006 | 0.4 | 0.1 | 0.5 | 0.2 | 0.6 | 0.3 | 0.8 | 0.6 |
| 7.23 | 0.0018 | 1.4 | 0.5 | 1.5 | 0.7 | 1.8 | 1.0 | 2.4 | 1.8 |
| 7.30 | 0.0002 | 0.2 | 0.1 | 0.2 | 0.1 | 0.2 | 0.1 | 0.3 | 0.2 |
| 7.34 | 0.0024 | 1.8 | 0.6 | 2.0 | 0.9 | 2.4 | 1.4 | 3.2 | 2.4 |
| 7.45 | 0.0009 | 0.7 | 0.2 | 0.7 | 0.3 | 0.9 | 0.5 | 1.1 | 0.9 |
| 7.51 | 0.0005 | 0.4 | 0.1 | 0.4 | 0.2 | 0.5 | 0.3 | 0.7 | 0.5 |
| 7.58 | 0.0029 | 2.3 | 0.8 | 2.5 | 1.1 | 2.9 | 1.7 | 3.7 | 2.9 |
| 7.71 | 0.0006 | 0.5 | 0.2 | 0.5 | 0.2 | 0.6 | 0.3 | 0.8 | 0.6 |
| 7.79 | 0.0003 | 0.3 | 0.1 | 0.3 | 0.1 | 0.3 | 0.2 | 0.4 | 0.3 |
| 7.86 | 0.0014 | 1.1 | 0.4 | 1.2 | 0.5 | 1.4 | 0.8 | 1.7 | 1.4 |
| 8.02 | 0.0010 | 0.8 | 0.3 | 0.8 | 0.4 | 0.9 | 0.6 | 1.2 | 0.9 |
| 8.25 | 0.0001 | 0.1 | 0.0 | 0.1 | 0.1 | 0.1 | 0.1 | 0.2 | 0.1 |
| 8.34 | 0.0002 | 0.2 | 0.1 | 0.2 | 0.1 | 0.2 | 0.1 | 0.3 | 0.2 |
| 8.58 | 0.0005 | 0.4 | 0.1 | 0.4 | 0.2 | 0.5 | 0.3 | 0.5 | 0.5 |
| 8.74 | 0.0005 | 0.4 | 0.1 | 0.4 | 0.2 | 0.4 | 0.3 | 0.5 | 0.4 |
| 8.85 | 0.0006 | 0.5 | 0.2 | 0.5 | 0.2 | 0.5 | 0.3 | 0.6 | 0.5 |
| 9.23 | 0.0003 | 0.2 | 0.1 | 0.2 | 0.1 | 0.3 | 0.2 | 0.3 | 0.3 |
| 9.31 | 0.0003 | 0.2 | 0.1 | 0.2 | 0.1 | 0.2 | 0.1 | 0.3 | 0.2 |
| 9.53 | 0.0002 | 0.1 | 0.1 | 0.1 | 0.1 | 0.2 | 0.1 | 0.2 | 0.2 |
| 9.99 | 0.0003 | 0.3 | 0.1 | 0.3 | 0.1 | 0.3 | 0.2 | 0.3 | 0.3 |
| 10.07 | 0.0017 | 1.5 | 0.5 | 1.5 | 0.7 | 1.6 | 0.9 | 1.7 | 1.5 |
| 10.35 | 0.0002 | 0.1 | 0.1 | 0.1 | 0.1 | 0.2 | 0.1 | 0.2 | 0.1 |
| 10.54 | 0.0010 | 0.9 | 0.3 | 0.9 | 0.4 | 0.9 | 0.6 | 1.0 | 0.9 |
| 10.68 | 0.0006 | 0.5 | 0.2 | 0.6 | 0.2 | 0.6 | 0.3 | 0.6 | 0.5 |
| 10.80 | 0.0007 | 0.6 | 0.2 | 0.6 | 0.3 | 0.6 | 0.4 | 0.6 | 0.6 |
| 11.05 | 0.0009 | 0.8 | 0.3 | 0.8 | 0.3 | 0.8 | 0.5 | 0.9 | 0.8 |
| 11.18 | 0.0003 | 0.3 | 0.1 | 0.3 | 0.1 | 0.3 | 0.2 | 0.3 | 0.3 |
| 11.44 | 0.0008 | 0.7 | 0.3 | 0.7 | 0.3 | 0.7 | 0.4 | 0.7 | 0.7 |
| 11.54 | 0.0004 | 0.3 | 0.1 | 0.3 | 0.1 | 0.3 | 0.2 | 0.4 | 0.3 |
| 11.63 | 0.0003 | 0.3 | 0.1 | 0.3 | 0.1 | 0.3 | 0.2 | 0.3 | 0.3 |
| 11.85 | 0.0003 | 0.3 | 0.1 | 0.3 | 0.1 | 0.3 | 0.2 | 0.3 | 0.3 |
| 12.06 | 0.0005 | 0.4 | 0.2 | 0.4 | 0.2 | 0.4 | 0.2 | 0.4 | 0.4 |
| 12.16 | 0.0007 | 0.6 | 0.2 | 0.6 | 0.3 | 0.6 | 0.3 | 0.6 | 0.5 |
| 12.29 | 0.0004 | 0.3 | 0.1 | 0.3 | 0.1 | 0.3 | 0.2 | 0.3 | 0.3 |
| 12.36 | 0.0003 | 0.2 | 0.1 | 0.2 | 0.1 | 0.2 | 0.1 | 0.3 | 0.2 |
| 12.49 | 0.0004 | 0.3 | 0.1 | 0.3 | 0.1 | 0.3 | 0.2 | 0.3 | 0.3 |
| 12.58 | 0.0006 | 0.6 | 0.2 | 0.6 | 0.2 | 0.6 | 0.3 | 0.6 | 0.5 |
| 12.78 | 0.0003 | 0.3 | 0.1 | 0.3 | 0.1 | 0.3 | 0.2 | 0.3 | 0.2 |
| 12.97 | 0.0001 | 0.1 | 0.0 | 0.1 | 0.0 | 0.1 | 0.1 | 0.1 | 0.1 |
| 13.07 | 0.0001 | 0.1 | 0.0 | 0.1 | 0.0 | 0.1 | 0.1 | 0.1 | 0.1 |
| 13.11 | 0.0002 | 0.1 | 0.1 | 0.1 | 0.1 | 0.1 | 0.1 | 0.1 | 0.1 |
| 13.44 | 0.0017 | 1.5 | 0.6 | 1.5 | 0.6 | 1.5 | 0.9 | 1.5 | 1.3 |
| 13.65 | 0.0002 | 0.2 | 0.1 | 0.2 | 0.1 | 0.2 | 0.1 | 0.2 | 0.1 |
| 13.68 | 0.0007 | 0.7 | 0.2 | 0.7 | 0.3 | 0.6 | 0.4 | 0.6 | 0.6 |
| 13.87 | 0.0004 | 0.4 | 0.2 | 0.4 | 0.2 | 0.4 | 0.2 | 0.4 | 0.4 |
| 14.09 | 0.0002 | 0.2 | 0.1 | 0.2 | 0.1 | 0.2 | 0.1 | 0.2 | 0.1 |
| 14.15 | 0.0003 | 0.3 | 0.1 | 0.3 | 0.1 | 0.3 | 0.2 | 0.3 | 0.2 |
| 14.24 | 0.0004 | 0.4 | 0.1 | 0.4 | 0.2 | 0.4 | 0.2 | 0.4 | 0.3 |
| 14.43 | 0.0002 | 0.2 | 0.1 | 0.2 | 0.1 | 0.2 | 0.1 | 0.2 | 0.2 |
| 14.66 | 0.0002 | 0.2 | 0.1 | 0.2 | 0.1 | 0.2 | 0.1 | 0.2 | 0.2 |
| 14.82 | 0.0004 | 0.4 | 0.2 | 0.4 | 0.2 | 0.4 | 0.2 | 0.4 | 0.3 |
| 15.03 | 0.0004 | 0.4 | 0.2 | 0.4 | 0.2 | 0.4 | 0.2 | 0.4 | 0.3 |
| 15.07 | 0.0003 | 0.2 | 0.1 | 0.2 | 0.1 | 0.2 | 0.1 | 0.2 | 0.2 |
| 15.22 | 0.0010 | 1.0 | 0.4 | 1.0 | 0.4 | 1.0 | 0.5 | 0.9 | 0.8 |
| 15.34 | 0.0012 | 1.1 | 0.4 | 1.1 | 0.5 | 1.1 | 0.6 | 1.1 | 0.9 |
| 15.51 | 0.0018 | 1.7 | 0.7 | 1.7 | 0.7 | 1.7 | 0.9 | 1.6 | 1.4 |
| 15.59 | 0.0001 | 0.1 | 0.0 | 0.1 | 0.0 | 0.1 | 0.1 | 0.1 | 0.1 |
| 15.67 | 0.0004 | 0.4 | 0.2 | 0.4 | 0.2 | 0.4 | 0.2 | 0.4 | 0.3 |
| 15.84 | 0.0028 | 2.7 | 1.0 | 2.7 | 1.1 | 2.6 | 1.4 | 2.6 | 2.1 |
| 15.97 | 0.0016 | 1.5 | 0.6 | 1.5 | 0.6 | 1.5 | 0.8 | 1.4 | 1.2 |
| 16.07 | 0.0015 | 1.5 | 0.6 | 1.5 | 0.6 | 1.4 | 0.8 | 1.4 | 1.1 |
| 16.17 | 0.0013 | 1.2 | 0.5 | 1.2 | 0.5 | 1.2 | 0.6 | 1.2 | 1.0 |
| 16.56 | 0.0332 | 32.2 | 12.6 | 32.0 | 13.5 | 31.5 | 16.8 | 30.2 | 24.8 |
| 17.17 | 0.0193 | 18.8 | 7.4 | 18.7 | 7.9 | 18.4 | 9.7 | 17.6 | 14.2 |
| 17.98 | 0.0014 | 1.4 | 0.5 | 1.4 | 0.6 | 1.3 | 0.7 | 1.3 | 1.0 |
| 18.12 | 0.0207 | 20.5 | 8.2 | 20.4 | 8.7 | 20.0 | 10.5 | 19.0 | 15.1 |
| 20.20 | 0.0030 | 3.1 | 1.3 | 3.1 | 1.3 | 3.0 | 1.5 | 2.8 | 2.2 |
| 20.49 | 0.0001 | 0.1 | 0.0 | 0.1 | 0.0 | 0.1 | 0.1 | 0.1 | 0.1 |
| 20.61 | 0.0060 | 6.1 | 2.5 | 6.1 | 2.6 | 5.9 | 3.0 | 5.6 | 4.2 |
| 21.12 | 0.0002 | 0.2 | 0.1 | 0.2 | 0.1 | 0.2 | 0.1 | 0.2 | 0.2 |
| 22.11 | 0.0002 | 0.2 | 0.1 | 0.2 | 0.1 | 0.2 | 0.1 | 0.2 | 0.1 |
| 22.75 | 0.0002 | 0.2 | 0.1 | 0.2 | 0.1 | 0.2 | 0.1 | 0.2 | 0.1 |
| 23.05 | 0.0001 | 0.2 | 0.1 | 0.2 | 0.1 | 0.2 | 0.1 | 0.1 | 0.1 |
| 23.34 | 0.0002 | 0.2 | 0.1 | 0.2 | 0.1 | 0.2 | 0.1 | 0.2 | 0.1 |
| 23.85 | 0.0006 | 0.7 | 0.3 | 0.7 | 0.3 | 0.6 | 0.3 | 0.6 | 0.4 |
| 24.04 | 0.0002 | 0.2 | 0.1 | 0.2 | 0.1 | 0.2 | 0.1 | 0.2 | 0.1 |
| 24.58 | 0.0004 | 0.5 | 0.2 | 0.5 | 0.2 | 0.5 | 0.2 | 0.4 | 0.3 |
| 24.92 | 0.0002 | 0.2 | 0.1 | 0.2 | 0.1 | 0.2 | 0.1 | 0.2 | 0.1 |
| 25.60 | 0.0006 | 0.6 | 0.3 | 0.6 | 0.3 | 0.6 | 0.3 | 0.6 | 0.4 |
| 25.89 | 0.0002 | 0.2 | 0.1 | 0.2 | 0.1 | 0.2 | 0.1 | 0.2 | 0.1 |
| 26.42 | 0.0005 | 0.5 | 0.2 | 0.5 | 0.2 | 0.5 | 0.2 | 0.4 | 0.3 |
| 27.74 | 0.0003 | 0.4 | 0.2 | 0.4 | 0.2 | 0.4 | 0.2 | 0.3 | 0.2 |
| 28.17 | 0.0005 | 0.6 | 0.3 | 0.6 | 0.3 | 0.6 | 0.3 | 0.5 | 0.4 |
| 28.78 | 0.0007 | 0.7 | 0.3 | 0.7 | 0.3 | 0.7 | 0.4 | 0.7 | 0.4 |
| 29.04 | 0.0004 | 0.5 | 0.2 | 0.5 | 0.2 | 0.5 | 0.2 | 0.4 | 0.3 |
| 29.40 | 0.0001 | 0.2 | 0.1 | 0.2 | 0.1 | 0.1 | 0.1 | 0.1 | 0.1 |
| 30.09 | 0.0010 | 1.1 | 0.5 | 1.1 | 0.5 | 1.1 | 0.6 | 1.0 | 0.7 |
| 30.37 | 0.0003 | 0.3 | 0.2 | 0.3 | 0.2 | 0.3 | 0.2 | 0.3 | 0.2 |
| 30.59 | 0.0004 | 0.5 | 0.2 | 0.5 | 0.2 | 0.5 | 0.2 | 0.4 | 0.3 |
| 31.04 | 0.0002 | 0.2 | 0.1 | 0.2 | 0.1 | 0.2 | 0.1 | 0.2 | 0.1 |
| 31.29 | 0.0005 | 0.5 | 0.2 | 0.5 | 0.2 | 0.5 | 0.3 | 0.5 | 0.3 |
| 31.72 | 0.0006 | 0.6 | 0.3 | 0.6 | 0.3 | 0.6 | 0.3 | 0.6 | 0.4 |
| 31.87 | 0.0026 | 2.8 | 1.3 | 2.8 | 1.3 | 2.8 | 1.4 | 2.6 | 1.7 |
| 32.28 | 0.0006 | 0.7 | 0.3 | 0.7 | 0.3 | 0.6 | 0.3 | 0.6 | 0.4 |
| 32.58 | 0.0045 | 5.0 | 2.3 | 5.0 | 2.3 | 4.9 | 2.4 | 4.6 | 3.0 |
| 33.26 | 0.0027 | 3.0 | 1.4 | 3.0 | 1.4 | 3.0 | 1.5 | 2.8 | 1.8 |
| 33.77 | 0.0031 | 3.4 | 1.6 | 3.4 | 1.6 | 3.4 | 1.7 | 3.2 | 2.0 |
| 33.87 | 0.0018 | 2.0 | 0.9 | 2.0 | 0.9 | 2.0 | 1.0 | 1.9 | 1.2 |
| 34.25 | 0.0033 | 3.7 | 1.7 | 3.7 | 1.7 | 3.6 | 1.8 | 3.4 | 2.2 |
| 34.47 | 0.0014 | 1.6 | 0.7 | 1.6 | 0.7 | 1.6 | 0.8 | 1.5 | 0.9 |
| 34.79 | 0.0004 | 0.4 | 0.2 | 0.4 | 0.2 | 0.4 | 0.2 | 0.4 | 0.2 |
| 34.94 | 0.0005 | 0.5 | 0.3 | 0.5 | 0.3 | 0.5 | 0.3 | 0.5 | 0.3 |
| 35.09 | 0.0011 | 1.2 | 0.6 | 1.2 | 0.6 | 1.2 | 0.6 | 1.1 | 0.7 |
| 35.78 | 0.0068 | 7.7 | 3.6 | 7.7 | 3.6 | 7.6 | 3.8 | 7.2 | 4.5 |
| 36.31 | 0.0031 | 3.5 | 1.6 | 3.5 | 1.6 | 3.4 | 1.7 | 3.2 | 2.0 |
| 37.82 | 0.0706 | 80.8 | 37.9 | 80.7 | 38.0 | 79.7 | 39.6 | 75.1 | 46.7 |
| Sum | 0.2810 | 272.6 | 113.2 | 296.0 | 128.9 | 323.7 | 159.9 | 375.1 | 233.4 |

Both edges move into the gap, so its shift is minus their sum. A band isn't parabolic over the whole sphere, so the sum is repeated with every mass halved and doubled, and the larger change is its error bar.

| T (K) | Shift of the gap (meV) | With the masses halved | Doubled | Error bar |
| --- | --- | --- | --- | --- |
| 0 | −385.8 | −313.6 | −461.5 | 75.7 |
| 75 | −424.9 | −351.1 | −495.8 | 73.8 |
| 150 | −483.6 | −411.6 | −544.1 | 72.0 |
| 300 | −608.5 | −543.6 | −644.4 | 65.0 |

Fröhlich's coupling constant, the sum of s e²k/2ħω averaged over directions, is 32.58 for holes and 7.94 for electrons with these masses. The carriers' calculation uses its own bands' thermally averaged masses and one effective phonon, so its constants differ.

### Thermal expansion

The supercells keep the static lattice. In the calculation of compression and biaxial strain, VASP's relaxations under pressure changed this polymorph's gap by dE/d ln V = −2.79 eV. The calculation of thermal expansion and heat capacity works to first order in the phonons' Grüneisen tensors, in the structure search's learned potential, which isn't PET-MAD. It gave the volume's expansion coefficient, in 10⁻⁶/K, as 68.9 at 100 K, 81.6 at 200 K and 84.9 at 300 K. That is joined by straight lines from zero at 0 K and integrated. This leaves out the expansion by zero-point motion, and takes the cell to swell in the shape in which it shrinks under pressure.

| T (K) | ΔV/V | Shift of the gap (meV) |
| --- | --- | --- |
| 75 | 0.00194 | −2.79 eV × 0.00194 = −5.4 |
| 150 | 0.00705 | −2.79 eV × 0.00705 = −19.7 |
| 300 | 0.01929 | −2.79 eV × 0.01929 = −53.9 |

### Error bars and the sum

The sampling error is the standard error over the patterns. The error from the choice of levels is the difference from the wide groups' mean shifts, of −63.5 meV at 0 K, −93.4 meV at 75 K and −151.4 meV at 150 K. The error from the amplitudes is the shift times |1/√r − 1| at 0 K, and times |1/r − 1| above.

| T (K) | Sampling (meV) | Choice of levels (meV) | Supercell's size, by the wider groups (meV) | Amplitudes (meV) | In quadrature (meV) | DFT's restoring work over the harmonic one |
| --- | --- | --- | --- | --- | --- | --- |
| 0 | 7.0 | 50.1 | not tested | 1.5 | 50.6 | 1.03 |
| 75 | 6.9 | 61.2 | not tested | 21.5 | 65.2 | 1.16 |
| 150 | 10.3 | 80.6 | not tested | 67.0 | 105.3 | 1.41 |

The parts add up as follows, and their bars in quadrature.

| T (K) | In the supercell (meV) | By longer polar waves (meV) | By expansion (meV) | In all (meV) |
| --- | --- | --- | --- | --- |
| 0 | −114 ± 51 | −386 ± 76 | 0 | −500 ± 91 |
| 75 | −155 ± 65 | −425 ± 74 | −5 | −585 ± 98 |
| 150 | −232 ± 105 | −484 ± 72 | −20 | −736 ± 128 |
| 300, by classical dynamics | −399 ± 186 | −609 ± 65 | −54 | −1062 ± 197 |

Between 75 and 150 K the slope is (−736 − (−585))/75 = −2.013 meV/K. The patterns' own slopes in the supercell are −1.233, −1.041 and −0.823 meV/K, with a standard error of 0.118. The errors from the levels, the size and the amplitudes change between those temperatures by 0.259, 0.000 and 0.607 meV/K, and all four in quadrature give ±0.670 meV/K.

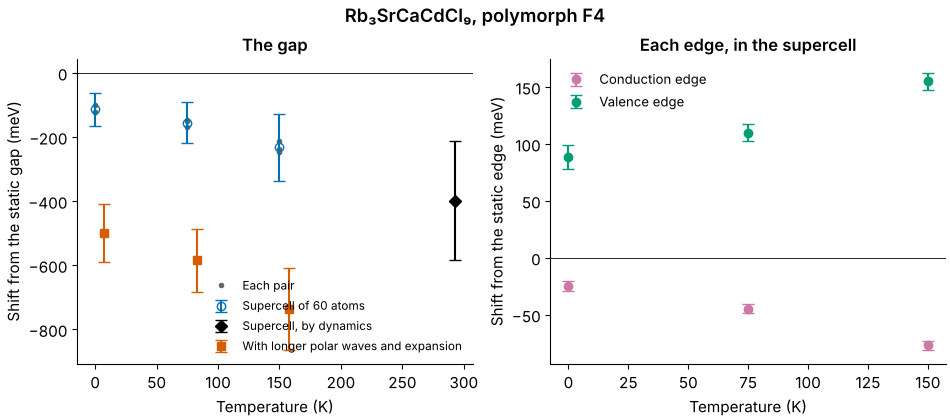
The gap's shift from its value with the atoms at rest, with its error bars (left), and each edge's shift in the main supercell, with its standard error (right). Points of one temperature are set a little apart. The diamond is measured from the potential's own structure at rest.

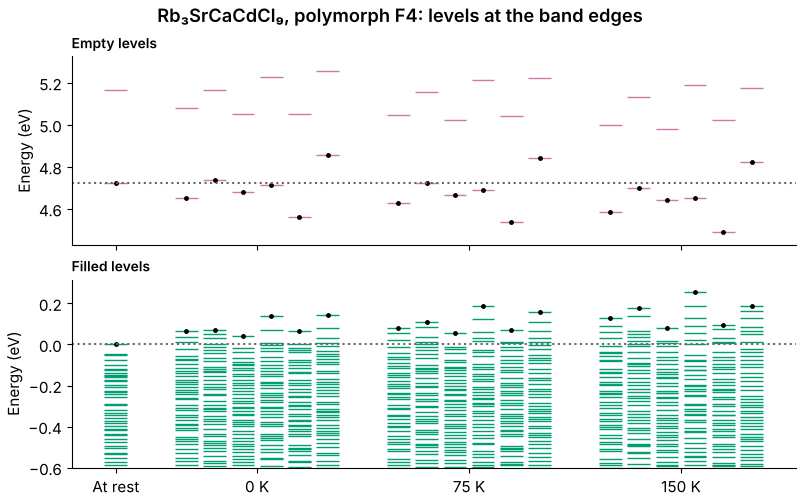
The levels at each band edge's wave vector in the main supercell, at rest and in each displaced arrangement that is used, measured from the highest filled level at rest. Black dots are the means that stand for the edges, and the dotted lines are those at rest.

### Limits

No bar covers the functional's error in the coupling, or the error of the expansion's part. Self-trapping and spin–orbit coupling are left out. Each edge is followed at one wave vector, and another may pass it.

The valence edge lies among many close levels, so its outermost ones pick out whichever sites the displacements favour. Reversal doesn't cancel that, and it grows with the supercell. Its wider group moves by +39, +49 and +74 meV, which that edge's standard errors don't cover, and the error from the choice of levels is one-sided, towards a smaller shift.

1 of the supercell's 177 modes are imaginary or under 0.25 THz in the potential. They are given no amplitude, so their part of the harmonic shift is missing and no bar covers it.

At 150 K DFT's restoring work is over 1.25 times the harmonic one. The amplitudes' error is then one-sided, towards a smaller shift.

The row by dynamics has 8 snapshots of the potential's anharmonic motion, in which DFT's energy above rest is 1.01 times the potential's and atoms lie up to 0.82 Å from their sites. It is measured from the potential's own structure, whose gap is 4.697 eV and on which DFT's root mean square force is 0.02 eV/Å. Its bar covers that gap's difference from DFT's structure's, sampling and the choice of levels. It lacks the supercell's zero-point motion, so it can't be set against the row at 0 K.

Fröhlich's coupling constant is 32.6 for holes and 7.9 for electrons, from the masses at the very edges and summed over all polar phonons (thermally averaged masses and one effective phonon, as used for mobility, give other values). The longer polar waves are taken only to lowest order, which no bar covers.

The longer polar waves' part is for a free electron and a free hole, and would be smaller for a bound pair. Its bar is from halving and doubling the masses.

The expansion by zero-point motion is left out.

Harmonic motion would pass 25 pm at 300 K, so no harmonic displacements were made above 150 K.

### Wall time and hardware

Phonons by finite displacements in PET-MAD, supercells of 60 atoms: 58 s of wall time on 16 virtual x86-64 CPUs (AMD EPYC), loading included
VASP, r²SCAN+rVV10, self-consistent supercell of 60 atoms: a median of 10 min of wall time each (5 to 77 over 19 runs, to the nearest minute), on 60 virtual x86-64 CPUs of shared hosts
VASP, r²SCAN+rVV10, snapshot of the dynamics in a supercell of 60 atoms: a median of 17 min of wall time each (7 to 47 over 9 runs, to the nearest minute), on 60 virtual x86-64 CPUs of shared hosts
Molecular dynamics in PET-MAD, 60 atoms, 3800 steps: 556 s of wall time on 16 virtual x86-64 CPUs (Intel(R) Xeon(R) Processor @ 2.80GHz), loading included

## Molecular dynamics of Rb3SrCaCdCl9, polymorph F4

Classical molecular dynamics in a learned interatomic potential, by velocity Verlet with stochastic rescaling of the velocities and of the cell, which sample the constant-temperature, constant-pressure ensemble. It asks whether the structure survives heat, where it melts, and how its atoms move. The nuclei are classical, which overstates the heat capacity and the expansion of light or stiffly bound atoms near room temperature, and understates their motion. The potential has no explicit electrons. The runs last tens of picoseconds in small boxes, so surviving them shows that nothing happens quickly, and says nothing of slow decomposition.

Polymorph F4 has several orderings. Those run were F4-294 (46%) and F4-1518 (21%), with the shares that they stand for at 300 K, by which the averages are weighted. No run is long enough for the orderings to come to equilibrium, so each keeps the one that it began with unless atoms are seen to move.

### Ordering F4-294

#### The box

Relaxed again in the learned potential, the cell has 60 atoms, with a = 10.415, b = 12.085 and c = 16.488 Å, α = 82.1°, β = 71.6° and γ = 64.5°. Its volume is 29.628 Å³ per atom, 1.0% less than in r²SCAN+rVV10. This is the smallest cell with its shortest edges, and all directions below refer to it.

| Atom | Element | x | y | z |
| --- | --- | --- | --- | --- |
| 1 | Cl | 0.8350 | 0.9960 | 0.8420 |
| 2 | Cl | 0.0075 | 0.0111 | 0.4919 |
| 3 | Cl | 0.1704 | 0.9888 | 0.1621 |
| 4 | Cl | 0.4315 | 0.7523 | 0.9986 |
| 5 | Cl | 0.7150 | 0.7570 | 0.7956 |
| 6 | Cl | 0.0739 | 0.7497 | 0.1195 |
| 7 | Cl | 0.1424 | 0.7499 | 0.3220 |
| 8 | Cl | 0.8369 | 0.7563 | 0.5475 |
| 9 | Cl | 0.1044 | 0.7521 | 0.6693 |
| 10 | Cl | 0.4159 | 0.5040 | 0.1662 |
| 11 | Cl | 0.0837 | 0.5017 | 0.8279 |
| 12 | Cl | 0.2527 | 0.4957 | 0.4993 |
| 13 | Cl | 0.1433 | 0.2569 | 0.4547 |
| 14 | Cl | 0.9362 | 0.2566 | 0.8861 |
| 15 | Cl | 0.5211 | 0.2531 | 0.3305 |
| 16 | Cl | 0.5440 | 0.2576 | 0.0109 |
| 17 | Cl | 0.2270 | 0.2441 | 0.6653 |
| 18 | Cl | 0.2770 | 0.2530 | 0.2153 |
| 19 | Cl | 0.3281 | 0.9983 | 0.8361 |
| 20 | Cl | 0.4957 | 0.9979 | 0.4992 |
| 21 | Cl | 0.6568 | 0.0156 | 0.1696 |
| 22 | Cl | 0.8105 | 0.7453 | 0.9982 |
| 23 | Cl | 0.1935 | 0.7521 | 0.8714 |
| 24 | Cl | 0.5016 | 0.7547 | 0.2093 |
| 25 | Cl | 0.7682 | 0.7545 | 0.3459 |
| 26 | Cl | 0.4117 | 0.7475 | 0.4582 |
| 27 | Cl | 0.4765 | 0.7615 | 0.6688 |
| 28 | Cl | 0.9118 | 0.5029 | 0.1706 |
| 29 | Cl | 0.5743 | 0.5163 | 0.8322 |
| 30 | Cl | 0.7420 | 0.5091 | 0.5090 |
| 31 | Cl | 0.6024 | 0.2480 | 0.5436 |
| 32 | Cl | 0.4770 | 0.2523 | 0.7809 |
| 33 | Cl | 0.8785 | 0.2598 | 0.3380 |
| 34 | Cl | 0.2046 | 0.2522 | 0.9938 |
| 35 | Cl | 0.8663 | 0.2535 | 0.6650 |
| 36 | Cl | 0.7973 | 0.2533 | 0.1236 |
| 37 | Ca | 0.2074 | 0.2524 | 0.8311 |
| 38 | Ca | 0.9565 | 0.7495 | 0.8336 |
| 39 | Ca | 0.3747 | 0.2485 | 0.4986 |
| 40 | Ca | 0.8696 | 0.2585 | 0.5019 |
| 41 | Rb | 0.8283 | 0.0067 | 0.3360 |
| 42 | Rb | 0.0092 | 0.9983 | 0.9989 |
| 43 | Rb | 0.6246 | 0.9994 | 0.6680 |
| 44 | Rb | 0.9122 | 0.5065 | 0.6687 |
| 45 | Rb | 0.2509 | 0.5078 | 0.9983 |
| 46 | Rb | 0.0817 | 0.5020 | 0.3323 |
| 47 | Rb | 0.3411 | 0.0035 | 0.3371 |
| 48 | Rb | 0.5019 | 0.9959 | 0.9995 |
| 49 | Rb | 0.1646 | 0.9985 | 0.6672 |
| 50 | Rb | 0.4197 | 0.5086 | 0.6641 |
| 51 | Rb | 0.7322 | 0.5064 | 0.0047 |
| 52 | Rb | 0.5748 | 0.5028 | 0.3298 |
| 53 | Sr | 0.1238 | 0.7541 | 0.4956 |
| 54 | Sr | 0.7841 | 0.7587 | 0.1717 |
| 55 | Sr | 0.7031 | 0.2545 | 0.8368 |
| 56 | Sr | 0.0442 | 0.2465 | 0.1656 |
| 57 | Cd | 0.2918 | 0.7476 | 0.1621 |
| 58 | Cd | 0.5347 | 0.2580 | 0.1694 |
| 59 | Cd | 0.6220 | 0.7514 | 0.5055 |
| 60 | Cd | 0.4531 | 0.7560 | 0.8344 |

It was repeated 2×2×1 times, which gives 240 atoms and a box 15.6 Å wide at its narrowest. The time step was 3 fs, set by the lightest atom.

#### Heating until it flows

Three independent runs began at 100 K and were heated at 20 K/ps at zero pressure, with the cell free to change size and shape. The first run's table has every element. Each row is a mean over 2 ps. An element's order is the projection of its 20 strongest Bragg amplitudes on those of the crystal at rest, Re Σ F(hkl) F₀(hkl)* / Σ |F₀(hkl)|². Vibration lowers it gently, and melting takes it to 0. Its move is the mean squared shift, in Å², of its atoms' mean positions since two rows before. The order counts as lost from where its mean over the atoms stays under 0.25, which sliding layers or turning groups can bring about too. The box flows from where every element's move stays over 1.5 Å².

| T (K) | Enthalpy (meV/atom) | V (Å³/atom) | Cl order | Ca order | Rb order | Sr order | Cd order | Mean order | Cl move | Ca move | Rb move | Sr move | Cd move |
| --- | --- | --- | --- | --- | --- | --- | --- | --- | --- | --- | --- | --- | --- |
| 120 | 0.0 | 29.971 | 0.78 | 0.99 | 0.93 | 0.99 | 0.99 | 0.85 | 0.00 | 0.00 | 0.00 | 0.00 | 0.00 |
| 160 | 8.5 | 29.903 | 0.74 | 0.99 | 0.92 | 0.99 | 0.99 | 0.82 | 0.01 | 0.00 | 0.01 | 0.00 | 0.00 |
| 199 | 18.4 | 30.035 | 0.71 | 0.98 | 0.91 | 0.99 | 0.98 | 0.80 | 0.02 | 0.00 | 0.01 | 0.00 | 0.00 |
| 239 | 30.5 | 30.330 | 0.66 | 0.98 | 0.90 | 0.98 | 0.98 | 0.77 | 0.02 | 0.00 | 0.01 | 0.00 | 0.00 |
| 279 | 40.6 | 30.337 | 0.65 | 0.98 | 0.89 | 0.98 | 0.98 | 0.76 | 0.13 | 0.00 | 0.06 | 0.01 | 0.00 |
| 319 | 49.5 | 30.436 | 0.61 | 0.97 | 0.89 | 0.98 | 0.98 | 0.74 | 0.08 | 0.00 | 0.04 | 0.00 | 0.00 |
| 358 | 59.3 | 30.489 | 0.60 | 0.97 | 0.88 | 0.97 | 0.97 | 0.73 | 0.08 | 0.00 | 0.04 | 0.00 | 0.00 |
| 398 | 72.6 | 30.552 | 0.66 | 0.97 | 0.87 | 0.97 | 0.97 | 0.77 | 0.18 | 0.00 | 0.05 | 0.00 | 0.00 |
| 438 | 82.2 | 30.570 | 0.66 | 0.96 | 0.85 | 0.97 | 0.97 | 0.76 | 0.16 | 0.00 | 0.04 | 0.00 | 0.00 |
| 478 | 100.1 | 30.907 | 0.64 | 0.96 | 0.87 | 0.97 | 0.97 | 0.75 | 0.11 | 0.01 | 0.05 | 0.01 | 0.01 |
| 518 | 103.2 | 30.690 | 0.62 | 0.96 | 0.85 | 0.97 | 0.96 | 0.74 | 0.10 | 0.00 | 0.04 | 0.01 | 0.01 |
| 557 | 114.1 | 30.914 | 0.62 | 0.96 | 0.84 | 0.96 | 0.96 | 0.73 | 0.34 | 0.01 | 0.06 | 0.01 | 0.01 |
| 597 | 125.5 | 31.167 | 0.60 | 0.95 | 0.82 | 0.96 | 0.96 | 0.71 | 0.35 | 0.01 | 0.08 | 0.01 | 0.01 |
| 637 | 136.5 | 31.171 | 0.60 | 0.95 | 0.81 | 0.95 | 0.95 | 0.71 | 0.07 | 0.00 | 0.04 | 0.01 | 0.01 |
| 677 | 152.6 | 31.310 | 0.61 | 0.94 | 0.81 | 0.95 | 0.94 | 0.72 | 0.17 | 0.01 | 0.04 | 0.01 | 0.01 |
| 716 | 164.5 | 31.821 | 0.60 | 0.93 | 0.81 | 0.95 | 0.93 | 0.71 | 0.14 | 0.01 | 0.05 | 0.01 | 0.01 |
| 756 | 174.1 | 32.041 | 0.62 | 0.93 | 0.78 | 0.95 | 0.93 | 0.71 | 0.14 | 0.01 | 0.05 | 0.01 | 0.02 |
| 796 | 175.2 | 31.757 | 0.63 | 0.93 | 0.77 | 0.94 | 0.92 | 0.72 | 0.16 | 0.01 | 0.05 | 0.01 | 0.01 |
| 836 | 181.2 | 31.892 | 0.60 | 0.94 | 0.78 | 0.94 | 0.92 | 0.70 | 0.13 | 0.01 | 0.06 | 0.01 | 0.02 |
| 876 | 197.6 | 32.132 | 0.61 | 0.93 | 0.77 | 0.94 | 0.92 | 0.71 | 0.24 | 0.01 | 0.05 | 0.01 | 0.02 |
| 915 | 210.8 | 32.368 | 0.60 | 0.92 | 0.77 | 0.94 | 0.90 | 0.70 | 0.16 | 0.01 | 0.06 | 0.01 | 0.02 |
| 955 | 230.2 | 32.292 | 0.60 | 0.91 | 0.74 | 0.92 | 0.92 | 0.69 | 0.11 | 0.01 | 0.05 | 0.02 | 0.02 |
| 995 | 237.2 | 32.229 | 0.60 | 0.92 | 0.74 | 0.93 | 0.90 | 0.69 | 0.20 | 0.01 | 0.08 | 0.02 | 0.04 |
| 1035 | 237.2 | 32.147 | 0.56 | 0.89 | 0.74 | 0.91 | 0.89 | 0.66 | 0.18 | 0.01 | 0.05 | 0.02 | 0.03 |
| 1074 | 254.6 | 32.565 | 0.56 | 0.90 | 0.74 | 0.91 | 0.88 | 0.66 | 0.11 | 0.01 | 0.08 | 0.02 | 0.03 |
| 1114 | 271.1 | 32.302 | 0.57 | 0.90 | 0.71 | 0.90 | 0.90 | 0.66 | 0.17 | 0.01 | 0.07 | 0.02 | 0.05 |
| 1154 | 279.7 | 32.255 | 0.56 | 0.90 | 0.72 | 0.91 | 0.89 | 0.66 | 0.15 | 0.02 | 0.08 | 0.02 | 0.03 |
| 1194 | 288.9 | 33.126 | 0.53 | 0.89 | 0.72 | 0.91 | 0.87 | 0.64 | 0.18 | 0.01 | 0.07 | 0.02 | 0.05 |
| 1234 | 325.6 | 34.216 | 0.52 | 0.87 | 0.68 | 0.90 | 0.85 | 0.62 | 0.14 | 0.02 | 0.08 | 0.02 | 0.04 |
| 1273 | 333.1 | 34.156 | 0.51 | 0.86 | 0.68 | 0.88 | 0.83 | 0.61 | 0.14 | 0.03 | 0.09 | 0.04 | 0.06 |
| 1313 | 346.5 | 33.875 | 0.49 | 0.84 | 0.65 | 0.88 | 0.81 | 0.59 | 0.17 | 0.03 | 0.13 | 0.03 | 0.09 |
| 1353 | 356.4 | 33.849 | 0.46 | 0.83 | 0.65 | 0.84 | 0.80 | 0.57 | 0.50 | 0.03 | 0.12 | 0.05 | 0.09 |
| 1393 | 365.8 | 34.350 | 0.45 | 0.81 | 0.63 | 0.87 | 0.76 | 0.56 | 0.90 | 0.04 | 0.15 | 0.06 | 0.15 |
| 1433 | 372.6 | 33.777 | 0.47 | 0.85 | 0.65 | 0.87 | 0.80 | 0.58 | 1.38 | 0.04 | 0.13 | 0.05 | 0.14 |
| 1472 | 396.2 | 34.329 | 0.39 | 0.78 | 0.59 | 0.81 | 0.69 | 0.50 | 1.76 | 0.09 | 0.20 | 0.09 | 0.27 |
| 1512 | 423.3 | 34.900 | 0.37 | 0.75 | 0.56 | 0.75 | 0.69 | 0.48 | 1.92 | 0.10 | 0.24 | 0.18 | 0.23 |
| 1552 | 448.3 | 35.924 | 0.28 | 0.62 | 0.47 | 0.67 | 0.60 | 0.38 | 2.16 | 0.28 | 0.55 | 0.41 | 0.54 |
| 1592 | 483.3 | 38.124 | 0.14 | 0.37 | 0.29 | 0.42 | 0.42 | 0.22 | 5.65 | 1.02 | 2.17 | 3.51 | 1.89 |
| 1631 | 516.2 | 39.730 | 0.02 | 0.04 | 0.03 | 0.07 | 0.03 | 0.03 | 15.54 | 6.71 | 11.89 | 14.17 | 10.59 |
| 1671 | 540.6 | 42.243 | 0.00 | -0.02 | -0.01 | 0.03 | 0.02 | 0.00 | 20.71 | 12.66 | 23.13 | 12.51 | 13.82 |
| 1711 | 575.1 | 42.897 | 0.01 | 0.02 | 0.01 | 0.03 | 0.01 | 0.01 | 18.58 | 12.71 | 17.90 | 11.43 | 12.97 |
| 1751 | 591.0 | 43.150 | 0.00 | -0.03 | -0.01 | 0.00 | 0.00 | -0.01 | 20.03 | 15.34 | 22.64 | 12.68 | 14.13 |
| 1791 | 601.6 | 43.988 | 0.01 | 0.01 | 0.00 | 0.01 | 0.04 | 0.01 | 23.91 | 17.84 | 28.95 | 13.78 | 14.36 |

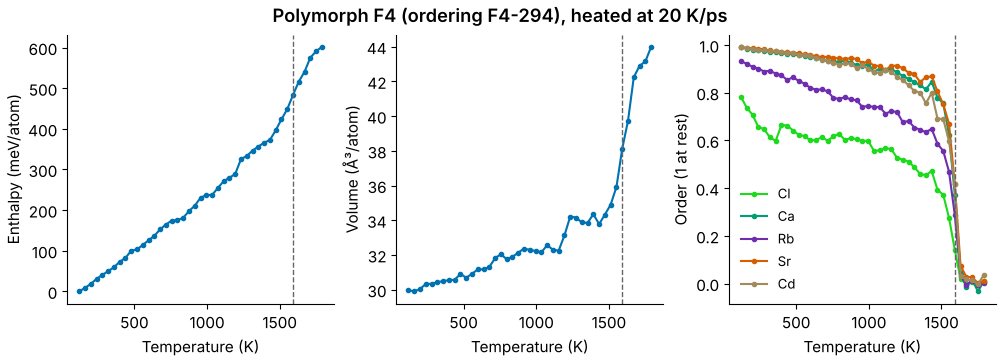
The enthalpy (from the first point), volume and each element's order as polymorph F4 (ordering F4-294) is heated at 20 K/ps in the learned potential. The dashed line, at 1592 K, is where the order's mean over the atoms falls under 0.25 for good.

Heated at 20 K/ps, the crystal lost its order at about 1592 K, and all its atoms flowed from about 1631 K. A perfect crystal with no surface superheats at this rate, so it would melt below where it flowed.

Another run, with the order's mean over the atoms, and the least move among the elements:

| T (K) | Enthalpy (meV/atom) | V (Å³/atom) | Mean order | Move |
| --- | --- | --- | --- | --- |
| 120 | 0.0 | 29.980 | 0.83 | 0.00 |
| 160 | 10.6 | 30.140 | 0.77 | 0.00 |
| 199 | 20.0 | 30.087 | 0.75 | 0.00 |
| 239 | 29.3 | 30.210 | 0.74 | 0.00 |
| 279 | 38.3 | 30.252 | 0.74 | 0.00 |
| 319 | 47.6 | 30.291 | 0.75 | 0.00 |
| 358 | 61.4 | 30.405 | 0.74 | 0.00 |
| 398 | 74.5 | 30.569 | 0.74 | 0.00 |
| 438 | 83.0 | 30.238 | 0.73 | 0.00 |
| 478 | 93.9 | 30.545 | 0.75 | 0.00 |
| 518 | 104.0 | 30.934 | 0.77 | 0.00 |
| 557 | 117.2 | 31.139 | 0.76 | 0.00 |
| 597 | 127.4 | 31.324 | 0.76 | 0.00 |
| 637 | 144.2 | 31.502 | 0.72 | 0.01 |
| 677 | 149.7 | 31.537 | 0.74 | 0.01 |
| 716 | 159.9 | 31.461 | 0.73 | 0.01 |
| 756 | 167.4 | 31.402 | 0.73 | 0.01 |
| 796 | 173.7 | 31.747 | 0.73 | 0.01 |
| 836 | 189.3 | 31.982 | 0.72 | 0.01 |
| 876 | 205.3 | 31.946 | 0.71 | 0.01 |
| 915 | 208.3 | 31.938 | 0.69 | 0.01 |
| 955 | 225.7 | 32.139 | 0.69 | 0.01 |
| 995 | 230.9 | 32.240 | 0.69 | 0.01 |
| 1035 | 244.8 | 32.573 | 0.66 | 0.01 |
| 1074 | 262.2 | 32.996 | 0.66 | 0.02 |
| 1114 | 278.0 | 32.713 | 0.66 | 0.01 |
| 1154 | 282.0 | 32.557 | 0.64 | 0.02 |
| 1194 | 292.9 | 32.791 | 0.64 | 0.03 |
| 1234 | 321.2 | 33.801 | 0.59 | 0.03 |
| 1273 | 333.5 | 33.826 | 0.60 | 0.02 |
| 1313 | 334.4 | 33.884 | 0.61 | 0.04 |
| 1353 | 340.6 | 33.555 | 0.60 | 0.02 |
| 1393 | 359.0 | 33.805 | 0.57 | 0.05 |
| 1433 | 381.2 | 34.793 | 0.52 | 0.05 |
| 1472 | 399.7 | 35.069 | 0.51 | 0.07 |
| 1512 | 422.2 | 35.326 | 0.41 | 0.36 |
| 1552 | 452.2 | 36.323 | 0.31 | 1.41 |
| 1592 | 497.5 | 38.202 | 0.08 | 3.20 |
| 1631 | 534.5 | 40.022 | 0.02 | 8.15 |
| 1671 | 553.2 | 41.386 | 0.01 | 9.50 |
| 1711 | 572.3 | 41.922 | 0.01 | 10.51 |
| 1751 | 563.2 | 42.098 | 0.00 | 14.58 |

Another run, with the order's mean over the atoms, and the least move among the elements:

| T (K) | Enthalpy (meV/atom) | V (Å³/atom) | Mean order | Move |
| --- | --- | --- | --- | --- |
| 120 | 0.0 | 29.955 | 0.87 | 0.00 |
| 160 | 8.5 | 29.996 | 0.81 | 0.00 |
| 199 | 18.7 | 30.148 | 0.77 | 0.00 |
| 239 | 28.3 | 30.184 | 0.75 | 0.00 |
| 279 | 40.5 | 30.146 | 0.74 | 0.00 |
| 319 | 54.2 | 30.370 | 0.73 | 0.00 |
| 358 | 61.4 | 30.519 | 0.74 | 0.00 |
| 398 | 71.1 | 30.422 | 0.74 | 0.00 |
| 438 | 82.7 | 30.625 | 0.76 | 0.00 |
| 478 | 91.7 | 30.653 | 0.78 | 0.00 |
| 518 | 105.0 | 30.778 | 0.76 | 0.00 |
| 557 | 122.2 | 31.166 | 0.74 | 0.00 |
| 597 | 127.9 | 31.060 | 0.72 | 0.00 |
| 637 | 133.9 | 31.103 | 0.72 | 0.01 |
| 677 | 143.2 | 31.022 | 0.70 | 0.01 |
| 716 | 153.8 | 31.246 | 0.73 | 0.01 |
| 756 | 173.8 | 31.566 | 0.72 | 0.01 |
| 796 | 177.7 | 31.813 | 0.71 | 0.01 |
| 836 | 187.4 | 31.660 | 0.71 | 0.01 |
| 876 | 193.0 | 31.857 | 0.71 | 0.01 |
| 915 | 207.6 | 32.043 | 0.69 | 0.01 |
| 955 | 233.3 | 32.590 | 0.68 | 0.01 |
| 995 | 232.9 | 32.534 | 0.67 | 0.01 |
| 1035 | 248.6 | 31.914 | 0.66 | 0.01 |
| 1074 | 254.1 | 32.141 | 0.66 | 0.01 |
| 1114 | 264.6 | 32.370 | 0.67 | 0.02 |
| 1154 | 282.6 | 32.703 | 0.65 | 0.02 |
| 1194 | 311.5 | 33.188 | 0.62 | 0.02 |
| 1234 | 312.8 | 33.076 | 0.62 | 0.02 |
| 1273 | 319.6 | 33.730 | 0.63 | 0.03 |
| 1313 | 331.3 | 33.653 | 0.60 | 0.04 |
| 1353 | 332.9 | 32.995 | 0.62 | 0.02 |
| 1393 | 341.2 | 33.402 | 0.61 | 0.04 |
| 1433 | 372.7 | 33.977 | 0.58 | 0.03 |
| 1472 | 396.3 | 34.573 | 0.53 | 0.05 |
| 1512 | 392.7 | 34.421 | 0.50 | 0.06 |
| 1552 | 451.0 | 35.471 | 0.43 | 0.13 |
| 1592 | 459.3 | 36.148 | 0.41 | 0.27 |
| 1631 | 489.4 | 37.197 | 0.33 | 0.39 |
| 1671 | 538.3 | 38.377 | 0.10 | 3.48 |
| 1711 | 544.8 | 39.789 | 0.00 | 7.23 |
| 1751 | 570.9 | 41.277 | 0.00 | 15.70 |
| 1791 | 582.0 | 42.456 | 0.00 | 13.59 |
| 1830 | 613.1 | 45.102 | 0.00 | 17.25 |

Read in the same way, the runs give:

| Run | Order lost (K) | Flows (K) |
| --- | --- | --- |
| 1 | 1592 | 1631 |
| 2 | 1592 | 1592 |
| 3 | 1671 | 1671 |

Over 3 independent heating runs the order was lost at 1618 ± 27 K. That error is the runs' scatter, and leaves out the potential's own. It is the standard error of the mean, or half the step between rows if that is larger.

#### The crystal beside its own melt

A second copy of the box was melted, and cooled to 1150 K. That melt and the crystal were each followed there for 8 ps at zero pressure. The enthalpy is from the crystal at rest. Errors are from five blocks, and are doubled, since blocks so short are correlated.

|  | Enthalpy (meV/atom) | V (Å³/atom) |
| --- | --- | --- |
| Crystal | 315.3 ± 4.3 | 33.047 ± 0.250 |
| Melt | 417.1 ± 8.5 | 39.635 ± 0.818 |

So the heat of melting at that temperature is 417.1 − 315.3 = 102 ± 10 meV per atom, and the volume changes by 39.635/33.047 − 1 = 20%. A melt that is thick at that temperature may not have had time to settle, which those errors leave out.

A surface takes away the barrier to melting, so such a melt was stacked on a slab of the crystal 43.5 Å thick, cut across the b axis where that leaves the least dipole. That gave 720 atoms, 71.6 Å long, with two interfaces of 356 Å². Copies settled for 4 ps at each temperature and then ran for 40 ps at zero pressure. Melting takes up heat and freezing gives it out, so the enthalpy shows which side grows. The table has it in meV per atom, from the mean of each run's first three values.

| Time (ps) | 910 K | 1030 K | 1140 K | 1260 K | 1370 K | 1480 K |
| --- | --- | --- | --- | --- | --- | --- |
| 1 | 6.1 | -3.1 | 2.2 | -6.4 | -9.3 | -14.3 |
| 3 | -1.0 | 1.5 | -0.8 | 4.6 | 1.3 | -0.9 |
| 5 | -5.1 | 1.6 | -1.5 | 1.8 | 8.1 | 15.1 |
| 7 | -6.0 | -1.0 | -0.1 | 5.4 | 18.0 | 18.8 |
| 9 | -3.1 | -0.4 | 7.3 | 3.2 | 24.9 | 34.0 |
| 11 | -6.5 | -2.0 | 9.1 | 7.5 | 27.1 | 40.8 |
| 13 | -12.2 | -0.4 | 16.0 | 10.1 | 31.6 | 40.7 |
| 15 | -9.1 | -1.1 | 2.6 | 13.9 | 37.1 | 45.5 |
| 17 | -2.3 | -2.2 | 6.2 | 13.6 | 37.0 | 55.1 |
| 19 | -5.9 | -5.1 | 9.0 | 21.8 | 45.2 | 42.2 |
| 21 | -2.5 | -8.0 | 7.9 | 14.4 | 40.0 | 47.7 |
| 23 | -5.5 | -5.4 | 9.7 | 8.4 | 43.3 | 45.8 |
| 25 | -7.1 | 3.2 | 16.2 | 22.3 | 35.2 | 50.7 |
| 27 | -9.2 | 3.7 | 13.8 | 21.3 | 40.1 | 57.1 |
| 29 | -11.9 | 2.1 | 12.1 | 26.1 | 45.6 | 54.0 |
| 31 | -1.7 | -2.7 | 16.5 | 33.3 | 52.1 | 56.9 |
| 33 | -5.2 | 1.8 | 15.1 | 27.3 | 55.8 | 51.5 |
| 35 | -7.0 | 4.9 | 16.5 | 35.2 | 57.5 | 56.0 |
| 37 | -9.1 | 5.9 | 17.9 | 28.0 | 62.2 | 46.5 |
| 39 | -10.1 | 3.0 | 24.7 | 38.9 | 55.0 | 39.8 |

The mean of the last three values, over the heat of melting of 102 meV per atom, is the run's rise, which is about the share of the box that melted between those times. It misses what melted sooner, so it can be small in a hot run whose slab has gone. Its error is from the scatter between successive values, taken 1.6 times since they are correlated. The table also gives the share of each element's atoms in the slab that ended within 1.5 Å of where they began, and the share of the melt's atoms within 0.7 Å of the crystal's lattice, carried on beyond its faces, at the start and at the end. A run melts if its rise is over 6% and over twice its error. If instead no element kept 30% of its places, its slab counts as gone, by melting while it settled, provided that a colder run melted. Otherwise it has only left its places, as sliding would do too. It grows if half the melt ends on the lattice, or if the enthalpy fell by 6% and the share on the lattice rose by 10 points, since a cold melt also gives out heat by relaxing.

| T (K) | Rise (%) | Cl kept (%) | Ca kept (%) | Rb kept (%) | Sr kept (%) | Cd kept (%) | Melt on the lattice (%) | Verdict |
| --- | --- | --- | --- | --- | --- | --- | --- | --- |
| 910 | -9 ± 4 | 88 | 100 | 96 | 100 | 100 | 4 to 9 | steady |
| 1030 | 4 ± 3 | 86 | 97 | 96 | 94 | 97 | 5 to 4 | steady |
| 1140 | 19 ± 4 | 70 | 88 | 81 | 84 | 81 | 5 to 2 | melts |
| 1260 | 33 ± 6 | 21 | 47 | 30 | 34 | 38 | 1 to 2 | melts |
| 1370 | 57 ± 5 | 0 | 0 | 1 | 3 | 3 | 3 to 2 | melts |
| 1480 | 47 ± 7 | 0 | 0 | 0 | 0 | 0 | 2 to 2 | melts |

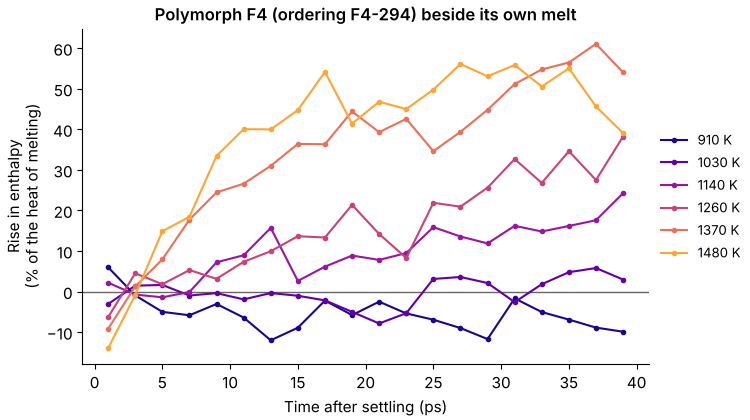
The enthalpy of a box of polymorph F4 (ordering F4-294) and its melt against time, at 6 temperatures, from each run's start and as a share of the heat of melting. A rising line is melting, and a falling one is growth or a relaxing melt. A level line is a slab that neither melts nor grows, or one that has already gone.

Beside its own melt it melted from 1140 K, and at 1030 K did not clearly melt in 40 ps. It was never seen to grow, so the melting point may be well below 1140 K, and below runs in which the slab stood. A complex crystal grows far more slowly than it melts, and a slab this thin can melt a little below the bulk. This is melting to a liquid of the same composition, and a real sample may first split into other compounds, which takes longer than any of these runs.

#### Runs at fixed temperatures

Independent runs began from the crystal at rest. Each settled for 10 ps and was measured for 20 ps at zero pressure, and then ran for 20 ps in its mean cell with a weak thermostat, so that the vibrations are undisturbed. The temperatures were chosen from the runs above. The enthalpy is measured from the crystal at rest, and errors are from five blocks.

| T set (K) | T found (K) | Enthalpy (meV/atom) | V (Å³/atom) | a (Å) | b (Å) | c (Å) | α (°) | β (°) | γ (°) |
| --- | --- | --- | --- | --- | --- | --- | --- | --- | --- |
| 300 | 300 | 74.0 ± 0.4 | 30.303 ± 0.031 | 10.601 ± 0.024 | 11.900 ± 0.025 | 16.918 ± 0.023 | 82.19 ± 0.13 | 71.46 ± 0.13 | 63.98 ± 0.10 |
| 500 | 503 | 130.9 ± 0.5 | 30.920 ± 0.055 | 10.685 ± 0.023 | 12.009 ± 0.015 | 16.994 ± 0.014 | 81.86 ± 0.07 | 71.59 ± 0.19 | 63.74 ± 0.19 |
| 675 | 680 | 179.6 ± 1.4 | 31.398 ± 0.054 | 10.752 ± 0.010 | 12.057 ± 0.009 | 17.087 ± 0.013 | 81.77 ± 0.14 | 71.89 ± 0.21 | 63.50 ± 0.14 |
| 850 | 841 | 224.2 ± 1.1 | 31.919 ± 0.067 | 10.797 ± 0.030 | 12.180 ± 0.043 | 17.176 ± 0.034 | 80.90 ± 0.17 | 71.61 ± 0.15 | 63.37 ± 0.18 |
| 1050 | 1053 | 284.2 ± 2.9 | 32.618 ± 0.095 | 10.869 ± 0.018 | 12.232 ± 0.022 | 17.343 ± 0.037 | 81.63 ± 0.24 | 72.01 ± 0.16 | 63.21 ± 0.08 |

A run that is still changing shows a drift. These are successive tenths of each measured stretch, as the enthalpy in meV per atom and V in Å³ per atom.

| Tenth | 300 K | 500 K | 675 K | 850 K | 1050 K |
| --- | --- | --- | --- | --- | --- |
| 1 | 74.8, 30.225 | 129.7, 30.781 | 178.7, 31.346 | 223.4, 31.767 | 288.4, 32.844 |
| 2 | 72.4, 30.348 | 132.0, 30.825 | 175.6, 31.550 | 229.9, 32.187 | 283.5, 32.475 |
| 3 | 74.6, 30.380 | 131.6, 31.243 | 179.1, 31.310 | 223.8, 32.158 | 278.2, 32.386 |
| 4 | 73.7, 30.341 | 126.4, 30.780 | 183.0, 31.322 | 223.5, 31.984 | 284.8, 32.147 |
| 5 | 73.2, 30.235 | 131.1, 30.822 | 178.0, 31.381 | 227.0, 31.988 | 287.1, 32.424 |
| 6 | 77.4, 30.308 | 131.8, 30.713 | 174.1, 31.319 | 226.8, 31.655 | 301.7, 33.183 |
| 7 | 76.3, 30.274 | 129.8, 31.006 | 183.5, 31.313 | 226.5, 32.045 | 284.1, 32.832 |
| 8 | 69.7, 30.156 | 132.1, 31.027 | 184.8, 31.859 | 215.7, 31.995 | 279.9, 32.364 |
| 9 | 73.6, 30.367 | 129.1, 30.972 | 177.1, 31.255 | 216.9, 31.804 | 273.1, 32.841 |
| 10 | 74.7, 30.399 | 135.5, 31.029 | 182.3, 31.331 | 228.3, 31.612 | 281.5, 32.680 |

Straight lines were put through the runs at 300 and 500 K. They take the two coldest runs, and further ones for as long as the framework stands, no element diffuses and the relaxed frame stays within 3 meV per atom of the coldest's (below). A line's slope is Σ (T − T̄) y / Σ (T − T̄)², where T is the temperature found and Σ (T − T̄)² = 20604 K². With y = ln V, the volume's expansion is 2.044/20604 = 99 ± 10 × 10⁻⁶/K. The same for a, b and c gives 39 ± 15, 45 ± 12 and 22 ± 8 × 10⁻⁶/K. With y the enthalpy in meV, the heat capacity is 5773/20604 = 0.2802 meV/K per atom, or 3.25 ± 0.04 k. The errors are from the blocks' errors, or from the points' scatter about the line where that is larger. These are means over that range with classical nuclei, and a classical harmonic crystal has exactly 3 k.

#### Whether it survives

The last frame of each run was relaxed at 0 K, cell and all. A crystal that only vibrated returns to its starting energy, one that gathered defects ends above it, and an end below it is a lower structure or distortion that this box can hold. The framework counts as standing if the order's mean over the atoms is over 0.2 and some element's is over 0.3.

| T (K) | Cl order | Ca order | Rb order | Sr order | Cd order | Mean order | Relaxed energy (meV/atom) | Relaxed V (Å³/atom) | Atoms off their sites |
| --- | --- | --- | --- | --- | --- | --- | --- | --- | --- |
| 300 | 0.66 | 0.97 | 0.88 | 0.98 | 0.97 | 0.77 | -7.1 | 29.451 | 57 Cl |
| 500 | 0.66 | 0.96 | 0.85 | 0.97 | 0.96 | 0.76 | -7.1 | 29.450 | 55 Cl |
| 675 | 0.64 | 0.94 | 0.82 | 0.95 | 0.94 | 0.73 | -3.6 | 29.596 | 68 Cl |
| 850 | 0.61 | 0.92 | 0.78 | 0.93 | 0.93 | 0.71 | -3.2 | 29.640 | 89 Cl |
| 1050 | 0.58 | 0.91 | 0.73 | 0.92 | 0.90 | 0.68 | -3.3 | 29.610 | 72 Cl |

The framework stood for 50 ps at 300, 500, 675, 850 and 1050 K. That from 500 K ended 7.1 meV per atom below the starting structure, with 55 atoms more than 0.7 Å from any starting site of their element, and 300, 675, 850 and 1050 K gave a lower state too. Most Cl atoms were at some time over 1 Å from their first site at 500, 675, 850 and 1050 K, though no D was resolved. Wide swings, groups that turn or tilt, and a few hops can each do that. No element's own diffusion was resolved while the framework stood.

#### Thermal motion

The atoms' paths were followed over the last 40 ps of each run.

The mean squared displacement of Cl, in Å²:

| Time (ps) | 300 K | 500 K | 675 K | 850 K | 1050 K |
| --- | --- | --- | --- | --- | --- |
| 0.05 | 0.047 | 0.079 | 0.105 | 0.133 | 0.165 |
| 0.10 | 0.125 | 0.215 | 0.289 | 0.366 | 0.456 |
| 0.15 | 0.186 | 0.329 | 0.445 | 0.559 | 0.702 |
| 0.26 | 0.232 | 0.436 | 0.594 | 0.752 | 0.956 |
| 0.46 | 0.261 | 0.508 | 0.683 | 0.867 | 1.099 |
| 0.77 | 0.237 | 0.483 | 0.665 | 0.857 | 1.062 |
| 1.33 | 0.204 | 0.494 | 0.688 | 0.876 | 1.024 |
| 2.29 | 0.225 | 0.551 | 0.739 | 0.933 | 1.058 |
| 3.98 | 0.221 | 0.599 | 0.718 | 0.923 | 1.068 |
| 6.02 | 0.223 | 0.639 | 0.751 | 0.933 | 1.066 |
| 8.01 | 0.227 | 0.697 | 0.760 | 0.934 | 1.070 |
| 10.00 | 0.222 | 0.720 | 0.729 | 0.942 | 1.050 |
| 11.98 | 0.233 | 0.688 | 0.818 | 0.886 | 1.048 |
| 13.97 | 0.229 | 0.709 | 0.770 | 0.951 | 1.031 |
| 16.01 | 0.229 | 0.746 | 0.830 | 0.906 | 1.045 |

The mean squared displacement of Ca, in Å²:

| Time (ps) | 300 K | 500 K | 675 K | 850 K | 1050 K |
| --- | --- | --- | --- | --- | --- |
| 0.05 | 0.036 | 0.060 | 0.080 | 0.103 | 0.128 |
| 0.10 | 0.063 | 0.108 | 0.149 | 0.199 | 0.257 |
| 0.15 | 0.069 | 0.117 | 0.161 | 0.217 | 0.287 |
| 0.26 | 0.088 | 0.144 | 0.196 | 0.260 | 0.347 |
| 0.46 | 0.100 | 0.165 | 0.216 | 0.283 | 0.391 |
| 0.77 | 0.091 | 0.147 | 0.190 | 0.257 | 0.353 |
| 1.33 | 0.073 | 0.128 | 0.179 | 0.235 | 0.319 |
| 2.29 | 0.081 | 0.134 | 0.184 | 0.247 | 0.327 |
| 3.98 | 0.079 | 0.130 | 0.178 | 0.242 | 0.332 |
| 6.02 | 0.081 | 0.131 | 0.179 | 0.249 | 0.316 |
| 8.01 | 0.082 | 0.135 | 0.192 | 0.256 | 0.329 |
| 10.00 | 0.077 | 0.134 | 0.176 | 0.254 | 0.331 |
| 11.98 | 0.086 | 0.129 | 0.186 | 0.244 | 0.356 |
| 13.97 | 0.085 | 0.139 | 0.170 | 0.259 | 0.363 |
| 16.01 | 0.084 | 0.143 | 0.182 | 0.251 | 0.331 |

The mean squared displacement of Rb, in Å²:

| Time (ps) | 300 K | 500 K | 675 K | 850 K | 1050 K |
| --- | --- | --- | --- | --- | --- |
| 0.05 | 0.022 | 0.038 | 0.051 | 0.064 | 0.079 |
| 0.10 | 0.080 | 0.138 | 0.182 | 0.230 | 0.283 |
| 0.15 | 0.154 | 0.271 | 0.358 | 0.451 | 0.556 |
| 0.26 | 0.292 | 0.527 | 0.697 | 0.884 | 1.089 |
| 0.46 | 0.378 | 0.693 | 0.886 | 1.127 | 1.386 |
| 0.77 | 0.274 | 0.492 | 0.590 | 0.737 | 0.939 |
| 1.33 | 0.246 | 0.495 | 0.643 | 0.818 | 1.001 |
| 2.29 | 0.271 | 0.502 | 0.645 | 0.811 | 1.028 |
| 3.98 | 0.265 | 0.511 | 0.636 | 0.812 | 0.989 |
| 6.02 | 0.272 | 0.518 | 0.657 | 0.796 | 1.001 |
| 8.01 | 0.271 | 0.525 | 0.640 | 0.826 | 1.041 |
| 10.00 | 0.259 | 0.532 | 0.639 | 0.819 | 1.042 |
| 11.98 | 0.279 | 0.514 | 0.669 | 0.805 | 0.988 |
| 13.97 | 0.256 | 0.531 | 0.632 | 0.789 | 1.015 |
| 16.01 | 0.276 | 0.499 | 0.686 | 0.845 | 1.004 |

The mean squared displacement of Sr, in Å²:

| Time (ps) | 300 K | 500 K | 675 K | 850 K | 1050 K |
| --- | --- | --- | --- | --- | --- |
| 0.05 | 0.019 | 0.033 | 0.044 | 0.058 | 0.068 |
| 0.10 | 0.052 | 0.089 | 0.123 | 0.161 | 0.193 |
| 0.15 | 0.074 | 0.127 | 0.177 | 0.236 | 0.286 |
| 0.26 | 0.093 | 0.152 | 0.211 | 0.282 | 0.354 |
| 0.46 | 0.111 | 0.183 | 0.247 | 0.324 | 0.410 |
| 0.77 | 0.104 | 0.163 | 0.211 | 0.276 | 0.358 |
| 1.33 | 0.075 | 0.132 | 0.190 | 0.248 | 0.319 |
| 2.29 | 0.091 | 0.146 | 0.200 | 0.258 | 0.337 |
| 3.98 | 0.082 | 0.147 | 0.192 | 0.266 | 0.331 |
| 6.02 | 0.091 | 0.141 | 0.201 | 0.256 | 0.340 |
| 8.01 | 0.089 | 0.150 | 0.199 | 0.280 | 0.339 |
| 10.00 | 0.086 | 0.156 | 0.187 | 0.268 | 0.330 |
| 11.98 | 0.094 | 0.142 | 0.204 | 0.248 | 0.346 |
| 13.97 | 0.084 | 0.137 | 0.200 | 0.276 | 0.335 |
| 16.01 | 0.091 | 0.153 | 0.237 | 0.255 | 0.325 |

The mean squared displacement of Cd, in Å²:

| Time (ps) | 300 K | 500 K | 675 K | 850 K | 1050 K |
| --- | --- | --- | --- | --- | --- |
| 0.05 | 0.016 | 0.027 | 0.037 | 0.046 | 0.056 |
| 0.10 | 0.049 | 0.085 | 0.116 | 0.143 | 0.177 |
| 0.15 | 0.080 | 0.141 | 0.192 | 0.242 | 0.309 |
| 0.26 | 0.111 | 0.198 | 0.272 | 0.357 | 0.492 |
| 0.46 | 0.110 | 0.204 | 0.279 | 0.381 | 0.562 |
| 0.77 | 0.104 | 0.178 | 0.242 | 0.327 | 0.484 |
| 1.33 | 0.082 | 0.160 | 0.221 | 0.300 | 0.440 |
| 2.29 | 0.092 | 0.170 | 0.230 | 0.307 | 0.467 |
| 3.98 | 0.085 | 0.168 | 0.228 | 0.318 | 0.448 |
| 6.02 | 0.091 | 0.173 | 0.240 | 0.317 | 0.463 |
| 8.01 | 0.093 | 0.168 | 0.229 | 0.331 | 0.500 |
| 10.00 | 0.087 | 0.172 | 0.221 | 0.334 | 0.477 |
| 11.98 | 0.092 | 0.166 | 0.258 | 0.331 | 0.463 |
| 13.97 | 0.090 | 0.169 | 0.246 | 0.315 | 0.481 |
| 16.01 | 0.093 | 0.169 | 0.240 | 0.333 | 0.458 |

U is the variance of an atom's position along one direction, for the atoms that kept to one site, with their mean position over each picosecond within 1 Å of it, and B = 8π²U is the thermal factor that diffraction would measure. Their errors are from the scatter among copies of one site, and from how far the run was off its temperature, and are doubled, since the copies don't move independently. The counts and the furthest move compare an atom's mean position in the last picosecond with that in the first, so they leave out vibration and fast turning. D is a sixth of the slope of the mean squared displacement, between a tenth and four tenths of the run. It is resolved if it's over three times its error, from resampling the atoms, and ten atoms went beyond 2 Å, or if it's over twice its error and five went beyond 6 Å. The element then diffuses if two went beyond 6 Å, and otherwise D is an upper limit. Short of that, it changes place if any atom went beyond 2 Å, and strays if over a quarter of its atoms didn't keep to one site. Otherwise it vibrates, off its site if half its atoms ended over 0.5 Å from any.

| T (K) | Element | Atoms | Kept one site | Median from a site (Å) | U (Å²) | B (Å²) | Over 2 Å | Over 6 Å | Furthest (Å) | D (cm²/s) | Verdict |
| --- | --- | --- | --- | --- | --- | --- | --- | --- | --- | --- | --- |
| 300 | Cl | 144 | 95 | 0.57 | 0.0378 ± 0.0006 | 2.98 ± 0.04 | 0 | 0 | 0.9 | not resolved | strays |
| 300 | Ca | 16 | 16 | 0.04 | 0.0136 ± 0.0004 | 1.08 ± 0.03 | 0 | 0 | 0.1 | not resolved | vibrates |
| 300 | Rb | 48 | 48 | 0.32 | 0.0446 ± 0.0010 | 3.52 ± 0.08 | 0 | 0 | 0.6 | not resolved | vibrates |
| 300 | Sr | 16 | 16 | 0.06 | 0.0147 ± 0.0005 | 1.16 ± 0.04 | 0 | 0 | 0.1 | not resolved | vibrates |
| 300 | Cd | 16 | 16 | 0.05 | 0.0153 ± 0.0004 | 1.21 ± 0.03 | 0 | 0 | 0.1 | not resolved | vibrates |
| 500 | Cl | 144 | 58 | 0.50 | 0.1091 ± 0.0021 | 8.61 ± 0.17 | 0 | 0 | 1.1 | not resolved | strays |
| 500 | Ca | 16 | 16 | 0.06 | 0.0229 ± 0.0006 | 1.81 ± 0.04 | 0 | 0 | 0.2 | not resolved | vibrates |
| 500 | Rb | 48 | 48 | 0.18 | 0.0859 ± 0.0020 | 6.78 ± 0.16 | 0 | 0 | 0.6 | not resolved | vibrates |
| 500 | Sr | 16 | 16 | 0.08 | 0.0244 ± 0.0005 | 1.92 ± 0.04 | 0 | 0 | 0.2 | not resolved | vibrates |
| 500 | Cd | 16 | 16 | 0.09 | 0.0280 ± 0.0008 | 2.21 ± 0.07 | 0 | 0 | 0.2 | not resolved | vibrates |
| 675 | Cl | 144 | 56 | 0.59 | 0.1246 ± 0.0027 | 9.84 ± 0.21 | 0 | 0 | 1.0 | not resolved | strays |
| 675 | Ca | 16 | 16 | 0.07 | 0.0307 ± 0.0008 | 2.43 ± 0.07 | 0 | 0 | 0.2 | not resolved | vibrates |
| 675 | Rb | 48 | 48 | 0.21 | 0.1067 ± 0.0025 | 8.42 ± 0.20 | 0 | 0 | 0.6 | not resolved | vibrates |
| 675 | Sr | 16 | 16 | 0.09 | 0.0331 ± 0.0011 | 2.62 ± 0.09 | 0 | 0 | 0.2 | not resolved | vibrates |
| 675 | Cd | 16 | 16 | 0.08 | 0.0387 ± 0.0015 | 3.05 ± 0.12 | 0 | 0 | 0.2 | not resolved | vibrates |
| 850 | Cl | 144 | 56 | 0.57 | 0.1433 ± 0.0037 | 11.31 ± 0.29 | 0 | 0 | 1.0 | not resolved | strays |
| 850 | Ca | 16 | 16 | 0.10 | 0.0411 ± 0.0015 | 3.25 ± 0.12 | 0 | 0 | 0.3 | not resolved | vibrates |
| 850 | Rb | 48 | 48 | 0.25 | 0.1347 ± 0.0041 | 10.64 ± 0.32 | 0 | 0 | 0.6 | not resolved | vibrates |
| 850 | Sr | 16 | 16 | 0.09 | 0.0438 ± 0.0019 | 3.46 ± 0.15 | 0 | 0 | 0.2 | not resolved | vibrates |
| 850 | Cd | 16 | 16 | 0.12 | 0.0526 ± 0.0019 | 4.15 ± 0.15 | 0 | 0 | 0.3 | not resolved | vibrates |
| 1050 | Cl | 144 | 47 | 0.80 | 0.1726 ± 0.0029 | 13.63 ± 0.23 | 0 | 0 | 0.9 | not resolved | strays |
| 1050 | Ca | 16 | 16 | 0.12 | 0.0561 ± 0.0009 | 4.43 ± 0.07 | 0 | 0 | 0.2 | not resolved | vibrates |
| 1050 | Rb | 48 | 48 | 0.27 | 0.1685 ± 0.0036 | 13.31 ± 0.29 | 0 | 0 | 0.7 | not resolved | vibrates |
| 1050 | Sr | 16 | 16 | 0.12 | 0.0561 ± 0.0022 | 4.43 ± 0.17 | 0 | 0 | 0.3 | not resolved | vibrates |
| 1050 | Cd | 16 | 16 | 0.16 | 0.0764 ± 0.0034 | 6.03 ± 0.27 | 0 | 0 | 0.5 | not resolved | vibrates |

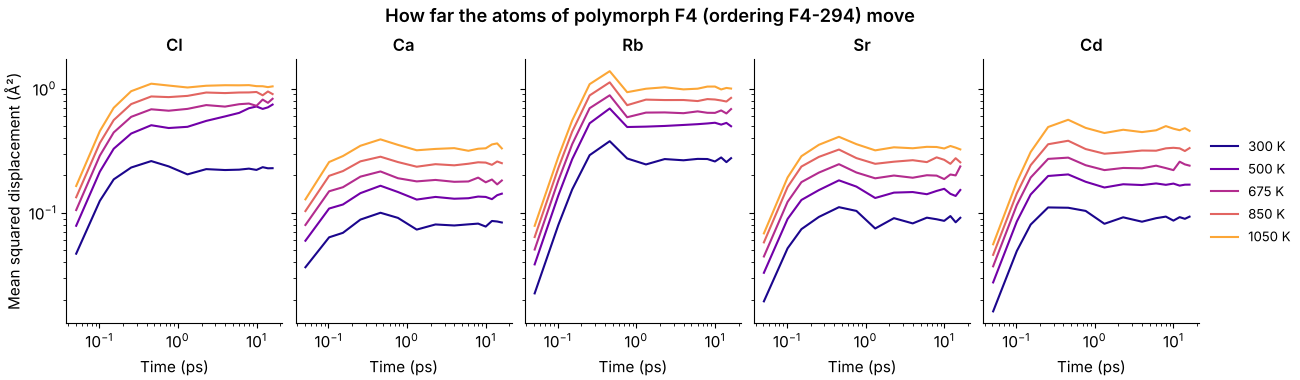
Each element's mean squared displacement against time in polymorph F4 (ordering F4-294), with no defects put in. A level line is bounded motion, such as vibration or a group's turning, and one that keeps rising is hopping, diffusion or the sliding of layers or chains.

#### Radial distributions

g(r) is the density of one element's atoms at a distance r from another's, over their mean density. It was gathered in the mean cell in steps of 0.05 Å, and is printed in steps of 0.1 Å from the first that isn't empty.

At 300 K:

| r (Å) | Cl–Cl | Cl–Ca | Cl–Rb | Cl–Sr | Cl–Cd | Ca–Ca | Ca–Rb | Ca–Sr | Ca–Cd | Rb–Rb | Rb–Sr | Rb–Cd | Sr–Sr | Sr–Cd | Cd–Cd |
| --- | --- | --- | --- | --- | --- | --- | --- | --- | --- | --- | --- | --- | --- | --- | --- |
| 2.35 | 0 | 0 | 0 | 0 | 0.10 | 0 | 0 | 0 | 0 | 0 | 0 | 0 | 0 | 0 | 0 |
| 2.45 | 0 | 0.07 | 0 | 0 | 2.82 | 0 | 0 | 0 | 0 | 0 | 0 | 0 | 0 | 0 | 0 |
| 2.55 | 0 | 2.61 | 0 | 0.05 | 11.06 | 0 | 0 | 0 | 0 | 0 | 0 | 0 | 0 | 0 | 0 |
| 2.65 | 0 | 11.19 | 0 | 1.44 | 12.01 | 0 | 0 | 0 | 0 | 0 | 0 | 0 | 0 | 0 | 0 |
| 2.75 | 0 | 11.82 | 0 | 8.71 | 5.75 | 0 | 0 | 0 | 0 | 0 | 0 | 0 | 0 | 0 | 0 |
| 2.85 | 0 | 5.28 | 0.01 | 12.10 | 2.03 | 0 | 0 | 0 | 0 | 0 | 0 | 0 | 0 | 0 | 0 |
| 2.95 | 0 | 1.18 | 0.17 | 5.86 | 0.54 | 0 | 0 | 0 | 0 | 0 | 0 | 0 | 0 | 0 | 0 |
| 3.05 | 0 | 0.26 | 1.00 | 1.53 | 0.22 | 0 | 0 | 0 | 0 | 0 | 0 | 0 | 0 | 0 | 0 |
| 3.15 | 0.01 | 0.02 | 2.54 | 0.13 | 0.05 | 0 | 0 | 0 | 0 | 0 | 0 | 0 | 0 | 0 | 0 |
| 3.25 | 0.04 | 0 | 3.82 | 0 | 0.02 | 0 | 0 | 0 | 0 | 0 | 0 | 0 | 0 | 0 | 0 |
| 3.35 | 0.24 | 0 | 4.35 | 0 | 0 | 0 | 0 | 0 | 0 | 0 | 0 | 0 | 0 | 0 | 0 |
| 3.45 | 0.81 | 0 | 3.86 | 0 | 0 | 0 | 0 | 0 | 0 | 0 | 0 | 0 | 0 | 0 | 0 |
| 3.55 | 1.82 | 0 | 3.14 | 0 | 0 | 0 | 0 | 0 | 0 | 0 | 0 | 0 | 0 | 0 | 0 |
| 3.65 | 2.96 | 0 | 2.50 | 0 | 0 | 0 | 0 | 0 | 0 | 0 | 0 | 0.02 | 0 | 0 | 0 |
| 3.75 | 3.73 | 0 | 2.03 | 0 | 0 | 0 | 0 | 0 | 0 | 0 | 0 | 0.03 | 0 | 0 | 0 |
| 3.85 | 3.71 | 0 | 1.67 | 0 | 0 | 0 | 0.04 | 0 | 0 | 0 | 0.03 | 0.18 | 0 | 0 | 0 |
| 3.95 | 3.20 | 0 | 1.42 | 0 | 0 | 0 | 0.14 | 0 | 0 | 0 | 0.15 | 0.62 | 0 | 0 | 0 |
| 4.05 | 2.50 | 0 | 1.31 | 0 | 0 | 0 | 0.57 | 0 | 0 | 0 | 0.60 | 1.34 | 0 | 0 | 0 |
| 4.15 | 1.73 | 0 | 1.13 | 0 | 0 | 0 | 1.42 | 0 | 0 | 0 | 1.41 | 2.44 | 0 | 0 | 0 |
| 4.25 | 1.12 | 0 | 1.06 | 0 | 0 | 0 | 2.99 | 0 | 0 | 0.01 | 2.37 | 4.13 | 0 | 0 | 0 |
| 4.35 | 0.75 | 0 | 0.95 | 0 | 0 | 0 | 4.37 | 0 | 0 | 0.01 | 4.25 | 5.74 | 0 | 0 | 0 |
| 4.45 | 0.61 | 0 | 0.96 | 0 | 0 | 0 | 5.50 | 0 | 0 | 0.06 | 5.40 | 6.12 | 0 | 0 | 0 |
| 4.55 | 0.53 | 0 | 0.79 | 0 | 0 | 0 | 6.42 | 0 | 0 | 0.14 | 6.59 | 6.35 | 0 | 0 | 0 |
| 4.65 | 0.47 | 0 | 0.69 | 0.01 | 0 | 0 | 6.38 | 0 | 0 | 0.26 | 6.56 | 5.38 | 0 | 0 | 0 |
| 4.75 | 0.40 | 0.01 | 0.54 | 0.02 | 0.01 | 0 | 5.84 | 0 | 0 | 0.69 | 5.96 | 4.71 | 0 | 0 | 0.04 |
| 4.85 | 0.32 | 0.02 | 0.35 | 0.05 | 0.03 | 0.12 | 4.31 | 0 | 0.06 | 1.11 | 4.42 | 3.46 | 0 | 0.04 | 0.12 |
| 4.95 | 0.28 | 0.07 | 0.25 | 0.10 | 0.06 | 0.30 | 3.10 | 0.17 | 0.39 | 1.61 | 3.27 | 2.47 | 0 | 0.17 | 0.49 |
| 5.05 | 0.33 | 0.20 | 0.17 | 0.24 | 0.16 | 1.19 | 2.01 | 0.86 | 1.19 | 2.21 | 1.89 | 1.72 | 0.11 | 1.31 | 1.77 |
| 5.15 | 0.44 | 0.42 | 0.09 | 0.54 | 0.42 | 4.13 | 1.13 | 2.38 | 3.33 | 2.75 | 1.10 | 0.87 | 0.24 | 5.33 | 3.72 |
| 5.25 | 0.59 | 0.91 | 0.03 | 0.92 | 0.72 | 6.26 | 0.45 | 6.38 | 5.16 | 3.03 | 0.51 | 0.46 | 0.60 | 9.59 | 4.49 |
| 5.35 | 0.74 | 1.39 | 0.01 | 1.46 | 1.38 | 7.87 | 0.20 | 8.74 | 4.63 | 3.29 | 0.24 | 0.19 | 1.32 | 11.19 | 4.29 |
| 5.45 | 0.77 | 1.79 | 0.02 | 1.91 | 1.82 | 4.08 | 0.07 | 7.32 | 2.81 | 3.00 | 0.07 | 0.06 | 1.77 | 7.05 | 2.65 |
| 5.55 | 0.83 | 2.29 | 0.04 | 2.28 | 2.37 | 1.35 | 0.03 | 3.84 | 1.37 | 2.55 | 0 | 0.02 | 1.26 | 2.69 | 1.29 |
| 5.65 | 0.90 | 2.39 | 0.11 | 2.40 | 2.49 | 0.32 | 0 | 1.46 | 0.33 | 1.89 | 0 | 0 | 0.72 | 0.74 | 0.46 |
| 5.75 | 0.85 | 2.21 | 0.25 | 2.16 | 2.28 | 0.08 | 0 | 0.15 | 0.06 | 1.28 | 0 | 0 | 0.08 | 0.13 | 0.08 |
| 5.85 | 0.87 | 1.84 | 0.51 | 1.81 | 1.95 | 0 | 0 | 0.04 | 0 | 0.77 | 0 | 0 | 0 | 0.01 | 0.03 |
| 5.95 | 0.93 | 1.65 | 0.82 | 1.60 | 1.76 | 0 | 0 | 0 | 0 | 0.40 | 0 | 0 | 0 | 0 | 0 |

At 500 K:

| r (Å) | Cl–Cl | Cl–Ca | Cl–Rb | Cl–Sr | Cl–Cd | Ca–Ca | Ca–Rb | Ca–Sr | Ca–Cd | Rb–Rb | Rb–Sr | Rb–Cd | Sr–Sr | Sr–Cd | Cd–Cd |
| --- | --- | --- | --- | --- | --- | --- | --- | --- | --- | --- | --- | --- | --- | --- | --- |
| 2.25 | 0 | 0 | 0 | 0 | 0.01 | 0 | 0 | 0 | 0 | 0 | 0 | 0 | 0 | 0 | 0 |
| 2.35 | 0 | 0.01 | 0 | 0 | 0.66 | 0 | 0 | 0 | 0 | 0 | 0 | 0 | 0 | 0 | 0 |
| 2.45 | 0 | 0.44 | 0 | 0 | 4.86 | 0 | 0 | 0 | 0 | 0 | 0 | 0 | 0 | 0 | 0 |
| 2.55 | 0 | 3.83 | 0 | 0.21 | 9.42 | 0 | 0 | 0 | 0 | 0 | 0 | 0 | 0 | 0 | 0 |
| 2.65 | 0 | 9.91 | 0 | 2.54 | 9.57 | 0 | 0 | 0 | 0 | 0 | 0 | 0 | 0 | 0 | 0 |
| 2.75 | 0 | 9.91 | 0 | 7.92 | 5.46 | 0 | 0 | 0 | 0 | 0 | 0 | 0 | 0 | 0 | 0 |
| 2.85 | 0 | 5.55 | 0.05 | 10.35 | 2.83 | 0 | 0 | 0 | 0 | 0 | 0 | 0 | 0 | 0 | 0 |
| 2.95 | 0 | 2.12 | 0.41 | 6.04 | 1.27 | 0 | 0 | 0 | 0 | 0 | 0 | 0 | 0 | 0 | 0 |
| 3.05 | 0.01 | 0.81 | 1.22 | 2.32 | 0.55 | 0 | 0 | 0 | 0 | 0 | 0 | 0 | 0 | 0 | 0 |
| 3.15 | 0.06 | 0.18 | 2.36 | 0.68 | 0.22 | 0 | 0 | 0 | 0 | 0 | 0 | 0 | 0 | 0 | 0 |
| 3.25 | 0.24 | 0.09 | 3.14 | 0.15 | 0.13 | 0 | 0 | 0 | 0 | 0 | 0 | 0 | 0 | 0 | 0 |
| 3.35 | 0.61 | 0.01 | 3.51 | 0.03 | 0.03 | 0 | 0 | 0 | 0 | 0 | 0 | 0 | 0 | 0 | 0 |
| 3.45 | 1.28 | 0.01 | 3.46 | 0 | 0.01 | 0 | 0 | 0 | 0 | 0 | 0 | 0 | 0 | 0 | 0 |
| 3.55 | 2.04 | 0 | 3.03 | 0 | 0.01 | 0 | 0 | 0 | 0 | 0 | 0 | 0 | 0 | 0 | 0 |
| 3.65 | 2.78 | 0 | 2.73 | 0 | 0 | 0 | 0.01 | 0 | 0 | 0 | 0 | 0.02 | 0 | 0 | 0 |
| 3.75 | 3.15 | 0 | 2.36 | 0 | 0 | 0 | 0.02 | 0 | 0 | 0 | 0.02 | 0.17 | 0 | 0 | 0 |
| 3.85 | 3.21 | 0 | 2.02 | 0 | 0 | 0 | 0.18 | 0 | 0 | 0 | 0.05 | 0.30 | 0 | 0 | 0 |
| 3.95 | 2.80 | 0 | 1.75 | 0 | 0 | 0 | 0.36 | 0 | 0 | 0.01 | 0.19 | 0.90 | 0 | 0 | 0 |
| 4.05 | 2.26 | 0 | 1.58 | 0 | 0 | 0 | 0.85 | 0 | 0 | 0.03 | 0.52 | 1.44 | 0 | 0 | 0 |
| 4.15 | 1.76 | 0 | 1.41 | 0 | 0 | 0 | 1.52 | 0 | 0 | 0.03 | 1.31 | 3.05 | 0 | 0 | 0 |
| 4.25 | 1.22 | 0 | 1.19 | 0 | 0 | 0 | 2.34 | 0 | 0 | 0.07 | 2.42 | 3.63 | 0 | 0 | 0 |
| 4.35 | 0.87 | 0 | 1.08 | 0 | 0 | 0 | 3.96 | 0 | 0 | 0.11 | 3.60 | 5.11 | 0 | 0 | 0 |
| 4.45 | 0.63 | 0 | 0.91 | 0 | 0 | 0 | 5.11 | 0 | 0 | 0.18 | 4.71 | 5.44 | 0 | 0 | 0 |
| 4.55 | 0.47 | 0 | 0.77 | 0.01 | 0 | 0 | 5.66 | 0 | 0 | 0.39 | 5.88 | 5.74 | 0 | 0.02 | 0 |
| 4.65 | 0.41 | 0.01 | 0.60 | 0.02 | 0 | 0 | 5.63 | 0 | 0 | 0.61 | 5.99 | 5.46 | 0 | 0 | 0.04 |
| 4.75 | 0.36 | 0.03 | 0.48 | 0.04 | 0.03 | 0 | 5.81 | 0 | 0 | 0.91 | 5.85 | 4.41 | 0 | 0.02 | 0.08 |
| 4.85 | 0.33 | 0.04 | 0.33 | 0.08 | 0.06 | 0.08 | 4.39 | 0.06 | 0.14 | 1.42 | 4.86 | 3.68 | 0 | 0.22 | 0.16 |
| 4.95 | 0.35 | 0.13 | 0.25 | 0.18 | 0.10 | 0.46 | 3.48 | 0.34 | 0.35 | 1.59 | 3.86 | 2.76 | 0 | 0.75 | 0.92 |
| 5.05 | 0.41 | 0.22 | 0.19 | 0.24 | 0.27 | 1.62 | 2.33 | 0.96 | 1.27 | 2.19 | 2.41 | 1.83 | 0.04 | 1.94 | 1.91 |
| 5.15 | 0.54 | 0.45 | 0.11 | 0.45 | 0.39 | 3.32 | 1.66 | 2.69 | 2.32 | 2.22 | 1.55 | 1.28 | 0.18 | 4.36 | 3.12 |
| 5.25 | 0.62 | 0.66 | 0.07 | 0.74 | 0.67 | 5.22 | 0.95 | 4.85 | 3.67 | 2.40 | 0.85 | 0.68 | 0.48 | 6.83 | 4.02 |
| 5.35 | 0.76 | 0.98 | 0.04 | 0.95 | 0.97 | 6.06 | 0.48 | 6.91 | 4.59 | 2.43 | 0.53 | 0.47 | 0.95 | 9.06 | 3.25 |
| 5.45 | 0.85 | 1.27 | 0.05 | 1.40 | 1.29 | 4.70 | 0.30 | 7.49 | 3.26 | 2.34 | 0.25 | 0.23 | 1.30 | 7.29 | 2.28 |
| 5.55 | 0.90 | 1.63 | 0.08 | 1.61 | 1.69 | 3.00 | 0.13 | 4.62 | 1.99 | 2.06 | 0.08 | 0.13 | 1.25 | 4.84 | 1.87 |
| 5.65 | 0.95 | 1.87 | 0.14 | 1.98 | 2.01 | 0.89 | 0.04 | 2.65 | 1.11 | 1.83 | 0.01 | 0.06 | 1.00 | 2.11 | 1.04 |
| 5.75 | 0.94 | 2.20 | 0.29 | 2.25 | 2.26 | 0.29 | 0.01 | 0.87 | 0.44 | 1.53 | 0.01 | 0.01 | 0.60 | 0.74 | 0.46 |
| 5.85 | 0.91 | 2.34 | 0.48 | 2.34 | 2.39 | 0.22 | 0.01 | 0.15 | 0.17 | 1.14 | 0 | 0 | 0.22 | 0.25 | 0.22 |
| 5.95 | 0.94 | 2.48 | 0.75 | 2.36 | 2.43 | 0 | 0 | 0.05 | 0.04 | 0.83 | 0 | 0 | 0.05 | 0.07 | 0.03 |

At 675 K:

| r (Å) | Cl–Cl | Cl–Ca | Cl–Rb | Cl–Sr | Cl–Cd | Ca–Ca | Ca–Rb | Ca–Sr | Ca–Cd | Rb–Rb | Rb–Sr | Rb–Cd | Sr–Sr | Sr–Cd | Cd–Cd |
| --- | --- | --- | --- | --- | --- | --- | --- | --- | --- | --- | --- | --- | --- | --- | --- |
| 2.25 | 0 | 0 | 0 | 0 | 0.03 | 0 | 0 | 0 | 0 | 0 | 0 | 0 | 0 | 0 | 0 |
| 2.35 | 0 | 0.04 | 0 | 0 | 1.23 | 0 | 0 | 0 | 0 | 0 | 0 | 0 | 0 | 0 | 0 |
| 2.45 | 0 | 0.74 | 0 | 0.02 | 5.25 | 0 | 0 | 0 | 0 | 0 | 0 | 0 | 0 | 0 | 0 |
| 2.55 | 0 | 4.36 | 0 | 0.49 | 8.87 | 0 | 0 | 0 | 0 | 0 | 0 | 0 | 0 | 0 | 0 |
| 2.65 | 0 | 8.73 | 0 | 2.88 | 8.06 | 0 | 0 | 0 | 0 | 0 | 0 | 0 | 0 | 0 | 0 |
| 2.75 | 0 | 9.07 | 0.03 | 7.76 | 5.45 | 0 | 0 | 0 | 0 | 0 | 0 | 0 | 0 | 0 | 0 |
| 2.85 | 0 | 5.65 | 0.17 | 9.06 | 3.28 | 0 | 0 | 0 | 0 | 0 | 0 | 0 | 0 | 0 | 0 |
| 2.95 | 0.01 | 2.73 | 0.55 | 5.88 | 1.66 | 0 | 0 | 0 | 0 | 0 | 0 | 0 | 0 | 0 | 0 |
| 3.05 | 0.04 | 1.12 | 1.26 | 2.85 | 0.81 | 0 | 0 | 0 | 0 | 0 | 0 | 0 | 0 | 0 | 0 |
| 3.15 | 0.12 | 0.44 | 2.24 | 1.14 | 0.36 | 0 | 0 | 0 | 0 | 0 | 0 | 0 | 0 | 0 | 0 |
| 3.25 | 0.37 | 0.13 | 2.85 | 0.30 | 0.15 | 0 | 0 | 0 | 0 | 0 | 0 | 0 | 0 | 0 | 0 |
| 3.35 | 0.82 | 0.07 | 3.08 | 0.11 | 0.10 | 0 | 0 | 0 | 0 | 0 | 0 | 0 | 0 | 0 | 0 |
| 3.45 | 1.40 | 0.03 | 3.21 | 0.03 | 0.04 | 0 | 0 | 0 | 0 | 0 | 0 | 0 | 0 | 0 | 0 |
| 3.55 | 2.04 | 0 | 2.99 | 0.01 | 0.03 | 0 | 0 | 0 | 0 | 0 | 0 | 0.04 | 0 | 0 | 0 |
| 3.65 | 2.63 | 0 | 2.82 | 0 | 0.02 | 0 | 0.02 | 0 | 0 | 0 | 0 | 0.07 | 0 | 0 | 0 |
| 3.75 | 2.85 | 0 | 2.37 | 0 | 0 | 0 | 0.07 | 0 | 0 | 0.01 | 0.05 | 0.15 | 0 | 0 | 0 |
| 3.85 | 2.84 | 0 | 2.12 | 0 | 0 | 0 | 0.26 | 0 | 0 | 0.01 | 0.11 | 0.52 | 0 | 0 | 0 |
| 3.95 | 2.67 | 0 | 1.94 | 0 | 0 | 0 | 0.45 | 0 | 0 | 0.01 | 0.29 | 0.87 | 0 | 0 | 0 |
| 4.05 | 2.23 | 0 | 1.72 | 0 | 0 | 0 | 1.18 | 0 | 0 | 0.03 | 0.94 | 1.44 | 0 | 0 | 0 |
| 4.15 | 1.74 | 0 | 1.51 | 0 | 0 | 0 | 1.78 | 0 | 0 | 0.06 | 1.24 | 2.80 | 0 | 0 | 0 |
| 4.25 | 1.30 | 0 | 1.21 | 0 | 0 | 0 | 2.65 | 0 | 0 | 0.10 | 2.78 | 3.69 | 0 | 0 | 0 |
| 4.35 | 0.97 | 0 | 1.17 | 0 | 0.01 | 0 | 3.70 | 0 | 0 | 0.15 | 3.36 | 4.18 | 0 | 0 | 0 |
| 4.45 | 0.68 | 0 | 0.97 | 0.01 | 0 | 0 | 4.54 | 0 | 0 | 0.24 | 4.27 | 5.12 | 0 | 0 | 0 |
| 4.55 | 0.53 | 0 | 0.78 | 0.01 | 0.01 | 0 | 5.13 | 0 | 0 | 0.45 | 5.19 | 4.88 | 0 | 0 | 0 |
| 4.65 | 0.42 | 0.02 | 0.61 | 0.02 | 0.02 | 0 | 5.43 | 0.02 | 0 | 0.62 | 5.81 | 5.06 | 0 | 0.04 | 0 |
| 4.75 | 0.36 | 0.04 | 0.50 | 0.04 | 0.03 | 0 | 5.10 | 0.04 | 0.02 | 1.01 | 5.30 | 5.05 | 0 | 0.04 | 0.09 |
| 4.85 | 0.39 | 0.07 | 0.35 | 0.09 | 0.07 | 0.24 | 4.19 | 0.10 | 0.18 | 1.19 | 4.64 | 3.55 | 0 | 0.18 | 0.32 |
| 4.95 | 0.42 | 0.13 | 0.30 | 0.12 | 0.10 | 0.35 | 3.54 | 0.35 | 0.60 | 1.70 | 3.99 | 3.17 | 0.04 | 0.82 | 0.74 |
| 5.05 | 0.43 | 0.22 | 0.18 | 0.25 | 0.25 | 1.46 | 2.72 | 0.84 | 1.50 | 1.81 | 2.70 | 2.18 | 0.04 | 1.70 | 1.27 |
| 5.15 | 0.57 | 0.38 | 0.13 | 0.38 | 0.38 | 3.09 | 2.00 | 2.23 | 2.54 | 2.13 | 1.82 | 1.53 | 0.29 | 4.39 | 2.52 |
| 5.25 | 0.64 | 0.55 | 0.08 | 0.59 | 0.61 | 4.78 | 1.20 | 4.27 | 3.19 | 2.19 | 1.29 | 1.19 | 0.49 | 6.36 | 3.78 |
| 5.35 | 0.78 | 0.80 | 0.06 | 0.91 | 0.84 | 5.04 | 0.84 | 6.38 | 3.42 | 2.36 | 0.74 | 0.55 | 1.00 | 7.21 | 3.00 |
| 5.45 | 0.85 | 1.08 | 0.06 | 1.22 | 1.14 | 4.12 | 0.39 | 6.95 | 3.13 | 2.10 | 0.43 | 0.36 | 1.61 | 7.05 | 2.99 |
| 5.55 | 0.90 | 1.51 | 0.11 | 1.50 | 1.54 | 3.36 | 0.28 | 5.33 | 2.22 | 2.03 | 0.18 | 0.21 | 1.28 | 5.08 | 1.87 |
| 5.65 | 0.94 | 1.80 | 0.18 | 1.82 | 1.80 | 2.10 | 0.11 | 2.73 | 1.41 | 1.84 | 0.11 | 0.16 | 0.75 | 3.25 | 1.50 |
| 5.75 | 0.96 | 2.13 | 0.32 | 2.11 | 2.19 | 0.93 | 0.06 | 1.51 | 0.74 | 1.60 | 0.03 | 0.05 | 0.52 | 1.46 | 0.61 |
| 5.85 | 0.90 | 2.34 | 0.49 | 2.29 | 2.39 | 0.31 | 0.01 | 0.71 | 0.39 | 1.26 | 0.01 | 0.01 | 0.17 | 0.69 | 0.50 |
| 5.95 | 0.95 | 2.51 | 0.77 | 2.44 | 2.52 | 0.13 | 0 | 0.27 | 0.11 | 0.99 | 0.01 | 0.01 | 0.03 | 0.33 | 0.11 |

At 850 K:

| r (Å) | Cl–Cl | Cl–Ca | Cl–Rb | Cl–Sr | Cl–Cd | Ca–Ca | Ca–Rb | Ca–Sr | Ca–Cd | Rb–Rb | Rb–Sr | Rb–Cd | Sr–Sr | Sr–Cd | Cd–Cd |
| --- | --- | --- | --- | --- | --- | --- | --- | --- | --- | --- | --- | --- | --- | --- | --- |
| 2.15 | 0 | 0 | 0 | 0 | 0.01 | 0 | 0 | 0 | 0 | 0 | 0 | 0 | 0 | 0 | 0 |
| 2.25 | 0 | 0 | 0 | 0 | 0.24 | 0 | 0 | 0 | 0 | 0 | 0 | 0 | 0 | 0 | 0 |
| 2.35 | 0 | 0.12 | 0 | 0.01 | 2.01 | 0 | 0 | 0 | 0 | 0 | 0 | 0 | 0 | 0 | 0 |
| 2.45 | 0 | 1.16 | 0 | 0.08 | 5.51 | 0 | 0 | 0 | 0 | 0 | 0 | 0 | 0 | 0 | 0 |
| 2.55 | 0 | 4.54 | 0 | 0.77 | 8.08 | 0 | 0 | 0 | 0 | 0 | 0 | 0 | 0 | 0 | 0 |
| 2.65 | 0 | 7.57 | 0.01 | 3.80 | 6.74 | 0 | 0 | 0 | 0 | 0 | 0 | 0 | 0 | 0 | 0 |
| 2.75 | 0 | 8.08 | 0.06 | 6.70 | 5.20 | 0 | 0 | 0 | 0 | 0 | 0 | 0 | 0 | 0 | 0 |
| 2.85 | 0.01 | 5.54 | 0.29 | 7.39 | 3.26 | 0 | 0 | 0 | 0 | 0 | 0 | 0 | 0 | 0 | 0 |
| 2.95 | 0.02 | 3.22 | 0.72 | 6.07 | 1.82 | 0 | 0 | 0 | 0 | 0 | 0 | 0 | 0 | 0 | 0 |
| 3.05 | 0.09 | 1.59 | 1.51 | 3.19 | 1.08 | 0 | 0 | 0 | 0 | 0 | 0 | 0 | 0 | 0 | 0 |
| 3.15 | 0.24 | 0.70 | 2.28 | 1.57 | 0.70 | 0 | 0 | 0 | 0 | 0 | 0 | 0 | 0 | 0 | 0 |
| 3.25 | 0.53 | 0.35 | 2.67 | 0.76 | 0.33 | 0 | 0 | 0 | 0 | 0 | 0 | 0 | 0 | 0 | 0 |
| 3.35 | 0.90 | 0.19 | 2.95 | 0.30 | 0.17 | 0 | 0 | 0 | 0 | 0 | 0 | 0 | 0 | 0 | 0 |
| 3.45 | 1.50 | 0.08 | 3.04 | 0.08 | 0.12 | 0 | 0.01 | 0 | 0 | 0 | 0 | 0 | 0 | 0 | 0 |
| 3.55 | 1.98 | 0.05 | 2.85 | 0.03 | 0.11 | 0 | 0.01 | 0 | 0 | 0 | 0.01 | 0.05 | 0 | 0 | 0 |
| 3.65 | 2.32 | 0.01 | 2.57 | 0.01 | 0.05 | 0 | 0.04 | 0 | 0 | 0 | 0.07 | 0.11 | 0 | 0 | 0 |
| 3.75 | 2.63 | 0.02 | 2.38 | 0 | 0.03 | 0 | 0.09 | 0 | 0 | 0 | 0.06 | 0.35 | 0 | 0 | 0 |
| 3.85 | 2.64 | 0 | 2.18 | 0 | 0.03 | 0 | 0.37 | 0 | 0 | 0.01 | 0.19 | 0.55 | 0 | 0 | 0 |
| 3.95 | 2.42 | 0 | 1.80 | 0 | 0.01 | 0 | 0.71 | 0 | 0 | 0.02 | 0.58 | 0.94 | 0 | 0 | 0 |
| 4.05 | 2.08 | 0 | 1.69 | 0 | 0 | 0 | 1.05 | 0 | 0 | 0.02 | 0.94 | 1.94 | 0 | 0 | 0 |
| 4.15 | 1.75 | 0 | 1.55 | 0 | 0 | 0 | 1.78 | 0 | 0 | 0.12 | 1.83 | 2.74 | 0 | 0 | 0 |
| 4.25 | 1.37 | 0 | 1.27 | 0 | 0 | 0 | 2.89 | 0 | 0 | 0.16 | 2.04 | 3.45 | 0 | 0 | 0 |
| 4.35 | 1.02 | 0 | 1.15 | 0.01 | 0.01 | 0 | 3.51 | 0 | 0 | 0.22 | 3.15 | 4.10 | 0 | 0 | 0 |
| 4.45 | 0.84 | 0.01 | 0.94 | 0.02 | 0.01 | 0 | 4.24 | 0 | 0 | 0.40 | 4.09 | 4.54 | 0 | 0.02 | 0 |
| 4.55 | 0.61 | 0.02 | 0.80 | 0.04 | 0.02 | 0 | 4.41 | 0.02 | 0 | 0.64 | 4.81 | 4.81 | 0 | 0.02 | 0 |
| 4.65 | 0.54 | 0.01 | 0.66 | 0.04 | 0.03 | 0 | 4.77 | 0.02 | 0.07 | 0.72 | 4.89 | 4.72 | 0 | 0.02 | 0.09 |
| 4.75 | 0.47 | 0.05 | 0.57 | 0.06 | 0.05 | 0.09 | 4.46 | 0.02 | 0.13 | 1.06 | 5.10 | 4.23 | 0 | 0.28 | 0.39 |
| 4.85 | 0.41 | 0.05 | 0.46 | 0.12 | 0.11 | 0.25 | 4.37 | 0.27 | 0.18 | 1.24 | 4.20 | 3.57 | 0 | 0.56 | 0.58 |
| 4.95 | 0.46 | 0.13 | 0.33 | 0.16 | 0.16 | 0.87 | 3.56 | 0.50 | 0.46 | 1.40 | 4.10 | 2.83 | 0.08 | 1.09 | 1.35 |
| 5.05 | 0.50 | 0.24 | 0.26 | 0.31 | 0.25 | 1.71 | 3.15 | 1.07 | 1.50 | 1.69 | 2.90 | 2.50 | 0.11 | 2.32 | 1.11 |
| 5.15 | 0.56 | 0.36 | 0.19 | 0.43 | 0.40 | 2.93 | 2.20 | 2.38 | 2.20 | 1.87 | 2.42 | 1.92 | 0.29 | 3.82 | 2.16 |
| 5.25 | 0.66 | 0.60 | 0.14 | 0.57 | 0.57 | 3.13 | 1.57 | 4.04 | 2.85 | 2.02 | 1.50 | 1.45 | 0.18 | 5.20 | 2.26 |
| 5.35 | 0.74 | 0.74 | 0.11 | 0.86 | 0.87 | 4.51 | 1.00 | 5.16 | 3.04 | 2.10 | 1.10 | 0.85 | 0.81 | 6.52 | 2.82 |
| 5.45 | 0.85 | 1.14 | 0.12 | 1.13 | 1.18 | 4.32 | 0.64 | 5.56 | 2.85 | 2.00 | 0.72 | 0.53 | 1.24 | 5.71 | 2.49 |
| 5.55 | 0.91 | 1.35 | 0.15 | 1.32 | 1.43 | 3.47 | 0.44 | 4.95 | 2.34 | 1.93 | 0.41 | 0.37 | 0.98 | 5.27 | 1.98 |
| 5.65 | 0.93 | 1.67 | 0.26 | 1.65 | 1.77 | 2.35 | 0.34 | 3.53 | 1.51 | 1.68 | 0.21 | 0.31 | 1.10 | 3.52 | 1.40 |
| 5.75 | 0.90 | 1.99 | 0.36 | 1.90 | 2.01 | 1.06 | 0.12 | 2.47 | 1.06 | 1.45 | 0.12 | 0.14 | 0.68 | 1.88 | 1.14 |
| 5.85 | 0.93 | 2.09 | 0.51 | 2.15 | 2.12 | 0.85 | 0.06 | 1.11 | 0.57 | 1.34 | 0.05 | 0.09 | 0.31 | 1.38 | 0.82 |
| 5.95 | 0.96 | 2.39 | 0.75 | 2.32 | 2.41 | 0.28 | 0.02 | 0.62 | 0.48 | 1.10 | 0.02 | 0.06 | 0.14 | 0.76 | 0.49 |

At 1050 K:

| r (Å) | Cl–Cl | Cl–Ca | Cl–Rb | Cl–Sr | Cl–Cd | Ca–Ca | Ca–Rb | Ca–Sr | Ca–Cd | Rb–Rb | Rb–Sr | Rb–Cd | Sr–Sr | Sr–Cd | Cd–Cd |
| --- | --- | --- | --- | --- | --- | --- | --- | --- | --- | --- | --- | --- | --- | --- | --- |
| 2.15 | 0 | 0 | 0 | 0 | 0.01 | 0 | 0 | 0 | 0 | 0 | 0 | 0 | 0 | 0 | 0 |
| 2.25 | 0 | 0.01 | 0 | 0 | 0.48 | 0 | 0 | 0 | 0 | 0 | 0 | 0 | 0 | 0 | 0 |
| 2.35 | 0 | 0.14 | 0 | 0 | 2.70 | 0 | 0 | 0 | 0 | 0 | 0 | 0 | 0 | 0 | 0 |
| 2.45 | 0 | 1.64 | 0 | 0.14 | 5.78 | 0 | 0 | 0 | 0 | 0 | 0 | 0 | 0 | 0 | 0 |
| 2.55 | 0 | 4.70 | 0 | 1.02 | 7.13 | 0 | 0 | 0 | 0 | 0 | 0 | 0 | 0 | 0 | 0 |
| 2.65 | 0 | 6.60 | 0.01 | 3.57 | 6.29 | 0 | 0 | 0 | 0 | 0 | 0 | 0 | 0 | 0 | 0 |
| 2.75 | 0 | 7.45 | 0.11 | 6.05 | 4.28 | 0 | 0 | 0 | 0 | 0 | 0 | 0 | 0 | 0 | 0 |
| 2.85 | 0.01 | 5.55 | 0.43 | 6.96 | 3.10 | 0 | 0 | 0 | 0 | 0 | 0 | 0 | 0 | 0 | 0 |
| 2.95 | 0.04 | 3.28 | 0.95 | 5.64 | 2.09 | 0 | 0 | 0 | 0 | 0 | 0 | 0 | 0 | 0 | 0 |
| 3.05 | 0.12 | 1.94 | 1.56 | 3.36 | 1.17 | 0 | 0 | 0 | 0 | 0 | 0 | 0 | 0 | 0 | 0 |
| 3.15 | 0.27 | 1.06 | 2.28 | 2.04 | 0.91 | 0 | 0 | 0 | 0 | 0 | 0 | 0 | 0 | 0 | 0 |
| 3.25 | 0.55 | 0.57 | 2.63 | 1.18 | 0.63 | 0 | 0 | 0 | 0 | 0 | 0 | 0.02 | 0 | 0 | 0 |
| 3.35 | 0.94 | 0.27 | 2.79 | 0.52 | 0.39 | 0 | 0 | 0 | 0 | 0 | 0.01 | 0.01 | 0 | 0 | 0 |
| 3.45 | 1.41 | 0.17 | 2.90 | 0.23 | 0.23 | 0 | 0 | 0 | 0 | 0 | 0 | 0.05 | 0 | 0 | 0 |
| 3.55 | 1.90 | 0.10 | 2.62 | 0.11 | 0.19 | 0 | 0.03 | 0 | 0 | 0 | 0.01 | 0.11 | 0 | 0 | 0 |
| 3.65 | 2.29 | 0.03 | 2.48 | 0.07 | 0.13 | 0 | 0.17 | 0 | 0 | 0 | 0.05 | 0.24 | 0 | 0 | 0 |
| 3.75 | 2.48 | 0.01 | 2.27 | 0.04 | 0.07 | 0 | 0.18 | 0 | 0 | 0.01 | 0.22 | 0.36 | 0 | 0 | 0 |
| 3.85 | 2.40 | 0.01 | 2.10 | 0.02 | 0.06 | 0 | 0.35 | 0 | 0 | 0.03 | 0.40 | 0.55 | 0 | 0 | 0 |
| 3.95 | 2.24 | 0.01 | 1.83 | 0 | 0.04 | 0 | 0.69 | 0 | 0 | 0.02 | 0.69 | 1.17 | 0 | 0 | 0 |
| 4.05 | 2.06 | 0 | 1.68 | 0.01 | 0.02 | 0 | 1.30 | 0 | 0 | 0.08 | 0.98 | 2.10 | 0 | 0 | 0 |
| 4.15 | 1.74 | 0 | 1.48 | 0 | 0.02 | 0 | 1.98 | 0 | 0 | 0.19 | 1.72 | 2.29 | 0 | 0 | 0 |
| 4.25 | 1.45 | 0 | 1.31 | 0.01 | 0.02 | 0 | 2.52 | 0 | 0 | 0.26 | 2.43 | 3.44 | 0 | 0 | 0 |
| 4.35 | 1.15 | 0.01 | 1.17 | 0.01 | 0.01 | 0 | 3.43 | 0 | 0.03 | 0.34 | 2.92 | 3.56 | 0 | 0 | 0 |
| 4.45 | 0.96 | 0 | 0.99 | 0.02 | 0.01 | 0 | 3.94 | 0.03 | 0.03 | 0.35 | 3.74 | 4.16 | 0 | 0.03 | 0 |
| 4.55 | 0.75 | 0.01 | 0.81 | 0.02 | 0.03 | 0 | 4.34 | 0 | 0.02 | 0.59 | 4.11 | 4.30 | 0 | 0.07 | 0 |
| 4.65 | 0.58 | 0.04 | 0.75 | 0.06 | 0.05 | 0.14 | 4.58 | 0.05 | 0.05 | 0.92 | 4.60 | 4.20 | 0 | 0.14 | 0.09 |
| 4.75 | 0.54 | 0.06 | 0.63 | 0.08 | 0.07 | 0.09 | 4.34 | 0.09 | 0.20 | 0.94 | 4.22 | 4.10 | 0 | 0.29 | 0.48 |
| 4.85 | 0.49 | 0.07 | 0.50 | 0.13 | 0.15 | 0.21 | 3.96 | 0.19 | 0.44 | 1.21 | 4.20 | 3.52 | 0 | 0.91 | 0.38 |
| 4.95 | 0.50 | 0.14 | 0.42 | 0.22 | 0.19 | 0.85 | 3.25 | 0.49 | 0.69 | 1.39 | 3.79 | 3.22 | 0 | 1.32 | 0.65 |
| 5.05 | 0.51 | 0.28 | 0.33 | 0.26 | 0.28 | 0.97 | 2.93 | 1.01 | 1.32 | 1.61 | 3.11 | 2.51 | 0.08 | 2.47 | 1.55 |
| 5.15 | 0.58 | 0.38 | 0.26 | 0.39 | 0.43 | 2.10 | 2.31 | 1.94 | 2.08 | 1.68 | 2.65 | 2.06 | 0.19 | 3.78 | 2.03 |
| 5.25 | 0.64 | 0.49 | 0.23 | 0.47 | 0.63 | 3.49 | 1.91 | 3.37 | 2.12 | 1.83 | 2.04 | 1.54 | 0.36 | 4.45 | 1.87 |
| 5.35 | 0.73 | 0.74 | 0.18 | 0.82 | 0.80 | 3.99 | 1.33 | 4.91 | 2.49 | 1.79 | 1.46 | 1.20 | 0.66 | 5.53 | 1.91 |
| 5.45 | 0.81 | 0.96 | 0.19 | 1.05 | 1.06 | 4.71 | 0.98 | 5.53 | 2.53 | 1.83 | 0.93 | 0.97 | 1.11 | 5.35 | 1.94 |
| 5.55 | 0.85 | 1.27 | 0.22 | 1.34 | 1.29 | 3.23 | 0.67 | 4.84 | 2.48 | 1.70 | 0.64 | 0.59 | 1.00 | 4.78 | 1.71 |
| 5.65 | 0.92 | 1.56 | 0.26 | 1.51 | 1.62 | 2.31 | 0.46 | 3.56 | 1.63 | 1.72 | 0.43 | 0.47 | 1.03 | 3.33 | 1.65 |
| 5.75 | 0.95 | 1.76 | 0.39 | 1.78 | 1.92 | 1.92 | 0.24 | 2.78 | 1.31 | 1.43 | 0.21 | 0.35 | 0.66 | 2.70 | 1.62 |
| 5.85 | 0.93 | 2.12 | 0.56 | 2.21 | 2.03 | 1.10 | 0.19 | 1.74 | 0.93 | 1.29 | 0.19 | 0.14 | 0.58 | 1.77 | 1.02 |
| 5.95 | 0.96 | 2.18 | 0.74 | 2.14 | 2.13 | 0.48 | 0.13 | 1.03 | 0.51 | 1.20 | 0.07 | 0.10 | 0.25 | 1.04 | 0.53 |

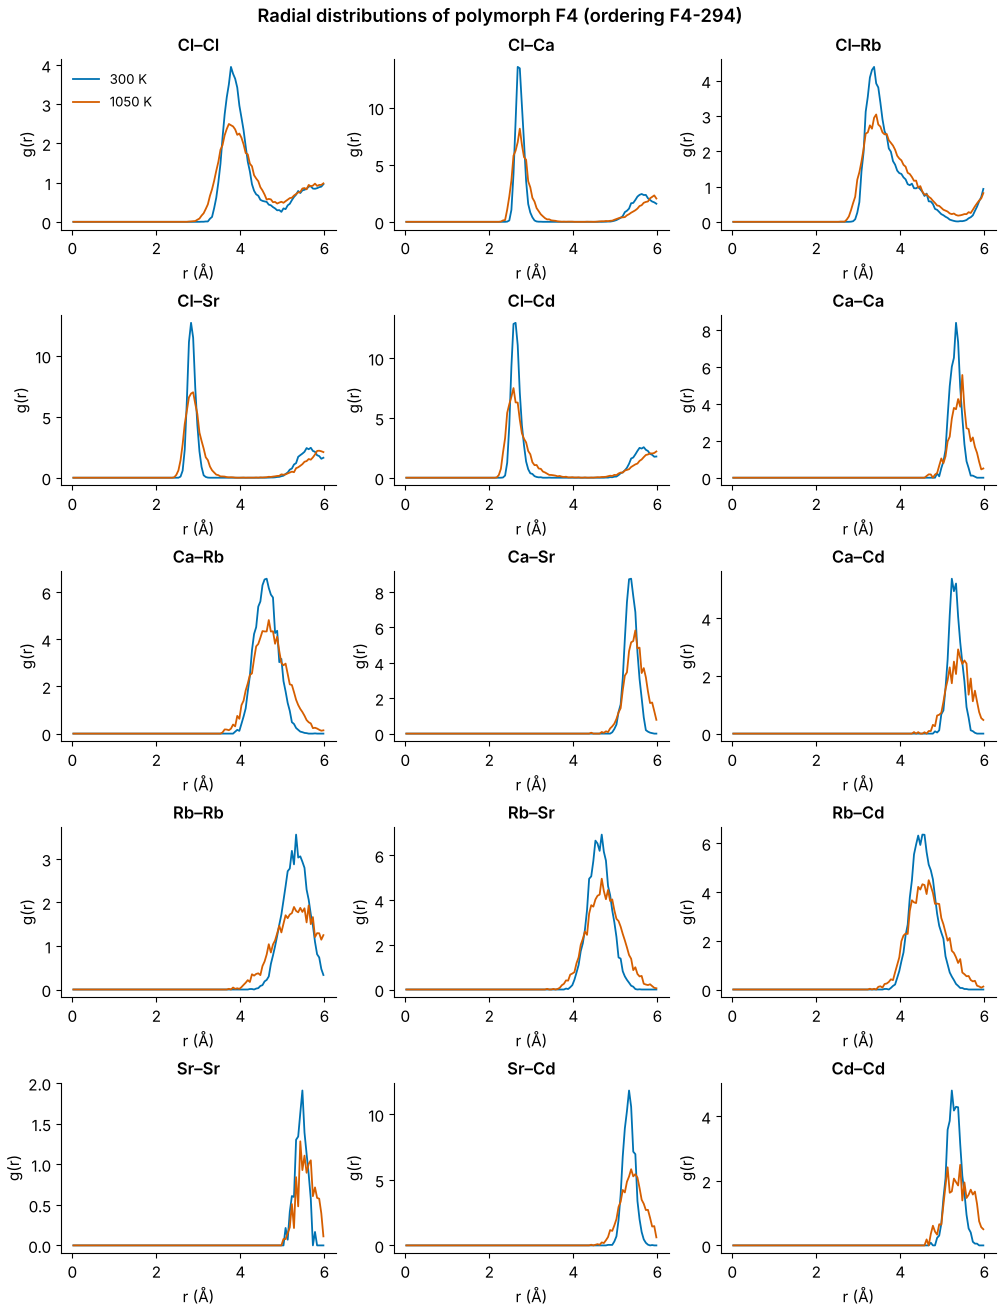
The radial distribution of each pair of elements in polymorph F4 (ordering F4-294), at 300 and 1050 K.

The number of neighbours is the integral of 4πr²ρ g(r) out to the minimum after the first peak, on the finer steps. A peak under 0.8 doesn't count, and a pair is left out unless g(r), smoothed, then falls to under 1 and under 0.6 of the peak within the range gathered.

| T (K) | Pair | Peak (Å) | Height | Minimum (Å) | Of the second round the first | Of the first round the second |
| --- | --- | --- | --- | --- | --- | --- |
| 300 | Cl–Cl | 3.78 | 4.0 | 5.00 | 9.81 | 9.81 |
| 500 | Cl–Cl | 3.83 | 3.3 | 4.90 | 9.18 | 9.18 |
| 675 | Cl–Cl | 3.83 | 2.9 | 4.80 | 8.78 | 8.78 |
| 850 | Cl–Cl | 3.78 | 2.6 | 4.90 | 8.89 | 8.89 |
| 1050 | Cl–Cl | 3.73 | 2.5 | 4.90 | 8.77 | 8.77 |
| 300 | Cl–Ca | 2.68 | 13.6 | 3.40 | 0.67 | 6.00 |
| 500 | Cl–Ca | 2.68 | 11.1 | 3.65 | 0.67 | 6.00 |
| 675 | Cl–Ca | 2.73 | 9.7 | 3.70 | 0.67 | 6.00 |
| 850 | Cl–Ca | 2.73 | 8.7 | 4.05 | 0.67 | 6.00 |
| 1050 | Cl–Ca | 2.73 | 8.2 | 4.15 | 0.67 | 6.00 |
| 300 | Cl–Rb | 3.38 | 4.4 | 5.40 | 4.00 | 12.00 |
| 500 | Cl–Rb | 3.38 | 3.6 | 5.40 | 4.00 | 11.99 |
| 675 | Cl–Rb | 3.48 | 3.3 | 5.40 | 3.99 | 11.98 |
| 850 | Cl–Rb | 3.43 | 3.2 | 5.40 | 3.99 | 11.96 |
| 1050 | Cl–Rb | 3.43 | 3.0 | 5.45 | 3.99 | 11.98 |
| 300 | Cl–Sr | 2.83 | 12.7 | 3.40 | 0.67 | 6.00 |
| 500 | Cl–Sr | 2.83 | 10.9 | 3.55 | 0.67 | 6.00 |
| 675 | Cl–Sr | 2.83 | 9.5 | 3.70 | 0.67 | 6.00 |
| 850 | Cl–Sr | 2.83 | 7.8 | 4.05 | 0.67 | 6.00 |
| 1050 | Cl–Sr | 2.88 | 7.0 | 4.00 | 0.67 | 6.00 |
| 300 | Cl–Cd | 2.62 | 12.9 | 3.60 | 0.67 | 6.00 |
| 500 | Cl–Cd | 2.62 | 10.0 | 3.85 | 0.67 | 6.00 |
| 675 | Cl–Cd | 2.58 | 9.1 | 3.85 | 0.67 | 6.00 |
| 850 | Cl–Cd | 2.53 | 8.2 | 4.10 | 0.67 | 6.00 |
| 1050 | Cl–Cd | 2.58 | 7.5 | 4.40 | 0.67 | 6.01 |
| 300 | Rb–Sr | 4.67 | 6.9 | 5.75 | 2.67 | 8.00 |
| 300 | Rb–Cd | 4.53 | 6.4 | 5.75 | 2.67 | 8.00 |

#### Vibrational spectra

Each element's spectrum is the power of the Fourier transform of its velocities, in overlapping windows of 4 ps, with the frequencies corrected for the time step. For comparison the 720 harmonic modes of the same box were found at 0 K by finite displacements, up to 9.3 THz, and 3 of them are imaginary, down to 0.71i THz. Those are counted as real here. The difference between the two is from expansion and anharmonic motion.

The spectrum of Cl in 1/THz, smoothed by a Gaussian of σ = 0.15 THz, up to 10.6 THz and without the empty rows:

| THz | Harmonic | 300 K | 500 K | 675 K | 850 K | 1050 K |
| --- | --- | --- | --- | --- | --- | --- |
| 0.12 | 0.023 | 0.002 | 0.009 | 0.008 | 0.008 | 0.007 |
| 0.38 | 0.028 | 0.013 | 0.022 | 0.022 | 0.024 | 0.024 |
| 0.62 | 0.067 | 0.047 | 0.053 | 0.053 | 0.055 | 0.059 |
| 0.88 | 0.103 | 0.086 | 0.099 | 0.097 | 0.096 | 0.100 |
| 1.12 | 0.107 | 0.110 | 0.136 | 0.135 | 0.131 | 0.135 |
| 1.38 | 0.124 | 0.128 | 0.157 | 0.162 | 0.157 | 0.163 |
| 1.62 | 0.155 | 0.150 | 0.170 | 0.180 | 0.172 | 0.184 |
| 1.88 | 0.183 | 0.169 | 0.183 | 0.187 | 0.181 | 0.194 |
| 2.12 | 0.174 | 0.185 | 0.196 | 0.197 | 0.196 | 0.202 |
| 2.38 | 0.149 | 0.195 | 0.211 | 0.212 | 0.211 | 0.212 |
| 2.62 | 0.169 | 0.206 | 0.222 | 0.223 | 0.216 | 0.217 |
| 2.88 | 0.219 | 0.225 | 0.224 | 0.224 | 0.213 | 0.216 |
| 3.12 | 0.275 | 0.234 | 0.218 | 0.217 | 0.207 | 0.210 |
| 3.38 | 0.281 | 0.230 | 0.207 | 0.204 | 0.200 | 0.198 |
| 3.62 | 0.249 | 0.216 | 0.194 | 0.184 | 0.185 | 0.179 |
| 3.88 | 0.196 | 0.185 | 0.172 | 0.161 | 0.161 | 0.153 |
| 4.12 | 0.112 | 0.143 | 0.139 | 0.135 | 0.135 | 0.131 |
| 4.38 | 0.086 | 0.104 | 0.108 | 0.110 | 0.114 | 0.114 |
| 4.62 | 0.061 | 0.083 | 0.090 | 0.090 | 0.095 | 0.101 |
| 4.88 | 0.054 | 0.074 | 0.079 | 0.077 | 0.085 | 0.091 |
| 5.12 | 0.058 | 0.073 | 0.072 | 0.072 | 0.080 | 0.082 |
| 5.38 | 0.048 | 0.073 | 0.070 | 0.070 | 0.077 | 0.077 |
| 5.62 | 0.051 | 0.068 | 0.067 | 0.069 | 0.075 | 0.075 |
| 5.88 | 0.066 | 0.067 | 0.066 | 0.068 | 0.074 | 0.075 |
| 6.12 | 0.051 | 0.077 | 0.067 | 0.071 | 0.074 | 0.074 |
| 6.38 | 0.047 | 0.087 | 0.071 | 0.076 | 0.075 | 0.073 |
| 6.62 | 0.076 | 0.090 | 0.075 | 0.075 | 0.074 | 0.072 |
| 6.88 | 0.088 | 0.084 | 0.073 | 0.072 | 0.074 | 0.070 |
| 7.12 | 0.093 | 0.077 | 0.069 | 0.070 | 0.071 | 0.068 |
| 7.38 | 0.103 | 0.078 | 0.067 | 0.067 | 0.068 | 0.065 |
| 7.62 | 0.076 | 0.080 | 0.068 | 0.067 | 0.066 | 0.060 |
| 7.88 | 0.064 | 0.083 | 0.069 | 0.066 | 0.062 | 0.053 |
| 8.12 | 0.076 | 0.085 | 0.065 | 0.060 | 0.056 | 0.046 |
| 8.38 | 0.103 | 0.067 | 0.056 | 0.050 | 0.045 | 0.038 |
| 8.62 | 0.099 | 0.041 | 0.040 | 0.038 | 0.034 | 0.030 |
| 8.88 | 0.050 | 0.022 | 0.026 | 0.027 | 0.026 | 0.024 |
| 9.12 | 0.018 | 0.013 | 0.017 | 0.018 | 0.019 | 0.019 |
| 9.38 | 0.006 | 0.008 | 0.012 | 0.014 | 0.015 | 0.015 |
| 9.62 | 0.000 | 0.006 | 0.009 | 0.011 | 0.012 | 0.012 |
| 9.88 | 0.000 | 0.005 | 0.007 | 0.008 | 0.010 | 0.010 |
| 10.12 | 0.000 | 0.004 | 0.006 | 0.007 | 0.008 | 0.008 |
| 10.38 | 0.000 | 0.003 | 0.005 | 0.006 | 0.007 | 0.007 |
| 10.62 | 0.000 | 0.003 | 0.004 | 0.005 | 0.006 | 0.006 |

The spectrum of Ca in 1/THz, smoothed by a Gaussian of σ = 0.15 THz, up to 10.6 THz and without the empty rows:

| THz | Harmonic | 300 K | 500 K | 675 K | 850 K | 1050 K |
| --- | --- | --- | --- | --- | --- | --- |
| 0.12 | 0.007 | 0.000 | 0.001 | 0.001 | 0.001 | 0.001 |
| 0.38 | 0.004 | 0.004 | 0.004 | 0.004 | 0.005 | 0.005 |
| 0.62 | 0.014 | 0.018 | 0.015 | 0.015 | 0.017 | 0.017 |
| 0.88 | 0.024 | 0.032 | 0.031 | 0.031 | 0.032 | 0.032 |
| 1.12 | 0.032 | 0.037 | 0.041 | 0.042 | 0.041 | 0.046 |
| 1.38 | 0.044 | 0.041 | 0.047 | 0.047 | 0.048 | 0.056 |
| 1.62 | 0.051 | 0.051 | 0.051 | 0.053 | 0.054 | 0.062 |
| 1.88 | 0.061 | 0.059 | 0.055 | 0.058 | 0.059 | 0.067 |
| 2.12 | 0.057 | 0.062 | 0.057 | 0.064 | 0.064 | 0.073 |
| 2.38 | 0.057 | 0.062 | 0.062 | 0.072 | 0.070 | 0.080 |
| 2.62 | 0.073 | 0.068 | 0.073 | 0.077 | 0.076 | 0.088 |
| 2.88 | 0.070 | 0.082 | 0.085 | 0.085 | 0.082 | 0.096 |
| 3.12 | 0.088 | 0.091 | 0.090 | 0.096 | 0.090 | 0.108 |
| 3.38 | 0.090 | 0.094 | 0.090 | 0.101 | 0.101 | 0.116 |
| 3.62 | 0.070 | 0.088 | 0.092 | 0.103 | 0.113 | 0.122 |
| 3.88 | 0.081 | 0.078 | 0.103 | 0.112 | 0.128 | 0.130 |
| 4.12 | 0.082 | 0.080 | 0.115 | 0.129 | 0.144 | 0.142 |
| 4.38 | 0.072 | 0.095 | 0.126 | 0.149 | 0.156 | 0.155 |
| 4.62 | 0.110 | 0.118 | 0.144 | 0.158 | 0.162 | 0.161 |
| 4.88 | 0.141 | 0.132 | 0.158 | 0.163 | 0.173 | 0.171 |
| 5.12 | 0.142 | 0.152 | 0.178 | 0.182 | 0.189 | 0.186 |
| 5.38 | 0.110 | 0.177 | 0.197 | 0.194 | 0.189 | 0.192 |
| 5.62 | 0.178 | 0.179 | 0.190 | 0.187 | 0.184 | 0.181 |
| 5.88 | 0.238 | 0.182 | 0.178 | 0.170 | 0.175 | 0.161 |
| 6.12 | 0.140 | 0.172 | 0.156 | 0.151 | 0.156 | 0.147 |
| 6.38 | 0.151 | 0.148 | 0.138 | 0.142 | 0.142 | 0.143 |
| 6.62 | 0.099 | 0.148 | 0.144 | 0.141 | 0.138 | 0.141 |
| 6.88 | 0.058 | 0.158 | 0.149 | 0.139 | 0.137 | 0.135 |
| 7.12 | 0.131 | 0.154 | 0.145 | 0.137 | 0.129 | 0.132 |
| 7.38 | 0.207 | 0.167 | 0.146 | 0.135 | 0.123 | 0.125 |
| 7.62 | 0.126 | 0.180 | 0.152 | 0.135 | 0.123 | 0.110 |
| 7.88 | 0.122 | 0.185 | 0.156 | 0.133 | 0.121 | 0.097 |
| 8.12 | 0.155 | 0.195 | 0.150 | 0.117 | 0.110 | 0.084 |
| 8.38 | 0.226 | 0.169 | 0.130 | 0.098 | 0.092 | 0.073 |
| 8.62 | 0.280 | 0.116 | 0.094 | 0.082 | 0.070 | 0.061 |
| 8.88 | 0.239 | 0.068 | 0.057 | 0.062 | 0.052 | 0.046 |
| 9.12 | 0.117 | 0.036 | 0.037 | 0.041 | 0.039 | 0.035 |
| 9.38 | 0.043 | 0.021 | 0.028 | 0.030 | 0.029 | 0.028 |
| 9.62 | 0.003 | 0.014 | 0.021 | 0.023 | 0.022 | 0.022 |
| 9.88 | 0.000 | 0.010 | 0.015 | 0.019 | 0.019 | 0.019 |
| 10.12 | 0.000 | 0.008 | 0.012 | 0.015 | 0.016 | 0.017 |
| 10.38 | 0.000 | 0.006 | 0.009 | 0.013 | 0.014 | 0.015 |
| 10.62 | 0.000 | 0.005 | 0.008 | 0.010 | 0.013 | 0.012 |

The spectrum of Rb in 1/THz, smoothed by a Gaussian of σ = 0.15 THz, up to 10.6 THz and without the empty rows:

| THz | Harmonic | 300 K | 500 K | 675 K | 850 K | 1050 K |
| --- | --- | --- | --- | --- | --- | --- |
| 0.12 | 0.057 | 0.007 | 0.012 | 0.011 | 0.010 | 0.011 |
| 0.38 | 0.115 | 0.050 | 0.053 | 0.048 | 0.047 | 0.052 |
| 0.62 | 0.370 | 0.197 | 0.193 | 0.171 | 0.173 | 0.171 |
| 0.88 | 0.549 | 0.401 | 0.432 | 0.413 | 0.413 | 0.397 |
| 1.12 | 0.482 | 0.544 | 0.608 | 0.649 | 0.657 | 0.647 |
| 1.38 | 0.483 | 0.591 | 0.638 | 0.704 | 0.716 | 0.732 |
| 1.62 | 0.420 | 0.528 | 0.555 | 0.575 | 0.571 | 0.596 |
| 1.88 | 0.344 | 0.402 | 0.401 | 0.394 | 0.385 | 0.397 |
| 2.12 | 0.278 | 0.282 | 0.267 | 0.257 | 0.252 | 0.253 |
| 2.38 | 0.178 | 0.198 | 0.188 | 0.173 | 0.173 | 0.166 |
| 2.62 | 0.134 | 0.162 | 0.142 | 0.127 | 0.126 | 0.115 |
| 2.88 | 0.132 | 0.149 | 0.111 | 0.098 | 0.092 | 0.086 |
| 3.12 | 0.134 | 0.128 | 0.087 | 0.076 | 0.071 | 0.068 |
| 3.38 | 0.122 | 0.097 | 0.067 | 0.058 | 0.057 | 0.054 |
| 3.62 | 0.085 | 0.069 | 0.051 | 0.046 | 0.046 | 0.043 |
| 3.88 | 0.050 | 0.049 | 0.040 | 0.037 | 0.037 | 0.034 |
| 4.12 | 0.019 | 0.033 | 0.031 | 0.030 | 0.029 | 0.028 |
| 4.38 | 0.008 | 0.023 | 0.023 | 0.024 | 0.024 | 0.023 |
| 4.62 | 0.005 | 0.017 | 0.017 | 0.019 | 0.019 | 0.019 |
| 4.88 | 0.003 | 0.013 | 0.014 | 0.015 | 0.016 | 0.016 |
| 5.12 | 0.002 | 0.010 | 0.011 | 0.012 | 0.013 | 0.013 |
| 5.38 | 0.001 | 0.008 | 0.009 | 0.010 | 0.011 | 0.010 |
| 5.62 | 0.001 | 0.006 | 0.007 | 0.008 | 0.009 | 0.009 |
| 5.88 | 0.001 | 0.005 | 0.006 | 0.007 | 0.007 | 0.008 |
| 6.12 | 0.001 | 0.004 | 0.005 | 0.005 | 0.006 | 0.006 |
| 6.38 | 0.000 | 0.003 | 0.004 | 0.004 | 0.005 | 0.005 |
| 6.62 | 0.000 | 0.002 | 0.003 | 0.003 | 0.004 | 0.005 |
| 6.88 | 0.000 | 0.002 | 0.003 | 0.003 | 0.004 | 0.004 |
| 7.12 | 0.000 | 0.002 | 0.002 | 0.002 | 0.003 | 0.004 |
| 7.38 | 0.000 | 0.002 | 0.002 | 0.002 | 0.003 | 0.003 |
| 7.62 | 0.000 | 0.002 | 0.002 | 0.002 | 0.003 | 0.003 |
| 7.88 | 0.000 | 0.002 | 0.002 | 0.002 | 0.002 | 0.002 |
| 8.12 | 0.001 | 0.002 | 0.002 | 0.002 | 0.002 | 0.002 |
| 8.38 | 0.001 | 0.001 | 0.001 | 0.001 | 0.002 | 0.002 |
| 8.62 | 0.001 | 0.001 | 0.001 | 0.001 | 0.001 | 0.001 |
| 8.88 | 0.001 | 0.001 | 0.001 | 0.001 | 0.001 | 0.001 |
| 9.12 | 0.000 | 0.000 | 0.001 | 0.001 | 0.001 | 0.001 |
| 9.38 | 0.000 | 0.000 | 0.000 | 0.000 | 0.001 | 0.001 |
| 9.62 | 0.000 | 0.000 | 0.000 | 0.000 | 0.000 | 0.001 |

The spectrum of Sr in 1/THz, smoothed by a Gaussian of σ = 0.15 THz, up to 10.6 THz and without the empty rows:

| THz | Harmonic | 300 K | 500 K | 675 K | 850 K | 1050 K |
| --- | --- | --- | --- | --- | --- | --- |
| 0.12 | 0.016 | 0.002 | 0.002 | 0.002 | 0.002 | 0.003 |
| 0.38 | 0.010 | 0.015 | 0.011 | 0.013 | 0.013 | 0.016 |
| 0.62 | 0.049 | 0.057 | 0.043 | 0.045 | 0.047 | 0.050 |
| 0.88 | 0.081 | 0.093 | 0.085 | 0.088 | 0.091 | 0.094 |
| 1.12 | 0.088 | 0.100 | 0.106 | 0.111 | 0.114 | 0.127 |
| 1.38 | 0.119 | 0.114 | 0.117 | 0.123 | 0.126 | 0.139 |
| 1.62 | 0.133 | 0.138 | 0.134 | 0.138 | 0.138 | 0.145 |
| 1.88 | 0.147 | 0.154 | 0.148 | 0.151 | 0.149 | 0.162 |
| 2.12 | 0.150 | 0.173 | 0.159 | 0.164 | 0.171 | 0.196 |
| 2.38 | 0.190 | 0.192 | 0.176 | 0.194 | 0.214 | 0.236 |
| 2.62 | 0.211 | 0.208 | 0.212 | 0.238 | 0.273 | 0.265 |
| 2.88 | 0.185 | 0.234 | 0.258 | 0.279 | 0.322 | 0.290 |
| 3.12 | 0.214 | 0.255 | 0.285 | 0.293 | 0.311 | 0.291 |
| 3.38 | 0.243 | 0.245 | 0.271 | 0.266 | 0.255 | 0.264 |
| 3.62 | 0.225 | 0.206 | 0.225 | 0.212 | 0.203 | 0.219 |
| 3.88 | 0.171 | 0.166 | 0.190 | 0.179 | 0.167 | 0.172 |
| 4.12 | 0.120 | 0.142 | 0.170 | 0.177 | 0.150 | 0.143 |
| 4.38 | 0.171 | 0.139 | 0.161 | 0.163 | 0.137 | 0.127 |
| 4.62 | 0.204 | 0.144 | 0.151 | 0.129 | 0.120 | 0.118 |
| 4.88 | 0.152 | 0.125 | 0.119 | 0.103 | 0.111 | 0.114 |
| 5.12 | 0.129 | 0.102 | 0.102 | 0.097 | 0.105 | 0.107 |
| 5.38 | 0.064 | 0.107 | 0.112 | 0.102 | 0.100 | 0.098 |
| 5.62 | 0.081 | 0.106 | 0.113 | 0.101 | 0.097 | 0.084 |
| 5.88 | 0.130 | 0.107 | 0.105 | 0.093 | 0.087 | 0.070 |
| 6.12 | 0.073 | 0.117 | 0.087 | 0.081 | 0.070 | 0.060 |
| 6.38 | 0.092 | 0.105 | 0.069 | 0.068 | 0.056 | 0.053 |
| 6.62 | 0.086 | 0.079 | 0.059 | 0.056 | 0.049 | 0.050 |
| 6.88 | 0.065 | 0.061 | 0.050 | 0.047 | 0.044 | 0.044 |
| 7.12 | 0.070 | 0.053 | 0.044 | 0.042 | 0.039 | 0.037 |
| 7.38 | 0.076 | 0.049 | 0.037 | 0.039 | 0.035 | 0.033 |
| 7.62 | 0.052 | 0.042 | 0.033 | 0.034 | 0.032 | 0.029 |
| 7.88 | 0.036 | 0.036 | 0.031 | 0.031 | 0.028 | 0.025 |
| 8.12 | 0.039 | 0.035 | 0.029 | 0.027 | 0.024 | 0.020 |
| 8.38 | 0.044 | 0.029 | 0.024 | 0.022 | 0.020 | 0.016 |
| 8.62 | 0.046 | 0.018 | 0.017 | 0.016 | 0.015 | 0.013 |
| 8.88 | 0.018 | 0.009 | 0.011 | 0.011 | 0.011 | 0.011 |
| 9.12 | 0.004 | 0.006 | 0.008 | 0.008 | 0.009 | 0.009 |
| 9.38 | 0.001 | 0.004 | 0.006 | 0.006 | 0.007 | 0.007 |
| 9.62 | 0.000 | 0.003 | 0.005 | 0.005 | 0.006 | 0.006 |
| 9.88 | 0.000 | 0.003 | 0.004 | 0.004 | 0.005 | 0.005 |
| 10.12 | 0.000 | 0.002 | 0.003 | 0.004 | 0.005 | 0.005 |
| 10.38 | 0.000 | 0.002 | 0.003 | 0.003 | 0.004 | 0.004 |
| 10.62 | 0.000 | 0.002 | 0.002 | 0.003 | 0.003 | 0.004 |

The spectrum of Cd in 1/THz, smoothed by a Gaussian of σ = 0.15 THz, up to 10.6 THz and without the empty rows:

| THz | Harmonic | 300 K | 500 K | 675 K | 850 K | 1050 K |
| --- | --- | --- | --- | --- | --- | --- |
| 0.12 | 0.020 | 0.002 | 0.003 | 0.003 | 0.005 | 0.007 |
| 0.38 | 0.011 | 0.019 | 0.016 | 0.019 | 0.021 | 0.033 |
| 0.62 | 0.048 | 0.077 | 0.060 | 0.069 | 0.077 | 0.107 |
| 0.88 | 0.092 | 0.136 | 0.133 | 0.144 | 0.160 | 0.205 |
| 1.12 | 0.134 | 0.164 | 0.197 | 0.211 | 0.227 | 0.282 |
| 1.38 | 0.198 | 0.211 | 0.244 | 0.257 | 0.270 | 0.321 |
| 1.62 | 0.254 | 0.279 | 0.286 | 0.284 | 0.291 | 0.326 |
| 1.88 | 0.281 | 0.319 | 0.312 | 0.302 | 0.303 | 0.316 |
| 2.12 | 0.306 | 0.314 | 0.315 | 0.314 | 0.318 | 0.296 |
| 2.38 | 0.298 | 0.292 | 0.310 | 0.316 | 0.312 | 0.275 |
| 2.62 | 0.290 | 0.286 | 0.294 | 0.306 | 0.283 | 0.252 |
| 2.88 | 0.305 | 0.278 | 0.264 | 0.271 | 0.248 | 0.218 |
| 3.12 | 0.228 | 0.239 | 0.229 | 0.230 | 0.207 | 0.188 |
| 3.38 | 0.203 | 0.195 | 0.193 | 0.195 | 0.169 | 0.158 |
| 3.62 | 0.192 | 0.171 | 0.165 | 0.159 | 0.150 | 0.134 |
| 3.88 | 0.149 | 0.155 | 0.147 | 0.136 | 0.139 | 0.113 |
| 4.12 | 0.128 | 0.136 | 0.131 | 0.126 | 0.119 | 0.092 |
| 4.38 | 0.137 | 0.113 | 0.112 | 0.107 | 0.096 | 0.075 |
| 4.62 | 0.113 | 0.096 | 0.094 | 0.080 | 0.073 | 0.062 |
| 4.88 | 0.119 | 0.078 | 0.071 | 0.057 | 0.054 | 0.050 |
| 5.12 | 0.104 | 0.060 | 0.051 | 0.041 | 0.043 | 0.041 |
| 5.38 | 0.038 | 0.046 | 0.040 | 0.033 | 0.036 | 0.035 |
| 5.62 | 0.048 | 0.034 | 0.032 | 0.029 | 0.033 | 0.031 |
| 5.88 | 0.035 | 0.026 | 0.027 | 0.026 | 0.029 | 0.030 |
| 6.12 | 0.016 | 0.025 | 0.025 | 0.026 | 0.027 | 0.030 |
| 6.38 | 0.008 | 0.028 | 0.025 | 0.028 | 0.027 | 0.028 |
| 6.62 | 0.024 | 0.032 | 0.027 | 0.028 | 0.027 | 0.028 |
| 6.88 | 0.035 | 0.032 | 0.027 | 0.026 | 0.028 | 0.028 |
| 7.12 | 0.033 | 0.027 | 0.024 | 0.024 | 0.027 | 0.027 |
| 7.38 | 0.050 | 0.021 | 0.021 | 0.020 | 0.025 | 0.026 |
| 7.62 | 0.035 | 0.017 | 0.018 | 0.018 | 0.023 | 0.024 |
| 7.88 | 0.012 | 0.016 | 0.016 | 0.017 | 0.021 | 0.021 |
| 8.12 | 0.010 | 0.016 | 0.014 | 0.015 | 0.018 | 0.019 |
| 8.38 | 0.013 | 0.013 | 0.013 | 0.013 | 0.015 | 0.017 |
| 8.62 | 0.009 | 0.009 | 0.010 | 0.010 | 0.013 | 0.014 |
| 8.88 | 0.005 | 0.006 | 0.008 | 0.008 | 0.011 | 0.011 |
| 9.12 | 0.002 | 0.004 | 0.006 | 0.006 | 0.009 | 0.009 |
| 9.38 | 0.000 | 0.003 | 0.004 | 0.005 | 0.007 | 0.008 |
| 9.62 | 0.000 | 0.003 | 0.004 | 0.004 | 0.006 | 0.007 |
| 9.88 | 0.000 | 0.002 | 0.003 | 0.004 | 0.005 | 0.006 |
| 10.12 | 0.000 | 0.002 | 0.003 | 0.003 | 0.004 | 0.005 |
| 10.38 | 0.000 | 0.002 | 0.002 | 0.003 | 0.004 | 0.004 |
| 10.62 | 0.000 | 0.001 | 0.002 | 0.002 | 0.003 | 0.004 |

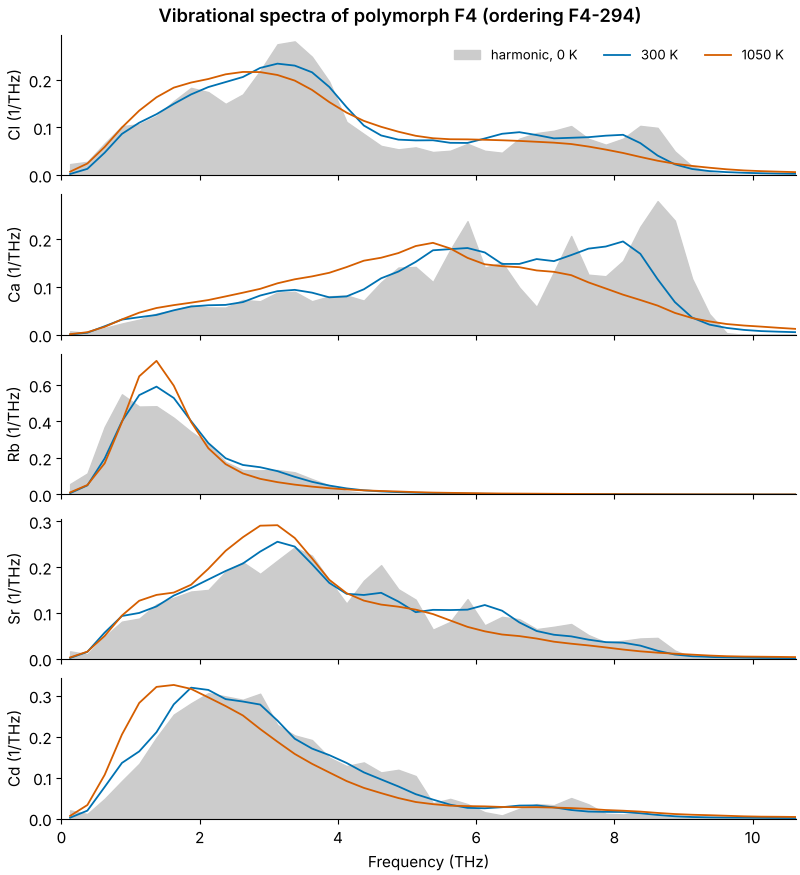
Each element's vibrational spectrum in polymorph F4 (ordering F4-294), from its velocities at 300 and 1050 K, over the harmonic spectrum of the same box at 0 K (grey). Each curve has an area of 1.

Each element's mean frequency is the first moment of its spectrum before smoothing, from 0.2 THz to a quarter above the highest harmonic mode. Broad tails count in it, so it can rise while the peaks fall. The table has it in THz, with the error from the scatter between parts of the run, and its change from the harmonic one.

| Element | Harmonic | 300 K | 500 K | 675 K | 850 K | 1050 K |
| --- | --- | --- | --- | --- | --- | --- |
| Cl | 4.04 | 4.07 ± 0.03 (+0.7%) | 3.90 ± 0.03 (−3.3%) | 3.90 ± 0.01 (−3.4%) | 3.94 ± 0.02 (−2.5%) | 3.86 ± 0.04 (−4.4%) |
| Ca | 6.04 | 5.80 ± 0.05 (−4.0%) | 5.65 ± 0.05 (−6.4%) | 5.54 ± 0.01 (−8.2%) | 5.48 ± 0.04 (−9.2%) | 5.32 ± 0.06 (−11.8%) |
| Rb | 1.65 | 1.84 ± 0.01 (+11.1%) | 1.76 ± 0.01 (+6.7%) | 1.75 ± 0.01 (+5.9%) | 1.76 ± 0.02 (+6.3%) | 1.76 ± 0.01 (+6.2%) |
| Sr | 3.98 | 3.88 ± 0.02 (−2.6%) | 3.81 ± 0.02 (−4.2%) | 3.75 ± 0.03 (−5.9%) | 3.67 ± 0.05 (−7.8%) | 3.59 ± 0.03 (−9.9%) |
| Cd | 3.11 | 3.00 ± 0.01 (−3.7%) | 2.96 ± 0.04 (−4.7%) | 2.92 ± 0.03 (−6.1%) | 2.95 ± 0.05 (−5.3%) | 2.83 ± 0.02 (−9.0%) |

### Ordering F4-1518

#### The box

Relaxed again in the learned potential, the cell has 60 atoms, with a = 10.468, b = 11.992 and c = 16.530 Å, α = 82.0°, β = 72.1° and γ = 64.3°. Its volume is 29.663 Å³ per atom, 0.9% less than in r²SCAN+rVV10. This is the smallest cell with its shortest edges, and all directions below refer to it.

| Atom | Element | x | y | z |
| --- | --- | --- | --- | --- |
| 1 | Cl | 0.6748 | 0.9964 | 0.1735 |
| 2 | Cl | 0.5058 | 0.9877 | 0.4814 |
| 3 | Cl | 0.3385 | 0.9864 | 0.8467 |
| 4 | Cl | 0.1986 | 0.2500 | 0.0038 |
| 5 | Cl | 0.2751 | 0.2385 | 0.2091 |
| 6 | Cl | 0.9266 | 0.2407 | 0.8933 |
| 7 | Cl | 0.2409 | 0.2166 | 0.6603 |
| 8 | Cl | 0.1606 | 0.2610 | 0.4393 |
| 9 | Cl | 0.5280 | 0.2543 | 0.3319 |
| 10 | Cl | 0.0586 | 0.5111 | 0.8472 |
| 11 | Cl | 0.4172 | 0.5028 | 0.1667 |
| 12 | Cl | 0.2540 | 0.4861 | 0.5105 |
| 13 | Cl | 0.8390 | 0.7711 | 0.5364 |
| 14 | Cl | 0.0673 | 0.7370 | 0.1324 |
| 15 | Cl | 0.0938 | 0.7278 | 0.6772 |
| 16 | Cl | 0.8210 | 0.7612 | 0.9986 |
| 17 | Cl | 0.1604 | 0.7520 | 0.3231 |
| 18 | Cl | 0.7181 | 0.7376 | 0.8049 |
| 19 | Cl | 0.1656 | 0.9906 | 0.1598 |
| 20 | Cl | 0.0533 | 0.9962 | 0.5042 |
| 21 | Cl | 0.8199 | 0.9865 | 0.8219 |
| 22 | Cl | 0.5449 | 0.2439 | 0.0058 |
| 23 | Cl | 0.8095 | 0.2533 | 0.1230 |
| 24 | Cl | 0.4746 | 0.2629 | 0.7716 |
| 25 | Cl | 0.8760 | 0.2603 | 0.6709 |
| 26 | Cl | 0.6138 | 0.2274 | 0.5425 |
| 27 | Cl | 0.8937 | 0.2439 | 0.3282 |
| 28 | Cl | 0.5558 | 0.5135 | 0.8333 |
| 29 | Cl | 0.9144 | 0.4977 | 0.1636 |
| 30 | Cl | 0.7549 | 0.5135 | 0.5154 |
| 31 | Cl | 0.4262 | 0.7203 | 0.4598 |
| 32 | Cl | 0.5191 | 0.7554 | 0.1940 |
| 33 | Cl | 0.4826 | 0.7688 | 0.6670 |
| 34 | Cl | 0.4201 | 0.7402 | 0.0006 |
| 35 | Cl | 0.7723 | 0.7343 | 0.3350 |
| 36 | Cl | 0.1791 | 0.7645 | 0.8648 |
| 37 | Ca | 0.3826 | 0.2384 | 0.4967 |
| 38 | Ca | 0.5411 | 0.2486 | 0.1677 |
| 39 | Ca | 0.7926 | 0.7473 | 0.1678 |
| 40 | Ca | 0.0440 | 0.2445 | 0.1648 |
| 41 | Rb | 0.1465 | 0.9821 | 0.6874 |
| 42 | Rb | 0.0035 | 0.9864 | 0.0091 |
| 43 | Rb | 0.3403 | 0.9896 | 0.3350 |
| 44 | Rb | 0.0993 | 0.5027 | 0.3154 |
| 45 | Rb | 0.7444 | 0.5118 | 0.9991 |
| 46 | Rb | 0.9272 | 0.5142 | 0.6628 |
| 47 | Rb | 0.6204 | 0.9892 | 0.6768 |
| 48 | Rb | 0.4888 | 0.9859 | 0.0120 |
| 49 | Rb | 0.8273 | 0.9926 | 0.3332 |
| 50 | Rb | 0.5971 | 0.4991 | 0.3153 |
| 51 | Rb | 0.2491 | 0.5109 | 0.9934 |
| 52 | Rb | 0.4361 | 0.5112 | 0.6525 |
| 53 | Sr | 0.2019 | 0.2498 | 0.8334 |
| 54 | Sr | 0.1326 | 0.7442 | 0.4993 |
| 55 | Sr | 0.6993 | 0.2489 | 0.8345 |
| 56 | Sr | 0.8834 | 0.2520 | 0.5004 |
| 57 | Cd | 0.2927 | 0.7471 | 0.1623 |
| 58 | Cd | 0.9479 | 0.7497 | 0.8361 |
| 59 | Cd | 0.4508 | 0.7494 | 0.8330 |
| 60 | Cd | 0.6282 | 0.7504 | 0.4991 |

It was repeated 2×2×1 times, which gives 240 atoms and a box 15.7 Å wide at its narrowest. The time step was 3 fs, set by the lightest atom.

#### Heating until it flows

Three independent runs began at 100 K and were heated at 20 K/ps at zero pressure, with the cell free to change size and shape. The first run's table has every element. Each row is a mean over 2 ps. An element's order is the projection of its 20 strongest Bragg amplitudes on those of the crystal at rest, Re Σ F(hkl) F₀(hkl)* / Σ |F₀(hkl)|². Vibration lowers it gently, and melting takes it to 0. Its move is the mean squared shift, in Å², of its atoms' mean positions since two rows before. The order counts as lost from where its mean over the atoms stays under 0.25, which sliding layers or turning groups can bring about too. The box flows from where every element's move stays over 1.5 Å².

| T (K) | Enthalpy (meV/atom) | V (Å³/atom) | Cl order | Ca order | Rb order | Sr order | Cd order | Mean order | Cl move | Ca move | Rb move | Sr move | Cd move |
| --- | --- | --- | --- | --- | --- | --- | --- | --- | --- | --- | --- | --- | --- |
| 120 | 0.0 | 29.805 | 0.75 | 0.99 | 0.93 | 0.99 | 0.99 | 0.83 | 0.00 | 0.00 | 0.00 | 0.00 | 0.00 |
| 160 | 10.1 | 29.868 | 0.73 | 0.99 | 0.93 | 0.99 | 0.99 | 0.82 | 0.01 | 0.00 | 0.01 | 0.00 | 0.00 |
| 199 | 19.2 | 29.845 | 0.72 | 0.99 | 0.93 | 0.98 | 0.99 | 0.82 | 0.01 | 0.00 | 0.01 | 0.00 | 0.00 |
| 239 | 30.7 | 30.047 | 0.72 | 0.98 | 0.92 | 0.98 | 0.99 | 0.81 | 0.02 | 0.00 | 0.02 | 0.00 | 0.00 |
| 279 | 40.5 | 30.128 | 0.72 | 0.98 | 0.91 | 0.97 | 0.99 | 0.81 | 0.01 | 0.00 | 0.01 | 0.00 | 0.00 |
| 319 | 52.2 | 30.351 | 0.73 | 0.97 | 0.91 | 0.97 | 0.98 | 0.82 | 0.02 | 0.00 | 0.02 | 0.00 | 0.00 |
| 358 | 64.1 | 30.461 | 0.75 | 0.98 | 0.90 | 0.96 | 0.98 | 0.82 | 0.01 | 0.00 | 0.02 | 0.00 | 0.00 |
| 398 | 78.0 | 30.719 | 0.75 | 0.97 | 0.89 | 0.96 | 0.98 | 0.82 | 0.04 | 0.00 | 0.02 | 0.00 | 0.00 |
| 438 | 84.1 | 30.868 | 0.75 | 0.97 | 0.88 | 0.97 | 0.98 | 0.82 | 0.05 | 0.00 | 0.03 | 0.00 | 0.00 |
| 478 | 96.7 | 30.991 | 0.76 | 0.96 | 0.88 | 0.96 | 0.97 | 0.83 | 0.04 | 0.00 | 0.02 | 0.00 | 0.00 |
| 518 | 113.1 | 30.830 | 0.72 | 0.96 | 0.86 | 0.95 | 0.96 | 0.80 | 0.04 | 0.01 | 0.03 | 0.01 | 0.01 |
| 557 | 120.6 | 30.867 | 0.75 | 0.96 | 0.87 | 0.95 | 0.96 | 0.81 | 0.08 | 0.00 | 0.03 | 0.01 | 0.01 |
| 597 | 125.7 | 31.078 | 0.74 | 0.95 | 0.86 | 0.95 | 0.97 | 0.81 | 0.06 | 0.01 | 0.03 | 0.01 | 0.01 |
| 637 | 135.1 | 31.091 | 0.73 | 0.95 | 0.86 | 0.95 | 0.97 | 0.80 | 0.08 | 0.01 | 0.03 | 0.01 | 0.01 |
| 677 | 148.5 | 31.372 | 0.75 | 0.95 | 0.85 | 0.94 | 0.96 | 0.81 | 0.04 | 0.01 | 0.04 | 0.01 | 0.01 |
| 716 | 155.4 | 31.058 | 0.71 | 0.94 | 0.84 | 0.94 | 0.95 | 0.78 | 0.05 | 0.01 | 0.03 | 0.01 | 0.01 |
| 756 | 165.3 | 31.492 | 0.68 | 0.94 | 0.82 | 0.93 | 0.94 | 0.76 | 0.08 | 0.01 | 0.04 | 0.01 | 0.01 |
| 796 | 184.1 | 31.601 | 0.70 | 0.93 | 0.81 | 0.93 | 0.94 | 0.77 | 0.08 | 0.01 | 0.04 | 0.01 | 0.01 |
| 836 | 189.1 | 31.650 | 0.70 | 0.93 | 0.80 | 0.91 | 0.94 | 0.76 | 0.14 | 0.01 | 0.05 | 0.01 | 0.02 |
| 876 | 215.0 | 32.122 | 0.64 | 0.92 | 0.79 | 0.90 | 0.92 | 0.73 | 0.12 | 0.01 | 0.05 | 0.01 | 0.03 |
| 915 | 221.5 | 32.525 | 0.65 | 0.91 | 0.77 | 0.91 | 0.94 | 0.73 | 0.22 | 0.01 | 0.07 | 0.01 | 0.02 |
| 955 | 235.3 | 32.060 | 0.63 | 0.92 | 0.77 | 0.91 | 0.92 | 0.72 | 0.16 | 0.01 | 0.07 | 0.01 | 0.03 |
| 995 | 236.6 | 31.977 | 0.66 | 0.92 | 0.78 | 0.92 | 0.92 | 0.74 | 0.22 | 0.01 | 0.06 | 0.01 | 0.02 |
| 1035 | 249.2 | 32.220 | 0.65 | 0.91 | 0.77 | 0.90 | 0.92 | 0.73 | 0.21 | 0.01 | 0.06 | 0.02 | 0.03 |
| 1074 | 260.5 | 32.665 | 0.62 | 0.90 | 0.76 | 0.88 | 0.92 | 0.70 | 0.21 | 0.01 | 0.06 | 0.01 | 0.03 |
| 1114 | 271.4 | 32.552 | 0.59 | 0.89 | 0.75 | 0.88 | 0.88 | 0.68 | 0.19 | 0.01 | 0.07 | 0.02 | 0.05 |
| 1154 | 290.1 | 33.118 | 0.58 | 0.88 | 0.72 | 0.88 | 0.88 | 0.67 | 0.18 | 0.02 | 0.07 | 0.02 | 0.06 |
| 1194 | 310.9 | 33.516 | 0.59 | 0.88 | 0.70 | 0.86 | 0.89 | 0.67 | 0.23 | 0.02 | 0.08 | 0.02 | 0.06 |
| 1234 | 308.0 | 33.046 | 0.60 | 0.89 | 0.73 | 0.87 | 0.89 | 0.68 | 0.15 | 0.02 | 0.09 | 0.03 | 0.04 |
| 1273 | 319.2 | 33.967 | 0.59 | 0.86 | 0.69 | 0.87 | 0.89 | 0.67 | 0.12 | 0.03 | 0.11 | 0.02 | 0.05 |
| 1313 | 336.3 | 34.138 | 0.56 | 0.86 | 0.68 | 0.86 | 0.86 | 0.65 | 0.15 | 0.03 | 0.11 | 0.03 | 0.09 |
| 1353 | 349.2 | 33.412 | 0.55 | 0.86 | 0.67 | 0.84 | 0.84 | 0.63 | 0.22 | 0.04 | 0.11 | 0.04 | 0.09 |
| 1393 | 346.2 | 33.238 | 0.54 | 0.84 | 0.70 | 0.86 | 0.87 | 0.63 | 0.32 | 0.04 | 0.12 | 0.04 | 0.09 |
| 1433 | 371.4 | 34.103 | 0.49 | 0.78 | 0.65 | 0.80 | 0.82 | 0.59 | 0.76 | 0.15 | 0.18 | 0.07 | 0.11 |
| 1472 | 387.3 | 33.926 | 0.48 | 0.82 | 0.63 | 0.78 | 0.76 | 0.57 | 1.47 | 0.08 | 0.30 | 0.10 | 0.64 |
| 1512 | 439.6 | 35.628 | 0.35 | 0.67 | 0.52 | 0.64 | 0.63 | 0.44 | 1.99 | 0.55 | 0.95 | 0.42 | 1.72 |
| 1552 | 479.0 | 36.876 | 0.15 | 0.40 | 0.33 | 0.38 | 0.37 | 0.23 | 6.00 | 1.87 | 2.48 | 1.64 | 4.15 |
| 1592 | 517.7 | 38.859 | 0.06 | 0.21 | 0.11 | 0.09 | 0.09 | 0.08 | 11.69 | 3.91 | 6.95 | 3.72 | 9.15 |
| 1631 | 536.5 | 40.801 | 0.00 | 0.03 | 0.02 | 0.04 | 0.05 | 0.02 | 20.38 | 10.36 | 17.51 | 11.60 | 9.43 |
| 1671 | 558.2 | 42.527 | 0.00 | 0.03 | 0.02 | 0.01 | -0.01 | 0.00 | 22.13 | 12.52 | 23.41 | 12.69 | 16.17 |
| 1711 | 566.1 | 43.756 | -0.01 | 0.04 | -0.01 | -0.02 | -0.02 | -0.01 | 25.37 | 17.74 | 23.59 | 10.93 | 19.03 |
| 1751 | 600.6 | 44.724 | 0.01 | 0.04 | -0.01 | 0.02 | -0.03 | 0.01 | 27.04 | 19.88 | 24.18 | 17.31 | 13.01 |

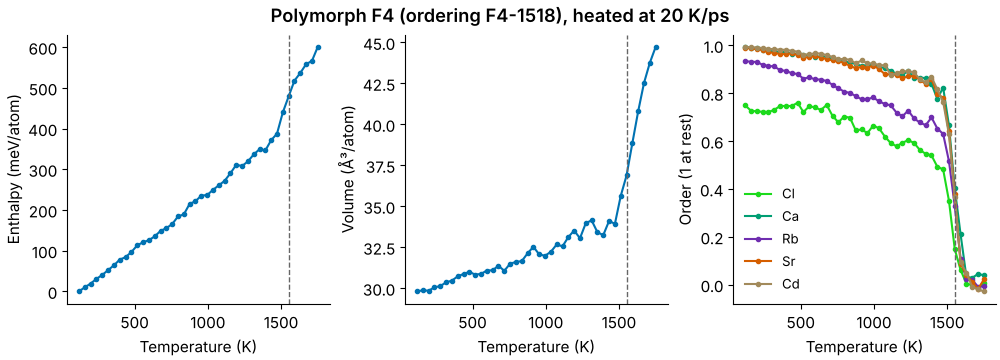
The enthalpy (from the first point), volume and each element's order as polymorph F4 (ordering F4-1518) is heated at 20 K/ps in the learned potential. The dashed line, at 1552 K, is where the order's mean over the atoms falls under 0.25 for good.

Heated at 20 K/ps, the crystal lost its order at about 1552 K and flowed from there. A perfect crystal with no surface superheats at this rate, so it would melt below where it flowed.

Another run, with the order's mean over the atoms, and the least move among the elements:

| T (K) | Enthalpy (meV/atom) | V (Å³/atom) | Mean order | Move |
| --- | --- | --- | --- | --- |
| 120 | 0.0 | 29.833 | 0.83 | 0.00 |
| 160 | 12.4 | 29.924 | 0.82 | 0.00 |
| 199 | 21.8 | 29.955 | 0.81 | 0.00 |
| 239 | 33.9 | 30.131 | 0.81 | 0.00 |
| 279 | 41.9 | 30.182 | 0.81 | 0.00 |
| 319 | 49.4 | 30.304 | 0.81 | 0.00 |
| 358 | 64.5 | 30.351 | 0.79 | 0.00 |
| 398 | 71.8 | 30.240 | 0.80 | 0.00 |
| 438 | 83.4 | 30.495 | 0.82 | 0.00 |
| 478 | 93.8 | 30.697 | 0.81 | 0.00 |
| 518 | 107.3 | 30.881 | 0.81 | 0.00 |
| 557 | 116.4 | 31.149 | 0.81 | 0.00 |
| 597 | 125.9 | 30.957 | 0.79 | 0.00 |
| 637 | 134.4 | 31.119 | 0.80 | 0.00 |
| 677 | 148.1 | 31.346 | 0.80 | 0.00 |
| 716 | 159.5 | 31.313 | 0.77 | 0.01 |
| 756 | 165.9 | 31.267 | 0.78 | 0.01 |
| 796 | 183.1 | 31.374 | 0.78 | 0.00 |
| 836 | 196.8 | 31.586 | 0.77 | 0.01 |
| 876 | 200.6 | 31.628 | 0.75 | 0.01 |
| 915 | 216.5 | 31.698 | 0.76 | 0.01 |
| 955 | 223.2 | 32.271 | 0.74 | 0.01 |
| 995 | 239.0 | 32.591 | 0.73 | 0.01 |
| 1035 | 242.2 | 32.691 | 0.71 | 0.01 |
| 1074 | 270.8 | 33.164 | 0.70 | 0.01 |
| 1114 | 277.0 | 33.061 | 0.69 | 0.02 |
| 1154 | 286.6 | 32.786 | 0.69 | 0.02 |
| 1194 | 289.3 | 32.645 | 0.69 | 0.01 |
| 1234 | 315.5 | 32.985 | 0.67 | 0.02 |
| 1273 | 326.3 | 33.489 | 0.65 | 0.01 |
| 1313 | 335.2 | 33.831 | 0.65 | 0.02 |
| 1353 | 348.1 | 34.209 | 0.62 | 0.02 |
| 1393 | 397.3 | 34.666 | 0.57 | 0.06 |
| 1433 | 372.1 | 34.496 | 0.60 | 0.05 |
| 1472 | 395.6 | 35.108 | 0.55 | 0.11 |
| 1512 | 429.7 | 36.106 | 0.50 | 0.10 |
| 1552 | 465.8 | 36.952 | 0.30 | 0.75 |
| 1592 | 525.5 | 38.378 | 0.08 | 5.67 |
| 1631 | 534.7 | 40.164 | 0.01 | 12.57 |
| 1671 | 545.0 | 41.063 | 0.01 | 9.39 |
| 1711 | 563.5 | 42.894 | 0.00 | 11.20 |
| 1751 | 594.2 | 45.042 | 0.00 | 15.31 |

Another run, with the order's mean over the atoms, and the least move among the elements:

| T (K) | Enthalpy (meV/atom) | V (Å³/atom) | Mean order | Move |
| --- | --- | --- | --- | --- |
| 120 | 0.0 | 29.849 | 0.87 | 0.00 |
| 160 | 10.6 | 29.927 | 0.83 | 0.00 |
| 199 | 19.8 | 30.052 | 0.82 | 0.00 |
| 239 | 28.7 | 30.160 | 0.81 | 0.00 |
| 279 | 38.6 | 30.068 | 0.81 | 0.00 |
| 319 | 50.8 | 30.267 | 0.82 | 0.00 |
| 358 | 62.8 | 30.325 | 0.83 | 0.00 |
| 398 | 69.5 | 30.427 | 0.81 | 0.00 |
| 438 | 87.3 | 30.745 | 0.81 | 0.00 |
| 478 | 103.4 | 30.938 | 0.80 | 0.00 |
| 518 | 106.6 | 31.004 | 0.80 | 0.00 |
| 557 | 110.4 | 31.180 | 0.81 | 0.00 |
| 597 | 130.2 | 31.239 | 0.78 | 0.01 |
| 637 | 144.6 | 31.345 | 0.79 | 0.00 |
| 677 | 155.1 | 31.507 | 0.78 | 0.01 |
| 716 | 159.1 | 31.564 | 0.79 | 0.00 |
| 756 | 167.0 | 31.378 | 0.78 | 0.01 |
| 796 | 183.1 | 31.473 | 0.76 | 0.00 |
| 836 | 190.7 | 31.905 | 0.76 | 0.01 |
| 876 | 199.3 | 31.865 | 0.76 | 0.01 |
| 915 | 213.1 | 32.006 | 0.76 | 0.01 |
| 955 | 226.4 | 32.174 | 0.73 | 0.01 |
| 995 | 235.3 | 32.638 | 0.71 | 0.01 |
| 1035 | 255.5 | 32.670 | 0.73 | 0.01 |
| 1074 | 257.5 | 32.608 | 0.71 | 0.01 |
| 1114 | 275.9 | 32.651 | 0.72 | 0.01 |
| 1154 | 284.2 | 33.009 | 0.69 | 0.01 |
| 1194 | 299.5 | 33.439 | 0.68 | 0.01 |
| 1234 | 315.3 | 33.235 | 0.65 | 0.02 |
| 1273 | 315.2 | 33.390 | 0.67 | 0.02 |
| 1313 | 336.6 | 33.683 | 0.65 | 0.02 |
| 1353 | 354.8 | 33.978 | 0.63 | 0.02 |
| 1393 | 351.7 | 33.677 | 0.64 | 0.02 |
| 1433 | 365.2 | 34.090 | 0.63 | 0.04 |
| 1472 | 374.6 | 34.042 | 0.59 | 0.02 |
| 1512 | 403.3 | 34.558 | 0.53 | 0.06 |
| 1552 | 416.9 | 34.318 | 0.54 | 0.05 |
| 1592 | 439.3 | 35.425 | 0.47 | 0.10 |
| 1631 | 464.8 | 36.089 | 0.39 | 0.20 |
| 1671 | 506.8 | 37.942 | 0.23 | 1.12 |
| 1711 | 551.3 | 40.971 | 0.05 | 5.29 |
| 1751 | 580.1 | 42.672 | 0.00 | 13.24 |
| 1791 | 608.4 | 43.984 | 0.00 | 18.68 |
| 1830 | 632.7 | 45.065 | 0.00 | 16.94 |
| 1870 | 622.2 | 44.990 | -0.01 | 18.55 |

Read in the same way, the runs give:

| Run | Order lost (K) | Flows (K) |
| --- | --- | --- |
| 1 | 1552 | 1552 |
| 2 | 1592 | 1592 |
| 3 | 1671 | 1711 |

Over 3 independent heating runs the order was lost at 1605 ± 35 K. That error is the runs' scatter, and leaves out the potential's own. It is the standard error of the mean, or half the step between rows if that is larger.

#### The crystal beside its own melt

A second copy of the box was melted, and cooled to 1110 K. That melt and the crystal were each followed there for 8 ps at zero pressure. The enthalpy is from the crystal at rest. Errors are from five blocks, and are doubled, since blocks so short are correlated.

|  | Enthalpy (meV/atom) | V (Å³/atom) |
| --- | --- | --- |
| Crystal | 304.4 ± 6.5 | 33.030 ± 0.214 |
| Melt | 402.5 ± 5.9 | 38.896 ± 0.556 |

So the heat of melting at that temperature is 402.5 − 304.4 = 98 ± 9 meV per atom, and the volume changes by 38.896/33.030 − 1 = 18%. A melt that is thick at that temperature may not have had time to settle, which those errors leave out.

A surface takes away the barrier to melting, so such a melt was stacked on a slab of the crystal 43.1 Å thick, cut across the b axis where that leaves the least dipole. That gave 720 atoms, 70.3 Å long, with two interfaces of 363 Å². Copies settled for 4 ps at each temperature and then ran for 40 ps at zero pressure. Melting takes up heat and freezing gives it out, so the enthalpy shows which side grows. The table has it in meV per atom, from the mean of each run's first three values.

| Time (ps) | 890 K | 1000 K | 1110 K | 1230 K | 1340 K | 1450 K |
| --- | --- | --- | --- | --- | --- | --- |
| 1 | 3.7 | 2.9 | -1.9 | -6.2 | 0.8 | -7.8 |
| 3 | -0.5 | 3.1 | 0.5 | 2.7 | 2.0 | -3.2 |
| 5 | -3.2 | -6.0 | 1.4 | 3.5 | -2.8 | 11.0 |
| 7 | -5.8 | -9.0 | -0.7 | 8.0 | -7.7 | 22.6 |
| 9 | -15.5 | 0.0 | 0.7 | -3.3 | 8.1 | 16.9 |
| 11 | -7.5 | -5.0 | 5.1 | -2.4 | 20.8 | 28.6 |
| 13 | -10.2 | -4.9 | 5.2 | 5.1 | 24.8 | 50.5 |
| 15 | -10.1 | 0.3 | 13.6 | 7.1 | 23.5 | 57.4 |
| 17 | -13.1 | -9.1 | 2.6 | 3.8 | 42.3 | 59.6 |
| 19 | -5.0 | -3.4 | -1.7 | 10.6 | 37.0 | 54.7 |
| 21 | -9.2 | -5.2 | -0.2 | 13.3 | 36.3 | 49.9 |
| 23 | -12.0 | -8.9 | 2.1 | 13.8 | 29.9 | 58.3 |
| 25 | -6.5 | -9.8 | 0.0 | 13.8 | 40.2 | 46.8 |
| 27 | -14.8 | -11.9 | 4.7 | 19.6 | 36.5 | 50.7 |
| 29 | -13.7 | -12.0 | 6.8 | 16.9 | 43.0 | 56.2 |
| 31 | -19.3 | -13.6 | 4.2 | 21.1 | 47.6 | 50.3 |
| 33 | -15.7 | -11.8 | 11.3 | 25.3 | 45.3 | 45.3 |
| 35 | -14.1 | -12.7 | 17.5 | 27.9 | 55.0 | 53.7 |
| 37 | -12.7 | -11.5 | 20.9 | 33.2 | 50.8 | 42.5 |
| 39 | -15.2 | -8.4 | 16.0 | 37.9 | 49.4 | 56.2 |

The mean of the last three values, over the heat of melting of 98 meV per atom, is the run's rise, which is about the share of the box that melted between those times. It misses what melted sooner, so it can be small in a hot run whose slab has gone. Its error is from the scatter between successive values, taken 1.6 times since they are correlated. The table also gives the share of each element's atoms in the slab that ended within 1.5 Å of where they began, and the share of the melt's atoms within 0.7 Å of the crystal's lattice, carried on beyond its faces, at the start and at the end. A run melts if its rise is over 6% and over twice its error. If instead no element kept 30% of its places, its slab counts as gone, by melting while it settled, provided that a colder run melted. Otherwise it has only left its places, as sliding would do too. It grows if half the melt ends on the lattice, or if the enthalpy fell by 6% and the share on the lattice rose by 10 points, since a cold melt also gives out heat by relaxing.

| T (K) | Rise (%) | Cl kept (%) | Ca kept (%) | Rb kept (%) | Sr kept (%) | Cd kept (%) | Melt on the lattice (%) | Verdict |
| --- | --- | --- | --- | --- | --- | --- | --- | --- |
| 890 | -14 ± 4 | 92 | 97 | 98 | 100 | 100 | 6 to 4 | steady |
| 1000 | -11 ± 4 | 90 | 100 | 95 | 100 | 100 | 2 to 4 | steady |
| 1110 | 18 ± 4 | 56 | 78 | 71 | 69 | 62 | 3 to 3 | melts |
| 1230 | 34 ± 4 | 29 | 53 | 44 | 47 | 38 | 3 to 2 | melts |
| 1340 | 53 ± 7 | 0 | 0 | 0 | 0 | 0 | 1 to 0 | melts |
| 1450 | 52 ± 9 | 0 | 0 | 0 | 0 | 0 | 2 to 2 | melts |

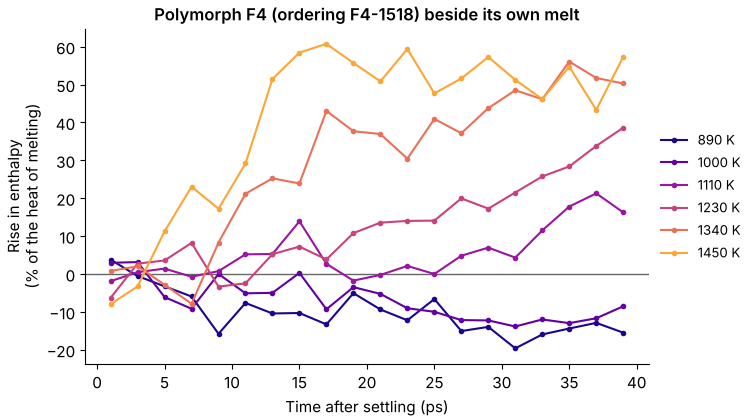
The enthalpy of a box of polymorph F4 (ordering F4-1518) and its melt against time, at 6 temperatures, from each run's start and as a share of the heat of melting. A rising line is melting, and a falling one is growth or a relaxing melt. A level line is a slab that neither melts nor grows, or one that has already gone.

Beside its own melt it melted from 1110 K, and at 1000 K did not clearly melt in 40 ps. It was never seen to grow, so the melting point may be well below 1110 K, and below runs in which the slab stood. A complex crystal grows far more slowly than it melts, and a slab this thin can melt a little below the bulk. This is melting to a liquid of the same composition, and a real sample may first split into other compounds, which takes longer than any of these runs.

#### Runs at fixed temperatures

Independent runs began from the crystal at rest. Each settled for 10 ps and was measured for 20 ps at zero pressure, and then ran for 20 ps in its mean cell with a weak thermostat, so that the vibrations are undisturbed. The temperatures were chosen from the runs above. The enthalpy is measured from the crystal at rest, and errors are from five blocks.

| T set (K) | T found (K) | Enthalpy (meV/atom) | V (Å³/atom) | a (Å) | b (Å) | c (Å) | α (°) | β (°) | γ (°) |
| --- | --- | --- | --- | --- | --- | --- | --- | --- | --- |
| 300 | 300 | 74.4 ± 1.1 | 30.311 ± 0.034 | 10.638 ± 0.011 | 11.937 ± 0.020 | 16.901 ± 0.025 | 81.70 ± 0.07 | 71.49 ± 0.13 | 63.35 ± 0.14 |
| 475 | 467 | 119.0 ± 0.8 | 30.690 ± 0.047 | 10.649 ± 0.030 | 11.978 ± 0.004 | 16.972 ± 0.023 | 82.21 ± 0.05 | 71.83 ± 0.12 | 63.55 ± 0.12 |
| 650 | 651 | 171.1 ± 2.4 | 31.437 ± 0.051 | 10.760 ± 0.014 | 12.061 ± 0.020 | 17.120 ± 0.033 | 81.67 ± 0.31 | 71.66 ± 0.21 | 63.46 ± 0.12 |
| 850 | 844 | 224.0 ± 3.2 | 31.874 ± 0.050 | 10.816 ± 0.039 | 12.028 ± 0.028 | 17.302 ± 0.031 | 82.22 ± 0.14 | 71.67 ± 0.29 | 63.56 ± 0.36 |
| 1025 | 1031 | 279.2 ± 1.9 | 32.675 ± 0.053 | 11.021 ± 0.025 | 12.259 ± 0.050 | 17.222 ± 0.084 | 81.15 ± 0.29 | 71.24 ± 0.21 | 62.91 ± 0.29 |

A run that is still changing shows a drift. These are successive tenths of each measured stretch, as the enthalpy in meV per atom and V in Å³ per atom.

| Tenth | 300 K | 475 K | 650 K | 850 K | 1025 K |
| --- | --- | --- | --- | --- | --- |
| 1 | 75.8, 30.407 | 119.9, 30.708 | 185.3, 31.534 | 234.0, 31.479 | 281.4, 32.471 |
| 2 | 75.2, 30.338 | 117.0, 30.615 | 173.3, 31.481 | 234.2, 32.067 | 277.9, 32.974 |
| 3 | 78.9, 30.255 | 118.9, 30.753 | 165.9, 31.329 | 225.7, 31.805 | 290.2, 32.568 |
| 4 | 77.0, 30.309 | 116.2, 30.975 | 164.9, 31.235 | 225.6, 32.152 | 275.0, 32.554 |
| 5 | 73.6, 30.396 | 118.7, 30.697 | 174.3, 31.712 | 213.8, 31.818 | 280.5, 32.771 |
| 6 | 74.5, 30.410 | 119.0, 30.503 | 170.0, 31.334 | 224.3, 31.975 | 276.2, 32.719 |
| 7 | 73.9, 30.261 | 118.5, 30.674 | 165.9, 31.325 | 226.5, 32.059 | 293.6, 32.577 |
| 8 | 69.6, 30.304 | 117.7, 30.575 | 168.2, 31.367 | 224.3, 31.906 | 272.4, 32.497 |
| 9 | 71.6, 30.231 | 121.2, 30.701 | 173.1, 31.582 | 213.3, 31.658 | 270.4, 32.749 |
| 10 | 73.6, 30.201 | 123.1, 30.703 | 170.3, 31.471 | 218.1, 31.825 | 274.0, 32.868 |

Straight lines were put through the runs at 300, 475, 650, 850 and 1025 K. They take the two coldest runs, and further ones for as long as the framework stands, no element diffuses and the relaxed frame stays within 3 meV per atom of the coldest's (below). A line's slope is Σ (T − T̄) y / Σ (T − T̄)², where T is the temperature found and Σ (T − T̄)² = 338417 K². With y = ln V, the volume's expansion is 34.626/338417 = 102 ± 6 × 10⁻⁶/K. The same for a, b and c gives 47 ± 9, 31 ± 10 and 31 ± 8 × 10⁻⁶/K. With y the enthalpy in meV, the heat capacity is 94717/338417 = 0.2799 meV/K per atom, or 3.25 ± 0.04 k. The errors are from the blocks' errors, or from the points' scatter about the line where that is larger. These are means over that range with classical nuclei, and a classical harmonic crystal has exactly 3 k.

#### Whether it survives

The last frame of each run was relaxed at 0 K, cell and all. A crystal that only vibrated returns to its starting energy, one that gathered defects ends above it, and an end below it is a lower structure or distortion that this box can hold. The framework counts as standing if the order's mean over the atoms is over 0.2 and some element's is over 0.3.

| T (K) | Cl order | Ca order | Rb order | Sr order | Cd order | Mean order | Relaxed energy (meV/atom) | Relaxed V (Å³/atom) | Atoms off their sites |
| --- | --- | --- | --- | --- | --- | --- | --- | --- | --- |
| 300 | 0.73 | 0.98 | 0.91 | 0.97 | 0.98 | 0.82 | -5.0 | 29.555 | 32 Cl |
| 475 | 0.72 | 0.97 | 0.87 | 0.95 | 0.97 | 0.80 | -5.0 | 29.555 | 34 Cl |
| 650 | 0.71 | 0.95 | 0.84 | 0.94 | 0.96 | 0.79 | -5.0 | 29.555 | 31 Cl |
| 850 | 0.66 | 0.93 | 0.81 | 0.92 | 0.93 | 0.74 | -4.8 | 29.549 | 41 Cl |
| 1025 | 0.63 | 0.90 | 0.75 | 0.90 | 0.91 | 0.71 | -5.3 | 29.542 | 65 Cl, 2 Rb |

The framework stood for 50 ps at 300, 475, 650, 850 and 1025 K. That from 1025 K ended 5.3 meV per atom below the starting structure, with 67 atoms more than 0.7 Å from any starting site of their element, and 300, 475, 650 and 850 K gave a lower state too. No element's own diffusion was resolved while the framework stood.

#### Thermal motion

The atoms' paths were followed over the last 40 ps of each run.

The mean squared displacement of Cl, in Å²:

| Time (ps) | 300 K | 475 K | 650 K | 850 K | 1025 K |
| --- | --- | --- | --- | --- | --- |
| 0.05 | 0.047 | 0.074 | 0.101 | 0.132 | 0.161 |
| 0.10 | 0.125 | 0.200 | 0.278 | 0.364 | 0.447 |
| 0.15 | 0.190 | 0.304 | 0.425 | 0.558 | 0.689 |
| 0.26 | 0.244 | 0.397 | 0.565 | 0.751 | 0.940 |
| 0.46 | 0.282 | 0.456 | 0.638 | 0.853 | 1.075 |
| 0.77 | 0.262 | 0.434 | 0.606 | 0.809 | 1.027 |
| 1.33 | 0.245 | 0.417 | 0.586 | 0.797 | 1.004 |
| 2.29 | 0.260 | 0.440 | 0.622 | 0.847 | 1.052 |
| 3.98 | 0.247 | 0.448 | 0.634 | 0.896 | 1.050 |
| 6.02 | 0.250 | 0.475 | 0.641 | 0.958 | 1.062 |
| 8.01 | 0.258 | 0.490 | 0.643 | 0.974 | 1.059 |
| 10.00 | 0.248 | 0.486 | 0.661 | 0.978 | 1.087 |
| 11.98 | 0.258 | 0.463 | 0.648 | 0.966 | 1.090 |
| 13.97 | 0.256 | 0.459 | 0.645 | 0.947 | 1.073 |
| 16.01 | 0.263 | 0.492 | 0.655 | 0.952 | 1.024 |

The mean squared displacement of Ca, in Å²:

| Time (ps) | 300 K | 475 K | 650 K | 850 K | 1025 K |
| --- | --- | --- | --- | --- | --- |
| 0.05 | 0.035 | 0.056 | 0.079 | 0.102 | 0.128 |
| 0.10 | 0.062 | 0.100 | 0.147 | 0.197 | 0.257 |
| 0.15 | 0.066 | 0.106 | 0.155 | 0.213 | 0.287 |
| 0.26 | 0.082 | 0.129 | 0.188 | 0.251 | 0.341 |
| 0.46 | 0.091 | 0.145 | 0.206 | 0.287 | 0.391 |
| 0.77 | 0.083 | 0.131 | 0.184 | 0.255 | 0.349 |
| 1.33 | 0.073 | 0.114 | 0.173 | 0.232 | 0.316 |
| 2.29 | 0.078 | 0.119 | 0.171 | 0.243 | 0.333 |
| 3.98 | 0.073 | 0.119 | 0.178 | 0.243 | 0.323 |
| 6.02 | 0.075 | 0.125 | 0.174 | 0.233 | 0.333 |
| 8.01 | 0.079 | 0.128 | 0.180 | 0.250 | 0.337 |
| 10.00 | 0.076 | 0.124 | 0.182 | 0.233 | 0.327 |
| 11.98 | 0.076 | 0.124 | 0.175 | 0.240 | 0.317 |
| 13.97 | 0.083 | 0.124 | 0.164 | 0.250 | 0.329 |
| 16.01 | 0.073 | 0.124 | 0.174 | 0.227 | 0.320 |

The mean squared displacement of Rb, in Å²:

| Time (ps) | 300 K | 475 K | 650 K | 850 K | 1025 K |
| --- | --- | --- | --- | --- | --- |
| 0.05 | 0.022 | 0.036 | 0.048 | 0.062 | 0.076 |
| 0.10 | 0.080 | 0.128 | 0.172 | 0.222 | 0.274 |
| 0.15 | 0.156 | 0.250 | 0.338 | 0.436 | 0.538 |
| 0.26 | 0.300 | 0.485 | 0.659 | 0.849 | 1.058 |
| 0.46 | 0.395 | 0.622 | 0.837 | 1.073 | 1.359 |
| 0.77 | 0.288 | 0.422 | 0.549 | 0.721 | 0.918 |
| 1.33 | 0.279 | 0.439 | 0.600 | 0.781 | 0.983 |
| 2.29 | 0.289 | 0.446 | 0.595 | 0.789 | 0.994 |
| 3.98 | 0.280 | 0.447 | 0.611 | 0.784 | 0.976 |
| 6.02 | 0.279 | 0.449 | 0.578 | 0.776 | 0.969 |
| 8.01 | 0.300 | 0.458 | 0.595 | 0.791 | 0.973 |
| 10.00 | 0.284 | 0.455 | 0.614 | 0.770 | 1.011 |
| 11.98 | 0.285 | 0.449 | 0.587 | 0.779 | 0.966 |
| 13.97 | 0.301 | 0.432 | 0.594 | 0.812 | 0.949 |
| 16.01 | 0.290 | 0.442 | 0.622 | 0.775 | 0.993 |

The mean squared displacement of Sr, in Å²:

| Time (ps) | 300 K | 475 K | 650 K | 850 K | 1025 K |
| --- | --- | --- | --- | --- | --- |
| 0.05 | 0.019 | 0.031 | 0.043 | 0.055 | 0.067 |
| 0.10 | 0.052 | 0.084 | 0.118 | 0.153 | 0.192 |
| 0.15 | 0.074 | 0.121 | 0.171 | 0.224 | 0.288 |
| 0.26 | 0.093 | 0.152 | 0.208 | 0.278 | 0.360 |
| 0.46 | 0.106 | 0.178 | 0.236 | 0.309 | 0.408 |
| 0.77 | 0.093 | 0.154 | 0.195 | 0.267 | 0.357 |
| 1.33 | 0.080 | 0.128 | 0.179 | 0.242 | 0.317 |
| 2.29 | 0.088 | 0.139 | 0.177 | 0.254 | 0.334 |
| 3.98 | 0.082 | 0.139 | 0.197 | 0.250 | 0.328 |
| 6.02 | 0.084 | 0.140 | 0.186 | 0.253 | 0.341 |
| 8.01 | 0.084 | 0.156 | 0.187 | 0.265 | 0.337 |
| 10.00 | 0.082 | 0.135 | 0.191 | 0.262 | 0.339 |
| 11.98 | 0.092 | 0.143 | 0.204 | 0.259 | 0.345 |
| 13.97 | 0.084 | 0.145 | 0.197 | 0.262 | 0.318 |
| 16.01 | 0.083 | 0.142 | 0.175 | 0.246 | 0.358 |

The mean squared displacement of Cd, in Å²:

| Time (ps) | 300 K | 475 K | 650 K | 850 K | 1025 K |
| --- | --- | --- | --- | --- | --- |
| 0.05 | 0.016 | 0.026 | 0.035 | 0.045 | 0.055 |
| 0.10 | 0.048 | 0.079 | 0.108 | 0.141 | 0.176 |
| 0.15 | 0.079 | 0.129 | 0.180 | 0.241 | 0.308 |
| 0.26 | 0.105 | 0.178 | 0.257 | 0.370 | 0.496 |
| 0.46 | 0.106 | 0.177 | 0.264 | 0.408 | 0.587 |
| 0.77 | 0.094 | 0.159 | 0.237 | 0.357 | 0.510 |
| 1.33 | 0.083 | 0.142 | 0.210 | 0.320 | 0.462 |
| 2.29 | 0.093 | 0.148 | 0.220 | 0.343 | 0.475 |
| 3.98 | 0.087 | 0.147 | 0.229 | 0.344 | 0.478 |
| 6.02 | 0.092 | 0.145 | 0.215 | 0.327 | 0.492 |
| 8.01 | 0.089 | 0.146 | 0.218 | 0.338 | 0.475 |
| 10.00 | 0.091 | 0.143 | 0.233 | 0.323 | 0.495 |
| 11.98 | 0.092 | 0.151 | 0.208 | 0.335 | 0.488 |
| 13.97 | 0.092 | 0.143 | 0.207 | 0.335 | 0.448 |
| 16.01 | 0.096 | 0.153 | 0.205 | 0.330 | 0.467 |

U is the variance of an atom's position along one direction, for the atoms that kept to one site, with their mean position over each picosecond within 1 Å of it, and B = 8π²U is the thermal factor that diffraction would measure. Their errors are from the scatter among copies of one site, and from how far the run was off its temperature, and are doubled, since the copies don't move independently. The counts and the furthest move compare an atom's mean position in the last picosecond with that in the first, so they leave out vibration and fast turning. D is a sixth of the slope of the mean squared displacement, between a tenth and four tenths of the run. It is resolved if it's over three times its error, from resampling the atoms, and ten atoms went beyond 2 Å, or if it's over twice its error and five went beyond 6 Å. The element then diffuses if two went beyond 6 Å, and otherwise D is an upper limit. Short of that, it changes place if any atom went beyond 2 Å, and strays if over a quarter of its atoms didn't keep to one site. Otherwise it vibrates, off its site if half its atoms ended over 0.5 Å from any.

| T (K) | Element | Atoms | Kept one site | Median from a site (Å) | U (Å²) | B (Å²) | Over 2 Å | Over 6 Å | Furthest (Å) | D (cm²/s) | Verdict |
| --- | --- | --- | --- | --- | --- | --- | --- | --- | --- | --- | --- |
| 300 | Cl | 144 | 134 | 0.49 | 0.0420 ± 0.0006 | 3.31 ± 0.05 | 0 | 0 | 0.5 | not resolved | vibrates |
| 300 | Ca | 16 | 16 | 0.06 | 0.0127 ± 0.0003 | 1.01 ± 0.02 | 0 | 0 | 0.1 | not resolved | vibrates |
| 300 | Rb | 48 | 48 | 0.23 | 0.0475 ± 0.0010 | 3.75 ± 0.08 | 0 | 0 | 0.6 | not resolved | vibrates |
| 300 | Sr | 16 | 16 | 0.11 | 0.0143 ± 0.0006 | 1.13 ± 0.04 | 0 | 0 | 0.1 | not resolved | vibrates |
| 300 | Cd | 16 | 16 | 0.08 | 0.0148 ± 0.0006 | 1.17 ± 0.05 | 0 | 0 | 0.2 | not resolved | vibrates |
| 475 | Cl | 144 | 129 | 0.47 | 0.0784 ± 0.0027 | 6.19 ± 0.21 | 0 | 0 | 0.9 | not resolved | vibrates |
| 475 | Ca | 16 | 16 | 0.06 | 0.0204 ± 0.0008 | 1.61 ± 0.06 | 0 | 0 | 0.1 | not resolved | vibrates |
| 475 | Rb | 48 | 48 | 0.21 | 0.0748 ± 0.0031 | 5.90 ± 0.24 | 0 | 0 | 0.5 | not resolved | vibrates |
| 475 | Sr | 16 | 16 | 0.11 | 0.0236 ± 0.0009 | 1.87 ± 0.07 | 0 | 0 | 0.3 | not resolved | vibrates |
| 475 | Cd | 16 | 16 | 0.09 | 0.0251 ± 0.0009 | 1.98 ± 0.07 | 0 | 0 | 0.2 | not resolved | vibrates |
| 650 | Cl | 144 | 125 | 0.38 | 0.1049 ± 0.0010 | 8.28 ± 0.08 | 0 | 0 | 1.1 | not resolved | vibrates |
| 650 | Ca | 16 | 16 | 0.08 | 0.0294 ± 0.0007 | 2.32 ± 0.06 | 0 | 0 | 0.2 | not resolved | vibrates |
| 650 | Rb | 48 | 48 | 0.24 | 0.1001 ± 0.0021 | 7.91 ± 0.17 | 0 | 0 | 0.5 | not resolved | vibrates |
| 650 | Sr | 16 | 16 | 0.09 | 0.0316 ± 0.0007 | 2.50 ± 0.05 | 0 | 0 | 0.2 | not resolved | vibrates |
| 650 | Cd | 16 | 16 | 0.10 | 0.0372 ± 0.0010 | 2.94 ± 0.08 | 0 | 0 | 0.3 | not resolved | vibrates |
| 850 | Cl | 144 | 78 | 0.51 | 0.1346 ± 0.0025 | 10.63 ± 0.19 | 0 | 0 | 1.5 | not resolved | strays |
| 850 | Ca | 16 | 16 | 0.08 | 0.0406 ± 0.0013 | 3.21 ± 0.10 | 0 | 0 | 0.3 | not resolved | vibrates |
| 850 | Rb | 48 | 48 | 0.27 | 0.1299 ± 0.0036 | 10.26 ± 0.29 | 0 | 0 | 0.7 | not resolved | vibrates |
| 850 | Sr | 16 | 16 | 0.14 | 0.0426 ± 0.0013 | 3.36 ± 0.10 | 0 | 0 | 0.2 | not resolved | vibrates |
| 850 | Cd | 16 | 16 | 0.15 | 0.0564 ± 0.0020 | 4.45 ± 0.16 | 0 | 0 | 0.4 | not resolved | vibrates |
| 1025 | Cl | 144 | 79 | 0.52 | 0.1599 ± 0.0031 | 12.62 ± 0.25 | 0 | 0 | 1.1 | not resolved | strays |
| 1025 | Ca | 16 | 16 | 0.10 | 0.0553 ± 0.0020 | 4.37 ± 0.16 | 0 | 0 | 0.3 | not resolved | vibrates |
| 1025 | Rb | 48 | 48 | 0.32 | 0.1647 ± 0.0041 | 13.00 ± 0.32 | 0 | 0 | 0.6 | not resolved | vibrates |
| 1025 | Sr | 16 | 16 | 0.12 | 0.0561 ± 0.0017 | 4.43 ± 0.13 | 0 | 0 | 0.4 | not resolved | vibrates |
| 1025 | Cd | 16 | 16 | 0.20 | 0.0800 ± 0.0035 | 6.31 ± 0.28 | 0 | 0 | 0.5 | not resolved | vibrates |

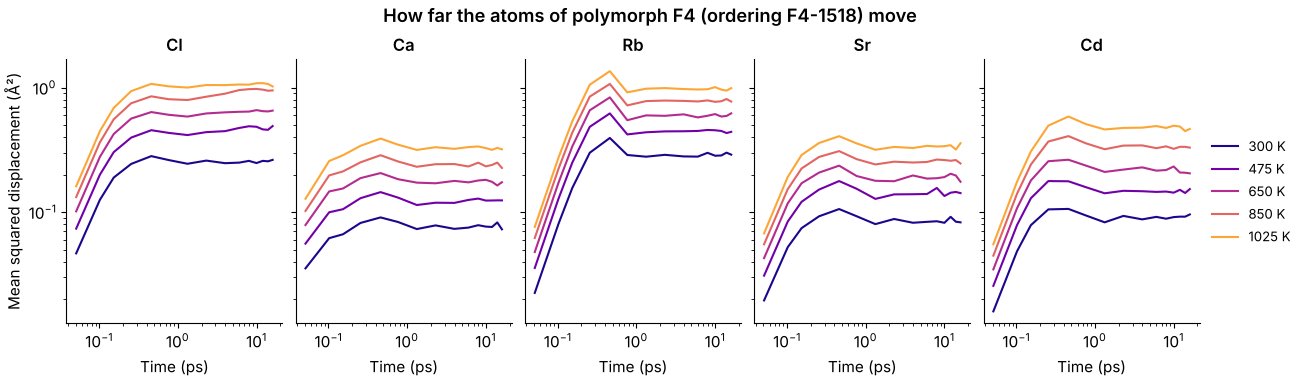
Each element's mean squared displacement against time in polymorph F4 (ordering F4-1518), with no defects put in. A level line is bounded motion, such as vibration or a group's turning, and one that keeps rising is hopping, diffusion or the sliding of layers or chains.

#### Radial distributions

g(r) is the density of one element's atoms at a distance r from another's, over their mean density. It was gathered in the mean cell in steps of 0.05 Å, and is printed in steps of 0.1 Å from the first that isn't empty.

At 300 K:

| r (Å) | Cl–Cl | Cl–Ca | Cl–Rb | Cl–Sr | Cl–Cd | Ca–Ca | Ca–Rb | Ca–Sr | Ca–Cd | Rb–Rb | Rb–Sr | Rb–Cd | Sr–Sr | Sr–Cd | Cd–Cd |
| --- | --- | --- | --- | --- | --- | --- | --- | --- | --- | --- | --- | --- | --- | --- | --- |
| 2.35 | 0 | 0 | 0 | 0 | 0.16 | 0 | 0 | 0 | 0 | 0 | 0 | 0 | 0 | 0 | 0 |
| 2.45 | 0 | 0.13 | 0 | 0 | 3.29 | 0 | 0 | 0 | 0 | 0 | 0 | 0 | 0 | 0 | 0 |
| 2.55 | 0 | 2.16 | 0 | 0.04 | 11.95 | 0 | 0 | 0 | 0 | 0 | 0 | 0 | 0 | 0 | 0 |
| 2.65 | 0 | 11.05 | 0 | 1.66 | 10.94 | 0 | 0 | 0 | 0 | 0 | 0 | 0 | 0 | 0 | 0 |
| 2.75 | 0 | 12.46 | 0 | 8.74 | 5.57 | 0 | 0 | 0 | 0 | 0 | 0 | 0 | 0 | 0 | 0 |
| 2.85 | 0 | 5.31 | 0.02 | 11.79 | 2.01 | 0 | 0 | 0 | 0 | 0 | 0 | 0 | 0 | 0 | 0 |
| 2.95 | 0 | 1.16 | 0.15 | 5.97 | 0.53 | 0 | 0 | 0 | 0 | 0 | 0 | 0 | 0 | 0 | 0 |
| 3.05 | 0 | 0.13 | 0.88 | 1.44 | 0.17 | 0 | 0 | 0 | 0 | 0 | 0 | 0 | 0 | 0 | 0 |
| 3.15 | 0 | 0.03 | 2.28 | 0.20 | 0.10 | 0 | 0 | 0 | 0 | 0 | 0 | 0 | 0 | 0 | 0 |
| 3.25 | 0.05 | 0 | 3.49 | 0 | 0.02 | 0 | 0 | 0 | 0 | 0 | 0 | 0 | 0 | 0 | 0 |
| 3.35 | 0.24 | 0 | 4.25 | 0 | 0.01 | 0 | 0 | 0 | 0 | 0 | 0 | 0 | 0 | 0 | 0 |
| 3.45 | 0.91 | 0 | 3.80 | 0 | 0 | 0 | 0 | 0 | 0 | 0 | 0 | 0 | 0 | 0 | 0 |
| 3.55 | 1.93 | 0 | 3.33 | 0 | 0 | 0 | 0 | 0 | 0 | 0 | 0 | 0 | 0 | 0 | 0 |
| 3.65 | 3.14 | 0 | 2.77 | 0 | 0 | 0 | 0 | 0 | 0 | 0 | 0 | 0 | 0 | 0 | 0 |
| 3.75 | 3.80 | 0 | 2.36 | 0 | 0 | 0 | 0 | 0 | 0 | 0 | 0.01 | 0.03 | 0 | 0 | 0 |
| 3.85 | 3.83 | 0 | 1.83 | 0 | 0 | 0 | 0.04 | 0 | 0 | 0 | 0 | 0.05 | 0 | 0 | 0 |
| 3.95 | 3.12 | 0 | 1.65 | 0 | 0 | 0 | 0.17 | 0 | 0 | 0 | 0.07 | 0.39 | 0 | 0 | 0 |
| 4.05 | 2.46 | 0 | 1.38 | 0 | 0 | 0 | 0.63 | 0 | 0 | 0.01 | 0.22 | 1.39 | 0 | 0 | 0 |
| 4.15 | 1.60 | 0 | 1.20 | 0 | 0 | 0 | 1.18 | 0 | 0 | 0.02 | 0.50 | 2.84 | 0 | 0 | 0 |
| 4.25 | 1.04 | 0 | 1.00 | 0 | 0 | 0 | 2.78 | 0 | 0 | 0.03 | 1.38 | 5.05 | 0 | 0 | 0 |
| 4.35 | 0.64 | 0 | 0.91 | 0 | 0 | 0 | 4.34 | 0 | 0 | 0.11 | 2.77 | 6.51 | 0 | 0 | 0 |
| 4.45 | 0.46 | 0 | 0.83 | 0 | 0 | 0 | 5.83 | 0 | 0 | 0.18 | 4.10 | 7.90 | 0 | 0 | 0 |
| 4.55 | 0.31 | 0 | 0.71 | 0.01 | 0 | 0 | 6.72 | 0 | 0 | 0.33 | 5.70 | 7.17 | 0 | 0 | 0 |
| 4.65 | 0.28 | 0.01 | 0.60 | 0.02 | 0 | 0 | 6.96 | 0 | 0 | 0.67 | 6.80 | 6.02 | 0 | 0 | 0 |
| 4.75 | 0.26 | 0.03 | 0.49 | 0.03 | 0 | 0 | 5.85 | 0 | 0 | 1.02 | 6.85 | 4.32 | 0 | 0 | 0 |
| 4.85 | 0.27 | 0.09 | 0.32 | 0.09 | 0.01 | 0 | 4.52 | 0.02 | 0.02 | 1.24 | 6.05 | 2.81 | 0.08 | 0.02 | 0.04 |
| 4.95 | 0.31 | 0.23 | 0.24 | 0.19 | 0.06 | 0.15 | 3.00 | 0.13 | 0.24 | 1.88 | 4.34 | 1.52 | 0.30 | 0.26 | 0.38 |
| 5.05 | 0.42 | 0.44 | 0.13 | 0.39 | 0.14 | 1.04 | 1.67 | 0.74 | 1.37 | 2.16 | 2.57 | 0.70 | 1.16 | 0.77 | 1.41 |
| 5.15 | 0.55 | 0.70 | 0.09 | 0.62 | 0.27 | 4.10 | 0.86 | 2.65 | 3.26 | 2.43 | 1.26 | 0.36 | 2.63 | 3.61 | 3.27 |
| 5.25 | 0.68 | 0.91 | 0.05 | 1.04 | 0.50 | 7.23 | 0.33 | 5.33 | 6.17 | 2.76 | 0.55 | 0.19 | 4.58 | 6.59 | 6.52 |
| 5.35 | 0.83 | 1.24 | 0.03 | 1.43 | 0.78 | 9.80 | 0.19 | 6.51 | 6.55 | 2.71 | 0.26 | 0.06 | 6.74 | 8.46 | 7.10 |
| 5.45 | 0.91 | 1.46 | 0.02 | 1.77 | 1.11 | 6.10 | 0.07 | 4.30 | 3.33 | 2.63 | 0.07 | 0.02 | 5.07 | 5.64 | 3.95 |
| 5.55 | 0.97 | 1.73 | 0.03 | 2.00 | 1.55 | 2.64 | 0.01 | 1.88 | 1.28 | 2.14 | 0.03 | 0.01 | 3.57 | 2.45 | 1.77 |
| 5.65 | 0.99 | 1.95 | 0.10 | 2.12 | 2.05 | 0.61 | 0 | 0.55 | 0.22 | 1.66 | 0 | 0 | 0.75 | 0.57 | 0.78 |
| 5.75 | 0.95 | 2.27 | 0.23 | 1.88 | 2.70 | 0.11 | 0 | 0.10 | 0.07 | 1.35 | 0 | 0 | 0.31 | 0.18 | 0.22 |
| 5.85 | 0.91 | 2.38 | 0.45 | 1.87 | 2.94 | 0 | 0 | 0.01 | 0 | 0.91 | 0 | 0 | 0 | 0 | 0.11 |
| 5.95 | 0.96 | 2.48 | 0.83 | 1.74 | 3.09 | 0 | 0 | 0 | 0 | 0.62 | 0 | 0 | 0.03 | 0.01 | 0 |

At 475 K:

| r (Å) | Cl–Cl | Cl–Ca | Cl–Rb | Cl–Sr | Cl–Cd | Ca–Ca | Ca–Rb | Ca–Sr | Ca–Cd | Rb–Rb | Rb–Sr | Rb–Cd | Sr–Sr | Sr–Cd | Cd–Cd |
| --- | --- | --- | --- | --- | --- | --- | --- | --- | --- | --- | --- | --- | --- | --- | --- |
| 2.25 | 0 | 0 | 0 | 0 | 0.01 | 0 | 0 | 0 | 0 | 0 | 0 | 0 | 0 | 0 | 0 |
| 2.35 | 0 | 0.01 | 0 | 0 | 0.65 | 0 | 0 | 0 | 0 | 0 | 0 | 0 | 0 | 0 | 0 |
| 2.45 | 0 | 0.51 | 0 | 0 | 5.04 | 0 | 0 | 0 | 0 | 0 | 0 | 0 | 0 | 0 | 0 |
| 2.55 | 0 | 3.82 | 0 | 0.17 | 9.94 | 0 | 0 | 0 | 0 | 0 | 0 | 0 | 0 | 0 | 0 |
| 2.65 | 0 | 9.72 | 0 | 2.57 | 9.20 | 0 | 0 | 0 | 0 | 0 | 0 | 0 | 0 | 0 | 0 |
| 2.75 | 0 | 10.06 | 0 | 8.27 | 5.60 | 0 | 0 | 0 | 0 | 0 | 0 | 0 | 0 | 0 | 0 |
| 2.85 | 0 | 5.65 | 0.04 | 10.12 | 2.55 | 0 | 0 | 0 | 0 | 0 | 0 | 0 | 0 | 0 | 0 |
| 2.95 | 0 | 2.33 | 0.38 | 5.86 | 1.12 | 0 | 0 | 0 | 0 | 0 | 0 | 0 | 0 | 0 | 0 |
| 3.05 | 0.01 | 0.46 | 1.18 | 2.18 | 0.44 | 0 | 0 | 0 | 0 | 0 | 0 | 0 | 0 | 0 | 0 |
| 3.15 | 0.04 | 0.12 | 2.26 | 0.75 | 0.27 | 0 | 0 | 0 | 0 | 0 | 0 | 0 | 0 | 0 | 0 |
| 3.25 | 0.18 | 0.02 | 3.29 | 0.14 | 0.04 | 0 | 0 | 0 | 0 | 0 | 0 | 0 | 0 | 0 | 0 |
| 3.35 | 0.53 | 0.01 | 3.50 | 0.01 | 0.07 | 0 | 0 | 0 | 0 | 0 | 0 | 0 | 0 | 0 | 0 |
| 3.45 | 1.27 | 0 | 3.56 | 0 | 0 | 0 | 0 | 0 | 0 | 0 | 0 | 0 | 0 | 0 | 0 |
| 3.55 | 2.10 | 0 | 3.21 | 0 | 0 | 0 | 0.01 | 0 | 0 | 0 | 0 | 0 | 0 | 0 | 0 |
| 3.65 | 2.81 | 0 | 2.79 | 0 | 0 | 0 | 0 | 0 | 0 | 0 | 0 | 0 | 0 | 0 | 0 |
| 3.75 | 3.35 | 0 | 2.41 | 0 | 0 | 0 | 0.01 | 0 | 0 | 0 | 0 | 0.11 | 0 | 0 | 0 |
| 3.85 | 3.31 | 0 | 2.08 | 0 | 0 | 0 | 0.09 | 0 | 0 | 0.01 | 0.04 | 0.37 | 0 | 0 | 0 |
| 3.95 | 2.93 | 0 | 1.76 | 0 | 0 | 0 | 0.29 | 0 | 0 | 0.01 | 0.10 | 0.64 | 0 | 0 | 0 |
| 4.05 | 2.29 | 0 | 1.46 | 0 | 0 | 0 | 0.79 | 0 | 0 | 0.01 | 0.30 | 1.67 | 0 | 0 | 0 |
| 4.15 | 1.72 | 0 | 1.34 | 0 | 0 | 0 | 1.60 | 0 | 0 | 0.04 | 0.98 | 3.49 | 0 | 0 | 0 |
| 4.25 | 1.16 | 0 | 1.12 | 0 | 0 | 0 | 3.23 | 0 | 0 | 0.06 | 1.59 | 4.36 | 0 | 0 | 0 |
| 4.35 | 0.78 | 0 | 0.92 | 0.01 | 0 | 0 | 4.09 | 0 | 0 | 0.21 | 2.99 | 5.85 | 0 | 0 | 0 |
| 4.45 | 0.53 | 0.01 | 0.85 | 0.01 | 0.01 | 0 | 5.28 | 0 | 0 | 0.24 | 4.17 | 6.24 | 0 | 0 | 0 |
| 4.55 | 0.39 | 0 | 0.77 | 0 | 0 | 0 | 6.01 | 0 | 0 | 0.39 | 5.17 | 6.63 | 0 | 0 | 0 |
| 4.65 | 0.31 | 0.01 | 0.56 | 0.03 | 0.01 | 0 | 5.96 | 0 | 0 | 0.71 | 6.18 | 5.55 | 0 | 0 | 0.04 |
| 4.75 | 0.27 | 0.06 | 0.41 | 0.06 | 0.01 | 0 | 5.45 | 0 | 0 | 1.01 | 6.04 | 4.39 | 0 | 0.02 | 0 |
| 4.85 | 0.29 | 0.11 | 0.37 | 0.13 | 0.06 | 0.12 | 4.29 | 0.18 | 0 | 1.41 | 5.01 | 3.08 | 0.04 | 0.12 | 0.20 |
| 4.95 | 0.34 | 0.22 | 0.26 | 0.24 | 0.09 | 0.53 | 3.14 | 0.42 | 0.61 | 1.74 | 4.35 | 2.27 | 0.42 | 0.44 | 0.72 |
| 5.05 | 0.44 | 0.35 | 0.18 | 0.41 | 0.17 | 1.87 | 2.37 | 1.01 | 1.53 | 2.13 | 3.05 | 1.47 | 1.02 | 1.48 | 1.94 |
| 5.15 | 0.56 | 0.54 | 0.11 | 0.62 | 0.23 | 3.86 | 1.32 | 2.55 | 3.26 | 2.27 | 1.86 | 0.72 | 2.25 | 3.20 | 4.01 |
| 5.25 | 0.68 | 0.82 | 0.06 | 0.88 | 0.48 | 6.56 | 0.81 | 4.25 | 4.65 | 2.45 | 1.06 | 0.32 | 4.50 | 5.25 | 4.82 |
| 5.35 | 0.81 | 1.11 | 0.05 | 1.11 | 0.82 | 7.41 | 0.33 | 4.98 | 5.44 | 2.34 | 0.51 | 0.21 | 5.03 | 6.20 | 5.03 |
| 5.45 | 0.92 | 1.37 | 0.04 | 1.43 | 1.08 | 5.82 | 0.18 | 4.33 | 4.08 | 2.31 | 0.25 | 0.07 | 5.55 | 5.87 | 3.43 |
| 5.55 | 0.96 | 1.69 | 0.08 | 1.60 | 1.43 | 3.47 | 0.06 | 2.76 | 1.98 | 2.08 | 0.09 | 0.03 | 3.37 | 3.60 | 2.73 |
| 5.65 | 1.03 | 1.93 | 0.15 | 1.78 | 1.97 | 1.88 | 0.02 | 1.14 | 0.82 | 1.66 | 0.04 | 0.02 | 2.11 | 1.58 | 1.14 |
| 5.75 | 0.95 | 2.19 | 0.31 | 1.96 | 2.48 | 0.34 | 0.02 | 0.60 | 0.18 | 1.44 | 0.02 | 0 | 0.62 | 0.65 | 0.97 |
| 5.85 | 0.96 | 2.39 | 0.50 | 2.15 | 2.86 | 0.14 | 0 | 0.10 | 0.05 | 1.09 | 0 | 0 | 0.22 | 0.18 | 0.44 |
| 5.95 | 0.95 | 2.45 | 0.80 | 2.22 | 3.11 | 0.03 | 0 | 0.01 | 0.03 | 0.76 | 0 | 0 | 0.05 | 0.04 | 0.16 |

At 650 K:

| r (Å) | Cl–Cl | Cl–Ca | Cl–Rb | Cl–Sr | Cl–Cd | Ca–Ca | Ca–Rb | Ca–Sr | Ca–Cd | Rb–Rb | Rb–Sr | Rb–Cd | Sr–Sr | Sr–Cd | Cd–Cd |
| --- | --- | --- | --- | --- | --- | --- | --- | --- | --- | --- | --- | --- | --- | --- | --- |
| 2.25 | 0 | 0 | 0 | 0 | 0.05 | 0 | 0 | 0 | 0 | 0 | 0 | 0 | 0 | 0 | 0 |
| 2.35 | 0 | 0.06 | 0 | 0 | 1.37 | 0 | 0 | 0 | 0 | 0 | 0 | 0 | 0 | 0 | 0 |
| 2.45 | 0 | 0.78 | 0 | 0 | 5.54 | 0 | 0 | 0 | 0 | 0 | 0 | 0 | 0 | 0 | 0 |
| 2.55 | 0 | 4.18 | 0 | 0.36 | 8.70 | 0 | 0 | 0 | 0 | 0 | 0 | 0 | 0 | 0 | 0 |
| 2.65 | 0 | 8.41 | 0 | 2.65 | 7.84 | 0 | 0 | 0 | 0 | 0 | 0 | 0 | 0 | 0 | 0 |
| 2.75 | 0 | 9.02 | 0 | 7.43 | 5.38 | 0 | 0 | 0 | 0 | 0 | 0 | 0 | 0 | 0 | 0 |
| 2.85 | 0 | 5.82 | 0.16 | 8.92 | 2.93 | 0 | 0 | 0 | 0 | 0 | 0 | 0 | 0 | 0 | 0 |
| 2.95 | 0 | 3.03 | 0.54 | 6.20 | 1.62 | 0 | 0 | 0 | 0 | 0 | 0 | 0 | 0 | 0 | 0 |
| 3.05 | 0.03 | 1.18 | 1.32 | 3.16 | 0.82 | 0 | 0 | 0 | 0 | 0 | 0 | 0 | 0 | 0 | 0 |
| 3.15 | 0.11 | 0.40 | 2.24 | 1.14 | 0.39 | 0 | 0 | 0 | 0 | 0 | 0 | 0 | 0 | 0 | 0 |
| 3.25 | 0.33 | 0.14 | 2.80 | 0.38 | 0.32 | 0 | 0 | 0 | 0 | 0 | 0 | 0 | 0 | 0 | 0 |
| 3.35 | 0.72 | 0.05 | 3.17 | 0.13 | 0.17 | 0 | 0 | 0 | 0 | 0 | 0 | 0 | 0 | 0 | 0 |
| 3.45 | 1.34 | 0 | 3.35 | 0.02 | 0.07 | 0 | 0 | 0 | 0 | 0 | 0 | 0 | 0 | 0 | 0 |
| 3.55 | 2.04 | 0 | 3.04 | 0.01 | 0.05 | 0 | 0 | 0 | 0 | 0 | 0 | 0.01 | 0 | 0 | 0 |
| 3.65 | 2.60 | 0.01 | 2.77 | 0 | 0.02 | 0 | 0.02 | 0 | 0 | 0 | 0 | 0.06 | 0 | 0 | 0 |
| 3.75 | 2.81 | 0 | 2.55 | 0 | 0.02 | 0 | 0.12 | 0 | 0 | 0 | 0.01 | 0.20 | 0 | 0 | 0 |
| 3.85 | 2.96 | 0 | 2.11 | 0 | 0.01 | 0 | 0.15 | 0 | 0 | 0 | 0.12 | 0.50 | 0 | 0 | 0 |
| 3.95 | 2.69 | 0 | 1.81 | 0 | 0 | 0 | 0.44 | 0 | 0 | 0.01 | 0.22 | 1.06 | 0 | 0 | 0 |
| 4.05 | 2.28 | 0 | 1.60 | 0 | 0 | 0 | 1.05 | 0 | 0 | 0.05 | 0.44 | 1.80 | 0 | 0 | 0 |
| 4.15 | 1.81 | 0 | 1.48 | 0 | 0 | 0 | 2.01 | 0 | 0 | 0.08 | 1.04 | 3.05 | 0 | 0 | 0 |
| 4.25 | 1.30 | 0 | 1.22 | 0 | 0 | 0 | 2.76 | 0 | 0 | 0.15 | 1.74 | 4.01 | 0 | 0 | 0 |
| 4.35 | 0.98 | 0 | 1.06 | 0.01 | 0 | 0 | 3.62 | 0 | 0 | 0.13 | 2.72 | 4.81 | 0 | 0 | 0 |
| 4.45 | 0.70 | 0.01 | 0.88 | 0 | 0 | 0 | 4.77 | 0 | 0 | 0.36 | 3.91 | 5.63 | 0 | 0 | 0 |
| 4.55 | 0.52 | 0.01 | 0.73 | 0.01 | 0.01 | 0 | 5.02 | 0 | 0 | 0.51 | 4.77 | 5.34 | 0 | 0 | 0.05 |
| 4.65 | 0.40 | 0.02 | 0.63 | 0.03 | 0.02 | 0 | 5.35 | 0 | 0.04 | 0.76 | 5.29 | 5.31 | 0 | 0.02 | 0 |
| 4.75 | 0.36 | 0.08 | 0.50 | 0.06 | 0.03 | 0.08 | 5.42 | 0.06 | 0 | 0.85 | 5.55 | 4.57 | 0.08 | 0.02 | 0.04 |
| 4.85 | 0.35 | 0.09 | 0.40 | 0.12 | 0.06 | 0.16 | 4.11 | 0.08 | 0.14 | 1.37 | 4.70 | 3.71 | 0.12 | 0.16 | 0.40 |
| 4.95 | 0.35 | 0.18 | 0.28 | 0.20 | 0.12 | 0.54 | 3.62 | 0.37 | 0.53 | 1.60 | 4.41 | 2.71 | 0.51 | 0.53 | 0.74 |
| 5.05 | 0.46 | 0.31 | 0.24 | 0.35 | 0.18 | 1.31 | 2.62 | 1.07 | 1.38 | 2.02 | 3.43 | 1.91 | 0.90 | 1.50 | 1.58 |
| 5.15 | 0.54 | 0.44 | 0.16 | 0.47 | 0.24 | 3.42 | 1.99 | 2.07 | 2.90 | 2.10 | 2.17 | 1.24 | 1.62 | 2.52 | 3.53 |
| 5.25 | 0.65 | 0.68 | 0.11 | 0.71 | 0.48 | 5.11 | 1.21 | 3.40 | 4.39 | 2.20 | 1.70 | 0.73 | 3.99 | 4.41 | 3.82 |
| 5.35 | 0.79 | 0.96 | 0.08 | 0.97 | 0.71 | 6.25 | 0.72 | 4.53 | 4.22 | 2.06 | 1.00 | 0.53 | 4.11 | 5.63 | 3.91 |
| 5.45 | 0.89 | 1.09 | 0.09 | 1.17 | 1.04 | 6.83 | 0.37 | 4.27 | 3.76 | 2.01 | 0.56 | 0.28 | 4.19 | 5.58 | 3.46 |
| 5.55 | 0.95 | 1.47 | 0.12 | 1.51 | 1.44 | 4.48 | 0.22 | 3.09 | 2.69 | 1.85 | 0.31 | 0.15 | 4.20 | 3.84 | 2.65 |
| 5.65 | 0.98 | 1.87 | 0.20 | 1.74 | 1.77 | 2.16 | 0.08 | 2.15 | 1.46 | 1.72 | 0.11 | 0.08 | 2.76 | 2.51 | 2.19 |
| 5.75 | 0.94 | 2.10 | 0.33 | 1.88 | 2.24 | 1.13 | 0.07 | 0.80 | 0.75 | 1.56 | 0.05 | 0.04 | 1.80 | 1.29 | 1.65 |
| 5.85 | 0.91 | 2.37 | 0.51 | 2.05 | 2.53 | 0.50 | 0.02 | 0.48 | 0.38 | 1.36 | 0.02 | 0.02 | 0.73 | 0.60 | 0.87 |
| 5.95 | 0.96 | 2.56 | 0.75 | 2.20 | 2.84 | 0.19 | 0.01 | 0.11 | 0.14 | 0.92 | 0 | 0 | 0.27 | 0.19 | 0.46 |

At 850 K:

| r (Å) | Cl–Cl | Cl–Ca | Cl–Rb | Cl–Sr | Cl–Cd | Ca–Ca | Ca–Rb | Ca–Sr | Ca–Cd | Rb–Rb | Rb–Sr | Rb–Cd | Sr–Sr | Sr–Cd | Cd–Cd |
| --- | --- | --- | --- | --- | --- | --- | --- | --- | --- | --- | --- | --- | --- | --- | --- |
| 2.15 | 0 | 0 | 0 | 0 | 0.01 | 0 | 0 | 0 | 0 | 0 | 0 | 0 | 0 | 0 | 0 |
| 2.25 | 0 | 0 | 0 | 0 | 0.24 | 0 | 0 | 0 | 0 | 0 | 0 | 0 | 0 | 0 | 0 |
| 2.35 | 0 | 0.08 | 0 | 0 | 2.17 | 0 | 0 | 0 | 0 | 0 | 0 | 0 | 0 | 0 | 0 |
| 2.45 | 0 | 1.04 | 0 | 0.11 | 5.54 | 0 | 0 | 0 | 0 | 0 | 0 | 0 | 0 | 0 | 0 |
| 2.55 | 0 | 4.32 | 0 | 0.66 | 7.95 | 0 | 0 | 0 | 0 | 0 | 0 | 0 | 0 | 0 | 0 |
| 2.65 | 0 | 7.83 | 0.01 | 3.29 | 6.92 | 0 | 0 | 0 | 0 | 0 | 0 | 0 | 0 | 0 | 0 |
| 2.75 | 0 | 8.15 | 0.04 | 7.11 | 5.00 | 0 | 0 | 0 | 0 | 0 | 0 | 0 | 0 | 0 | 0 |
| 2.85 | 0 | 5.90 | 0.23 | 7.42 | 3.04 | 0 | 0 | 0 | 0 | 0 | 0 | 0 | 0 | 0 | 0 |
| 2.95 | 0.02 | 3.20 | 0.76 | 5.88 | 1.62 | 0 | 0 | 0 | 0 | 0 | 0 | 0 | 0 | 0 | 0 |
| 3.05 | 0.06 | 1.37 | 1.49 | 3.27 | 1.06 | 0 | 0 | 0 | 0 | 0 | 0 | 0 | 0 | 0 | 0 |
| 3.15 | 0.21 | 0.76 | 2.33 | 1.76 | 0.77 | 0 | 0 | 0 | 0 | 0 | 0 | 0 | 0 | 0 | 0 |
| 3.25 | 0.48 | 0.30 | 2.73 | 0.67 | 0.38 | 0 | 0 | 0 | 0 | 0 | 0 | 0 | 0 | 0 | 0 |
| 3.35 | 0.95 | 0.13 | 3.14 | 0.27 | 0.24 | 0 | 0 | 0 | 0 | 0 | 0 | 0 | 0 | 0 | 0 |
| 3.45 | 1.40 | 0.09 | 2.99 | 0.13 | 0.14 | 0 | 0 | 0 | 0 | 0 | 0 | 0.01 | 0 | 0 | 0 |
| 3.55 | 1.99 | 0.01 | 2.94 | 0.03 | 0.12 | 0 | 0.01 | 0 | 0 | 0 | 0 | 0.09 | 0 | 0 | 0 |
| 3.65 | 2.35 | 0.01 | 2.56 | 0.01 | 0.09 | 0 | 0.09 | 0 | 0 | 0 | 0.01 | 0.17 | 0 | 0 | 0 |
| 3.75 | 2.59 | 0.01 | 2.32 | 0.02 | 0.05 | 0 | 0.13 | 0 | 0 | 0.01 | 0.03 | 0.40 | 0 | 0 | 0 |
| 3.85 | 2.63 | 0 | 2.03 | 0 | 0.03 | 0 | 0.41 | 0 | 0 | 0.01 | 0.13 | 0.65 | 0 | 0 | 0 |
| 3.95 | 2.39 | 0 | 1.84 | 0 | 0.01 | 0 | 0.62 | 0 | 0 | 0.01 | 0.41 | 1.19 | 0 | 0 | 0 |
| 4.05 | 2.16 | 0 | 1.67 | 0 | 0 | 0 | 1.31 | 0 | 0 | 0.03 | 0.68 | 1.97 | 0 | 0 | 0 |
| 4.15 | 1.82 | 0 | 1.49 | 0 | 0 | 0 | 1.92 | 0 | 0 | 0.13 | 1.07 | 2.90 | 0 | 0 | 0 |
| 4.25 | 1.46 | 0 | 1.30 | 0 | 0 | 0 | 2.76 | 0 | 0 | 0.17 | 2.04 | 3.57 | 0 | 0 | 0 |
| 4.35 | 1.09 | 0 | 1.07 | 0 | 0.01 | 0 | 3.49 | 0 | 0 | 0.24 | 2.98 | 4.25 | 0 | 0 | 0 |
| 4.45 | 0.84 | 0 | 0.98 | 0.01 | 0.01 | 0 | 4.89 | 0 | 0 | 0.39 | 3.52 | 5.03 | 0 | 0 | 0 |
| 4.55 | 0.64 | 0.01 | 0.82 | 0.02 | 0.02 | 0 | 4.74 | 0 | 0.02 | 0.62 | 4.37 | 4.97 | 0.09 | 0.02 | 0 |
| 4.65 | 0.49 | 0.03 | 0.67 | 0.05 | 0.02 | 0 | 4.62 | 0.02 | 0.02 | 0.75 | 4.24 | 4.78 | 0.04 | 0.07 | 0.14 |
| 4.75 | 0.41 | 0.04 | 0.54 | 0.10 | 0.08 | 0.09 | 4.69 | 0.06 | 0.06 | 1.08 | 4.85 | 4.45 | 0.09 | 0.13 | 0.26 |
| 4.85 | 0.41 | 0.11 | 0.41 | 0.12 | 0.10 | 0 | 4.34 | 0.12 | 0.41 | 1.31 | 4.77 | 3.61 | 0.21 | 0.52 | 0.54 |
| 4.95 | 0.45 | 0.16 | 0.34 | 0.20 | 0.13 | 0.51 | 3.42 | 0.42 | 0.69 | 1.51 | 4.33 | 2.89 | 0.40 | 0.79 | 1.26 |
| 5.05 | 0.47 | 0.28 | 0.25 | 0.29 | 0.27 | 1.71 | 2.60 | 0.86 | 1.39 | 1.61 | 3.46 | 2.19 | 1.10 | 1.71 | 1.78 |
| 5.15 | 0.55 | 0.42 | 0.19 | 0.48 | 0.42 | 3.07 | 2.05 | 1.57 | 2.89 | 1.85 | 2.67 | 1.73 | 2.26 | 2.78 | 2.75 |
| 5.25 | 0.67 | 0.57 | 0.16 | 0.65 | 0.57 | 6.02 | 1.42 | 2.94 | 3.64 | 1.99 | 1.86 | 1.12 | 2.89 | 3.90 | 2.78 |
| 5.35 | 0.76 | 0.88 | 0.14 | 0.90 | 0.80 | 5.97 | 0.97 | 3.71 | 3.78 | 2.10 | 1.33 | 0.82 | 3.83 | 4.61 | 3.18 |
| 5.45 | 0.85 | 1.18 | 0.13 | 1.07 | 1.11 | 4.94 | 0.73 | 3.89 | 3.13 | 1.94 | 0.75 | 0.47 | 4.02 | 4.66 | 3.14 |
| 5.55 | 0.89 | 1.46 | 0.17 | 1.38 | 1.31 | 4.54 | 0.48 | 3.44 | 2.66 | 1.88 | 0.49 | 0.24 | 3.56 | 4.02 | 2.37 |
| 5.65 | 0.94 | 1.72 | 0.23 | 1.56 | 1.78 | 2.80 | 0.21 | 2.48 | 1.75 | 1.77 | 0.25 | 0.16 | 3.32 | 2.67 | 2.23 |
| 5.75 | 0.95 | 2.01 | 0.36 | 1.89 | 2.08 | 1.64 | 0.16 | 1.50 | 1.34 | 1.48 | 0.15 | 0.08 | 1.65 | 1.59 | 1.79 |
| 5.85 | 0.95 | 2.18 | 0.55 | 1.99 | 2.34 | 0.63 | 0.06 | 0.87 | 0.57 | 1.31 | 0.08 | 0.07 | 1.19 | 0.87 | 1.16 |
| 5.95 | 0.93 | 2.52 | 0.77 | 2.20 | 2.37 | 0.47 | 0.02 | 0.41 | 0.22 | 0.98 | 0.02 | 0.01 | 0.55 | 0.56 | 0.96 |

At 1025 K:

| r (Å) | Cl–Cl | Cl–Ca | Cl–Rb | Cl–Sr | Cl–Cd | Ca–Ca | Ca–Rb | Ca–Sr | Ca–Cd | Rb–Rb | Rb–Sr | Rb–Cd | Sr–Sr | Sr–Cd | Cd–Cd |
| --- | --- | --- | --- | --- | --- | --- | --- | --- | --- | --- | --- | --- | --- | --- | --- |
| 2.15 | 0 | 0 | 0 | 0 | 0.02 | 0 | 0 | 0 | 0 | 0 | 0 | 0 | 0 | 0 | 0 |
| 2.25 | 0 | 0 | 0 | 0 | 0.43 | 0 | 0 | 0 | 0 | 0 | 0 | 0 | 0 | 0 | 0 |
| 2.35 | 0 | 0.16 | 0 | 0 | 2.59 | 0 | 0 | 0 | 0 | 0 | 0 | 0 | 0 | 0 | 0 |
| 2.45 | 0 | 1.74 | 0 | 0.08 | 5.59 | 0 | 0 | 0 | 0 | 0 | 0 | 0 | 0 | 0 | 0 |
| 2.55 | 0 | 3.92 | 0 | 0.88 | 7.17 | 0 | 0 | 0 | 0 | 0 | 0 | 0 | 0 | 0 | 0 |
| 2.65 | 0 | 7.20 | 0.01 | 3.46 | 6.20 | 0 | 0 | 0 | 0 | 0 | 0 | 0 | 0 | 0 | 0 |
| 2.75 | 0 | 7.21 | 0.12 | 6.18 | 4.66 | 0 | 0 | 0 | 0 | 0 | 0 | 0 | 0 | 0 | 0 |
| 2.85 | 0.01 | 5.30 | 0.34 | 7.03 | 2.95 | 0 | 0 | 0 | 0 | 0 | 0 | 0 | 0 | 0 | 0 |
| 2.95 | 0.03 | 3.69 | 0.82 | 5.70 | 1.98 | 0 | 0 | 0 | 0 | 0 | 0 | 0 | 0 | 0 | 0 |
| 3.05 | 0.12 | 1.98 | 1.62 | 3.65 | 1.25 | 0 | 0 | 0 | 0 | 0 | 0 | 0 | 0 | 0 | 0 |
| 3.15 | 0.27 | 1.12 | 2.34 | 2.01 | 0.76 | 0 | 0 | 0 | 0 | 0 | 0 | 0.02 | 0 | 0 | 0 |
| 3.25 | 0.61 | 0.56 | 2.69 | 1.01 | 0.64 | 0 | 0 | 0 | 0 | 0 | 0 | 0 | 0 | 0 | 0 |
| 3.35 | 0.98 | 0.29 | 2.79 | 0.56 | 0.41 | 0 | 0 | 0 | 0 | 0 | 0 | 0 | 0 | 0 | 0 |
| 3.45 | 1.34 | 0.17 | 2.85 | 0.26 | 0.38 | 0 | 0.01 | 0 | 0 | 0.01 | 0 | 0.04 | 0 | 0 | 0 |
| 3.55 | 1.83 | 0.08 | 2.74 | 0.11 | 0.18 | 0 | 0.04 | 0 | 0 | 0 | 0 | 0.07 | 0 | 0 | 0 |
| 3.65 | 2.14 | 0.04 | 2.48 | 0 | 0.12 | 0 | 0.11 | 0 | 0 | 0 | 0.05 | 0.29 | 0 | 0 | 0 |
| 3.75 | 2.37 | 0.02 | 2.27 | 0.03 | 0.10 | 0 | 0.27 | 0 | 0 | 0.02 | 0.15 | 0.51 | 0 | 0 | 0 |
| 3.85 | 2.44 | 0.01 | 2.09 | 0.02 | 0.06 | 0 | 0.42 | 0 | 0 | 0.04 | 0.26 | 0.71 | 0 | 0 | 0 |
| 3.95 | 2.34 | 0.01 | 1.84 | 0 | 0.02 | 0 | 0.76 | 0 | 0 | 0.04 | 0.41 | 1.29 | 0 | 0 | 0 |
| 4.05 | 2.14 | 0.01 | 1.69 | 0 | 0.04 | 0 | 1.23 | 0 | 0 | 0.09 | 0.98 | 2.00 | 0 | 0 | 0 |
| 4.15 | 1.81 | 0.01 | 1.43 | 0.01 | 0.03 | 0 | 2.12 | 0 | 0 | 0.17 | 1.37 | 2.66 | 0 | 0 | 0 |
| 4.25 | 1.49 | 0.01 | 1.40 | 0.01 | 0.04 | 0 | 2.77 | 0.03 | 0 | 0.16 | 1.89 | 3.11 | 0 | 0 | 0 |
| 4.35 | 1.20 | 0.01 | 1.14 | 0.01 | 0.02 | 0 | 3.52 | 0 | 0.03 | 0.34 | 2.63 | 3.78 | 0 | 0 | 0.11 |
| 4.45 | 0.92 | 0.03 | 0.93 | 0.02 | 0.01 | 0 | 4.19 | 0.02 | 0.03 | 0.51 | 3.32 | 4.44 | 0 | 0 | 0.10 |
| 4.55 | 0.71 | 0.03 | 0.86 | 0.02 | 0.03 | 0.05 | 4.02 | 0 | 0 | 0.52 | 3.99 | 4.37 | 0 | 0.07 | 0.05 |
| 4.65 | 0.60 | 0.06 | 0.75 | 0.06 | 0.05 | 0 | 4.39 | 0 | 0.07 | 0.86 | 4.55 | 4.58 | 0 | 0.05 | 0.05 |
| 4.75 | 0.53 | 0.10 | 0.61 | 0.07 | 0.09 | 0.22 | 4.22 | 0.11 | 0.22 | 0.96 | 4.15 | 3.89 | 0.13 | 0.15 | 0.49 |
| 4.85 | 0.50 | 0.12 | 0.51 | 0.10 | 0.13 | 0.30 | 4.03 | 0.27 | 0.40 | 1.15 | 4.40 | 3.72 | 0.17 | 0.51 | 0.72 |
| 4.95 | 0.49 | 0.19 | 0.43 | 0.20 | 0.20 | 0.69 | 3.66 | 0.40 | 0.83 | 1.24 | 3.91 | 3.15 | 0.37 | 0.75 | 1.62 |
| 5.05 | 0.53 | 0.29 | 0.30 | 0.26 | 0.30 | 1.79 | 2.76 | 0.92 | 1.77 | 1.63 | 3.34 | 2.61 | 0.86 | 1.30 | 1.80 |
| 5.15 | 0.56 | 0.38 | 0.29 | 0.44 | 0.45 | 2.29 | 2.28 | 1.76 | 2.01 | 1.73 | 2.81 | 1.88 | 1.02 | 2.32 | 1.91 |
| 5.25 | 0.63 | 0.52 | 0.20 | 0.50 | 0.59 | 3.90 | 1.73 | 2.63 | 2.96 | 1.95 | 2.14 | 1.51 | 2.49 | 3.57 | 3.24 |
| 5.35 | 0.74 | 0.79 | 0.17 | 0.71 | 0.79 | 4.93 | 1.35 | 3.63 | 3.04 | 1.93 | 1.70 | 1.21 | 3.38 | 4.14 | 2.68 |
| 5.45 | 0.81 | 0.98 | 0.19 | 0.99 | 1.01 | 5.07 | 1.02 | 3.50 | 2.80 | 1.82 | 1.13 | 0.77 | 3.75 | 4.30 | 2.71 |
| 5.55 | 0.85 | 1.28 | 0.21 | 1.28 | 1.39 | 3.55 | 0.62 | 3.31 | 2.66 | 1.77 | 0.76 | 0.54 | 4.27 | 3.76 | 2.39 |
| 5.65 | 0.93 | 1.60 | 0.32 | 1.46 | 1.62 | 3.90 | 0.38 | 2.78 | 2.20 | 1.54 | 0.46 | 0.36 | 3.09 | 2.90 | 1.71 |
| 5.75 | 0.94 | 1.85 | 0.40 | 1.68 | 1.83 | 2.20 | 0.25 | 1.63 | 1.40 | 1.53 | 0.30 | 0.19 | 2.74 | 2.02 | 1.66 |
| 5.85 | 0.91 | 2.12 | 0.56 | 1.98 | 2.00 | 1.54 | 0.18 | 0.89 | 1.02 | 1.25 | 0.18 | 0.15 | 1.60 | 1.47 | 1.40 |
| 5.95 | 0.95 | 2.27 | 0.71 | 2.13 | 2.28 | 1.07 | 0.08 | 0.52 | 0.72 | 1.17 | 0.12 | 0.08 | 0.99 | 0.82 | 1.18 |

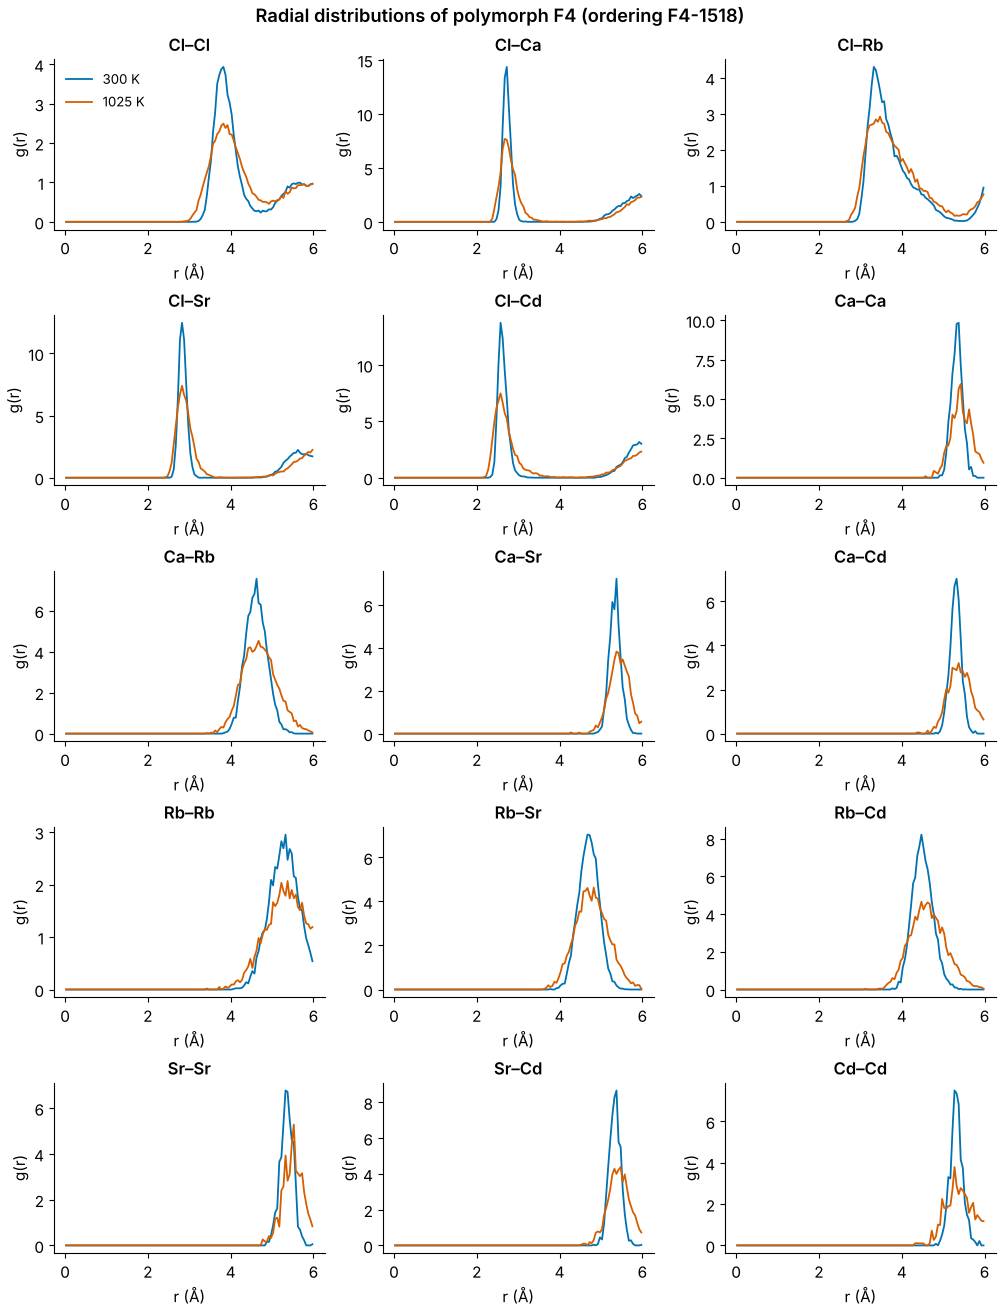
The radial distribution of each pair of elements in polymorph F4 (ordering F4-1518), at 300 and 1025 K.

The number of neighbours is the integral of 4πr²ρ g(r) out to the minimum after the first peak, on the finer steps. A peak under 0.8 doesn't count, and a pair is left out unless g(r), smoothed, then falls to under 1 and under 0.6 of the peak within the range gathered.

| T (K) | Pair | Peak (Å) | Height | Minimum (Å) | Of the second round the first | Of the first round the second |
| --- | --- | --- | --- | --- | --- | --- |
| 300 | Cl–Cl | 3.83 | 3.9 | 4.75 | 9.01 | 9.01 |
| 475 | Cl–Cl | 3.78 | 3.4 | 4.80 | 8.93 | 8.93 |
| 650 | Cl–Cl | 3.83 | 3.0 | 4.90 | 9.00 | 9.00 |
| 850 | Cl–Cl | 3.83 | 2.7 | 4.85 | 8.81 | 8.81 |
| 1025 | Cl–Cl | 3.83 | 2.5 | 4.90 | 8.78 | 8.78 |
| 300 | Cl–Ca | 2.73 | 14.3 | 3.35 | 0.67 | 6.00 |
| 475 | Cl–Ca | 2.68 | 10.9 | 3.50 | 0.67 | 6.00 |
| 650 | Cl–Ca | 2.73 | 9.5 | 3.55 | 0.67 | 6.00 |
| 850 | Cl–Ca | 2.68 | 8.5 | 4.05 | 0.67 | 6.00 |
| 1025 | Cl–Ca | 2.68 | 7.7 | 4.20 | 0.67 | 6.00 |
| 300 | Cl–Rb | 3.33 | 4.3 | 5.50 | 4.00 | 12.01 |
| 475 | Cl–Rb | 3.43 | 3.6 | 5.45 | 4.00 | 12.01 |
| 650 | Cl–Rb | 3.43 | 3.5 | 5.40 | 3.99 | 11.97 |
| 850 | Cl–Rb | 3.38 | 3.2 | 5.45 | 4.00 | 12.00 |
| 1025 | Cl–Rb | 3.48 | 2.9 | 5.40 | 3.96 | 11.89 |
| 300 | Cl–Sr | 2.83 | 12.5 | 3.55 | 0.67 | 6.00 |
| 475 | Cl–Sr | 2.83 | 11.1 | 3.50 | 0.67 | 6.00 |
| 650 | Cl–Sr | 2.83 | 9.0 | 3.80 | 0.67 | 6.00 |
| 850 | Cl–Sr | 2.88 | 7.8 | 3.95 | 0.67 | 6.00 |
| 1025 | Cl–Sr | 2.83 | 7.4 | 4.00 | 0.67 | 6.00 |
| 300 | Cl–Cd | 2.58 | 13.7 | 3.50 | 0.67 | 6.00 |
| 475 | Cl–Cd | 2.58 | 11.1 | 3.70 | 0.67 | 6.00 |
| 650 | Cl–Cd | 2.58 | 9.4 | 4.05 | 0.67 | 6.00 |
| 850 | Cl–Cd | 2.58 | 8.0 | 4.20 | 0.67 | 6.00 |
| 1025 | Cl–Cd | 2.58 | 7.5 | 4.45 | 0.67 | 6.01 |
| 300 | Ca–Rb | 4.62 | 7.6 | 5.70 | 8.00 | 2.67 |
| 300 | Rb–Sr | 4.67 | 7.0 | 5.80 | 2.67 | 8.00 |
| 300 | Rb–Cd | 4.48 | 8.2 | 5.70 | 2.67 | 8.00 |

#### Vibrational spectra

Each element's spectrum is the power of the Fourier transform of its velocities, in overlapping windows of 4 ps, with the frequencies corrected for the time step. For comparison the 720 harmonic modes of the same box were found at 0 K by finite displacements, up to 9.1 THz, and 2 of them are imaginary, down to 0.47i THz. Those are counted as real here. The difference between the two is from expansion and anharmonic motion.

The spectrum of Cl in 1/THz, smoothed by a Gaussian of σ = 0.15 THz, up to 10.4 THz and without the empty rows:

| THz | Harmonic | 300 K | 475 K | 650 K | 850 K | 1025 K |
| --- | --- | --- | --- | --- | --- | --- |
| 0.12 | 0.011 | 0.004 | 0.007 | 0.007 | 0.007 | 0.007 |
| 0.38 | 0.038 | 0.019 | 0.021 | 0.021 | 0.023 | 0.023 |
| 0.62 | 0.069 | 0.054 | 0.054 | 0.056 | 0.056 | 0.058 |
| 0.88 | 0.092 | 0.096 | 0.091 | 0.101 | 0.098 | 0.106 |
| 1.12 | 0.103 | 0.125 | 0.119 | 0.135 | 0.133 | 0.144 |
| 1.38 | 0.114 | 0.142 | 0.143 | 0.157 | 0.159 | 0.168 |
| 1.62 | 0.134 | 0.159 | 0.163 | 0.172 | 0.180 | 0.183 |
| 1.88 | 0.169 | 0.176 | 0.177 | 0.184 | 0.194 | 0.193 |
| 2.12 | 0.192 | 0.189 | 0.191 | 0.199 | 0.204 | 0.205 |
| 2.38 | 0.204 | 0.199 | 0.209 | 0.212 | 0.217 | 0.214 |
| 2.62 | 0.210 | 0.209 | 0.219 | 0.225 | 0.224 | 0.216 |
| 2.88 | 0.236 | 0.221 | 0.220 | 0.231 | 0.221 | 0.214 |
| 3.12 | 0.254 | 0.227 | 0.215 | 0.219 | 0.213 | 0.208 |
| 3.38 | 0.253 | 0.222 | 0.206 | 0.202 | 0.199 | 0.197 |
| 3.62 | 0.218 | 0.210 | 0.191 | 0.187 | 0.179 | 0.180 |
| 3.88 | 0.194 | 0.182 | 0.165 | 0.163 | 0.156 | 0.157 |
| 4.12 | 0.135 | 0.142 | 0.133 | 0.131 | 0.131 | 0.133 |
| 4.38 | 0.071 | 0.107 | 0.103 | 0.108 | 0.111 | 0.114 |
| 4.62 | 0.069 | 0.085 | 0.088 | 0.093 | 0.098 | 0.100 |
| 4.88 | 0.062 | 0.074 | 0.081 | 0.082 | 0.088 | 0.089 |
| 5.12 | 0.050 | 0.066 | 0.074 | 0.075 | 0.080 | 0.083 |
| 5.38 | 0.050 | 0.067 | 0.071 | 0.073 | 0.078 | 0.078 |
| 5.62 | 0.064 | 0.071 | 0.075 | 0.071 | 0.075 | 0.077 |
| 5.88 | 0.059 | 0.070 | 0.076 | 0.069 | 0.072 | 0.075 |
| 6.12 | 0.064 | 0.066 | 0.074 | 0.070 | 0.073 | 0.072 |
| 6.38 | 0.060 | 0.067 | 0.076 | 0.076 | 0.072 | 0.071 |
| 6.62 | 0.042 | 0.073 | 0.080 | 0.080 | 0.070 | 0.070 |
| 6.88 | 0.067 | 0.081 | 0.082 | 0.079 | 0.070 | 0.069 |
| 7.12 | 0.086 | 0.088 | 0.085 | 0.076 | 0.072 | 0.067 |
| 7.38 | 0.096 | 0.088 | 0.082 | 0.072 | 0.068 | 0.063 |
| 7.62 | 0.106 | 0.080 | 0.075 | 0.067 | 0.062 | 0.057 |
| 7.88 | 0.088 | 0.075 | 0.072 | 0.061 | 0.056 | 0.051 |
| 8.12 | 0.087 | 0.072 | 0.067 | 0.053 | 0.050 | 0.045 |
| 8.38 | 0.089 | 0.059 | 0.055 | 0.042 | 0.042 | 0.038 |
| 8.62 | 0.087 | 0.041 | 0.039 | 0.032 | 0.033 | 0.030 |
| 8.88 | 0.055 | 0.025 | 0.026 | 0.023 | 0.023 | 0.024 |
| 9.12 | 0.017 | 0.014 | 0.017 | 0.016 | 0.018 | 0.018 |
| 9.38 | 0.001 | 0.009 | 0.012 | 0.012 | 0.014 | 0.015 |
| 9.62 | 0.000 | 0.006 | 0.009 | 0.009 | 0.011 | 0.012 |
| 9.88 | 0.000 | 0.005 | 0.007 | 0.008 | 0.009 | 0.010 |
| 10.12 | 0.000 | 0.004 | 0.006 | 0.007 | 0.007 | 0.008 |
| 10.38 | 0.000 | 0.003 | 0.005 | 0.005 | 0.006 | 0.007 |

The spectrum of Ca in 1/THz, smoothed by a Gaussian of σ = 0.15 THz, up to 10.4 THz and without the empty rows:

| THz | Harmonic | 300 K | 475 K | 650 K | 850 K | 1025 K |
| --- | --- | --- | --- | --- | --- | --- |
| 0.12 | 0.007 | 0.001 | 0.001 | 0.001 | 0.001 | 0.001 |
| 0.38 | 0.005 | 0.004 | 0.004 | 0.004 | 0.005 | 0.005 |
| 0.62 | 0.016 | 0.015 | 0.016 | 0.015 | 0.017 | 0.018 |
| 0.88 | 0.026 | 0.028 | 0.030 | 0.032 | 0.032 | 0.035 |
| 1.12 | 0.029 | 0.036 | 0.037 | 0.043 | 0.042 | 0.048 |
| 1.38 | 0.033 | 0.043 | 0.041 | 0.047 | 0.049 | 0.057 |
| 1.62 | 0.049 | 0.051 | 0.044 | 0.052 | 0.055 | 0.062 |
| 1.88 | 0.068 | 0.060 | 0.050 | 0.059 | 0.059 | 0.065 |
| 2.12 | 0.066 | 0.065 | 0.055 | 0.063 | 0.060 | 0.066 |
| 2.38 | 0.050 | 0.063 | 0.060 | 0.067 | 0.062 | 0.069 |
| 2.62 | 0.054 | 0.068 | 0.065 | 0.073 | 0.071 | 0.080 |
| 2.88 | 0.072 | 0.082 | 0.076 | 0.083 | 0.084 | 0.096 |
| 3.12 | 0.090 | 0.092 | 0.086 | 0.095 | 0.103 | 0.117 |
| 3.38 | 0.096 | 0.095 | 0.090 | 0.109 | 0.123 | 0.133 |
| 3.62 | 0.081 | 0.099 | 0.096 | 0.121 | 0.136 | 0.139 |
| 3.88 | 0.099 | 0.099 | 0.104 | 0.123 | 0.141 | 0.138 |
| 4.12 | 0.090 | 0.098 | 0.109 | 0.126 | 0.138 | 0.144 |
| 4.38 | 0.061 | 0.112 | 0.120 | 0.141 | 0.144 | 0.156 |
| 4.62 | 0.116 | 0.136 | 0.141 | 0.156 | 0.160 | 0.167 |
| 4.88 | 0.134 | 0.147 | 0.163 | 0.156 | 0.167 | 0.167 |
| 5.12 | 0.157 | 0.146 | 0.169 | 0.156 | 0.167 | 0.171 |
| 5.38 | 0.126 | 0.158 | 0.160 | 0.159 | 0.175 | 0.181 |
| 5.62 | 0.162 | 0.173 | 0.158 | 0.161 | 0.173 | 0.183 |
| 5.88 | 0.132 | 0.165 | 0.156 | 0.161 | 0.168 | 0.178 |
| 6.12 | 0.174 | 0.140 | 0.150 | 0.167 | 0.181 | 0.172 |
| 6.38 | 0.115 | 0.136 | 0.161 | 0.182 | 0.182 | 0.163 |
| 6.62 | 0.074 | 0.170 | 0.193 | 0.189 | 0.158 | 0.145 |
| 6.88 | 0.150 | 0.197 | 0.198 | 0.179 | 0.143 | 0.127 |
| 7.12 | 0.190 | 0.184 | 0.182 | 0.166 | 0.142 | 0.112 |
| 7.38 | 0.165 | 0.178 | 0.173 | 0.149 | 0.132 | 0.106 |
| 7.62 | 0.188 | 0.177 | 0.163 | 0.135 | 0.115 | 0.101 |
| 7.88 | 0.208 | 0.171 | 0.154 | 0.120 | 0.101 | 0.093 |
| 8.12 | 0.196 | 0.163 | 0.143 | 0.102 | 0.091 | 0.083 |
| 8.38 | 0.170 | 0.137 | 0.117 | 0.083 | 0.079 | 0.068 |
| 8.62 | 0.243 | 0.100 | 0.083 | 0.064 | 0.061 | 0.054 |
| 8.88 | 0.218 | 0.061 | 0.055 | 0.048 | 0.043 | 0.043 |
| 9.12 | 0.079 | 0.033 | 0.035 | 0.034 | 0.033 | 0.034 |
| 9.38 | 0.006 | 0.020 | 0.024 | 0.025 | 0.027 | 0.028 |
| 9.62 | 0.000 | 0.015 | 0.018 | 0.021 | 0.023 | 0.023 |
| 9.88 | 0.000 | 0.010 | 0.015 | 0.017 | 0.019 | 0.020 |
| 10.12 | 0.000 | 0.008 | 0.013 | 0.013 | 0.016 | 0.017 |
| 10.38 | 0.000 | 0.007 | 0.011 | 0.011 | 0.014 | 0.014 |

The spectrum of Rb in 1/THz, smoothed by a Gaussian of σ = 0.15 THz, up to 10.4 THz and without the empty rows:

| THz | Harmonic | 300 K | 475 K | 650 K | 850 K | 1025 K |
| --- | --- | --- | --- | --- | --- | --- |
| 0.12 | 0.025 | 0.010 | 0.011 | 0.009 | 0.011 | 0.012 |
| 0.38 | 0.105 | 0.057 | 0.052 | 0.045 | 0.049 | 0.052 |
| 0.62 | 0.271 | 0.204 | 0.187 | 0.173 | 0.169 | 0.183 |
| 0.88 | 0.445 | 0.430 | 0.421 | 0.425 | 0.396 | 0.422 |
| 1.12 | 0.536 | 0.588 | 0.620 | 0.657 | 0.630 | 0.646 |
| 1.38 | 0.558 | 0.601 | 0.656 | 0.698 | 0.701 | 0.708 |
| 1.62 | 0.479 | 0.518 | 0.553 | 0.571 | 0.583 | 0.581 |
| 1.88 | 0.371 | 0.402 | 0.401 | 0.393 | 0.405 | 0.390 |
| 2.12 | 0.293 | 0.284 | 0.270 | 0.254 | 0.262 | 0.250 |
| 2.38 | 0.220 | 0.193 | 0.187 | 0.174 | 0.175 | 0.165 |
| 2.62 | 0.170 | 0.149 | 0.139 | 0.128 | 0.126 | 0.117 |
| 2.88 | 0.146 | 0.128 | 0.107 | 0.098 | 0.098 | 0.088 |
| 3.12 | 0.122 | 0.108 | 0.086 | 0.077 | 0.078 | 0.069 |
| 3.38 | 0.100 | 0.085 | 0.068 | 0.060 | 0.058 | 0.055 |
| 3.62 | 0.060 | 0.062 | 0.052 | 0.046 | 0.046 | 0.044 |
| 3.88 | 0.036 | 0.044 | 0.040 | 0.035 | 0.038 | 0.035 |
| 4.12 | 0.019 | 0.031 | 0.031 | 0.028 | 0.030 | 0.029 |
| 4.38 | 0.009 | 0.023 | 0.024 | 0.022 | 0.024 | 0.024 |
| 4.62 | 0.006 | 0.017 | 0.018 | 0.018 | 0.019 | 0.019 |
| 4.88 | 0.003 | 0.012 | 0.013 | 0.014 | 0.016 | 0.016 |
| 5.12 | 0.002 | 0.009 | 0.010 | 0.011 | 0.013 | 0.013 |
| 5.38 | 0.001 | 0.007 | 0.008 | 0.009 | 0.010 | 0.011 |
| 5.62 | 0.002 | 0.006 | 0.006 | 0.007 | 0.009 | 0.010 |
| 5.88 | 0.001 | 0.004 | 0.005 | 0.006 | 0.007 | 0.008 |
| 6.12 | 0.001 | 0.003 | 0.004 | 0.005 | 0.006 | 0.007 |
| 6.38 | 0.000 | 0.003 | 0.003 | 0.004 | 0.005 | 0.006 |
| 6.62 | 0.000 | 0.002 | 0.003 | 0.003 | 0.004 | 0.005 |
| 6.88 | 0.000 | 0.002 | 0.002 | 0.003 | 0.004 | 0.004 |
| 7.12 | 0.000 | 0.002 | 0.002 | 0.003 | 0.003 | 0.004 |
| 7.38 | 0.000 | 0.001 | 0.002 | 0.002 | 0.003 | 0.003 |
| 7.62 | 0.000 | 0.001 | 0.002 | 0.002 | 0.003 | 0.003 |
| 7.88 | 0.000 | 0.001 | 0.002 | 0.002 | 0.002 | 0.002 |
| 8.12 | 0.001 | 0.001 | 0.002 | 0.002 | 0.002 | 0.002 |
| 8.38 | 0.001 | 0.001 | 0.001 | 0.001 | 0.002 | 0.002 |
| 8.62 | 0.001 | 0.001 | 0.001 | 0.001 | 0.001 | 0.001 |
| 8.88 | 0.001 | 0.001 | 0.001 | 0.001 | 0.001 | 0.001 |
| 9.12 | 0.000 | 0.000 | 0.000 | 0.001 | 0.001 | 0.001 |
| 9.38 | 0.000 | 0.000 | 0.000 | 0.000 | 0.001 | 0.001 |
| 9.62 | 0.000 | 0.000 | 0.000 | 0.000 | 0.000 | 0.001 |

The spectrum of Sr in 1/THz, smoothed by a Gaussian of σ = 0.15 THz, up to 10.4 THz and without the empty rows:

| THz | Harmonic | 300 K | 475 K | 650 K | 850 K | 1025 K |
| --- | --- | --- | --- | --- | --- | --- |
| 0.12 | 0.015 | 0.002 | 0.002 | 0.002 | 0.003 | 0.003 |
| 0.38 | 0.015 | 0.013 | 0.014 | 0.011 | 0.014 | 0.014 |
| 0.62 | 0.049 | 0.049 | 0.053 | 0.047 | 0.049 | 0.051 |
| 0.88 | 0.081 | 0.095 | 0.098 | 0.099 | 0.092 | 0.102 |
| 1.12 | 0.092 | 0.122 | 0.118 | 0.131 | 0.121 | 0.133 |
| 1.38 | 0.121 | 0.132 | 0.123 | 0.139 | 0.134 | 0.150 |
| 1.62 | 0.159 | 0.142 | 0.130 | 0.142 | 0.143 | 0.167 |
| 1.88 | 0.181 | 0.158 | 0.150 | 0.146 | 0.164 | 0.180 |
| 2.12 | 0.169 | 0.171 | 0.184 | 0.161 | 0.192 | 0.197 |
| 2.38 | 0.191 | 0.184 | 0.213 | 0.202 | 0.220 | 0.228 |
| 2.62 | 0.200 | 0.208 | 0.226 | 0.254 | 0.258 | 0.262 |
| 2.88 | 0.170 | 0.229 | 0.234 | 0.275 | 0.283 | 0.279 |
| 3.12 | 0.183 | 0.234 | 0.238 | 0.261 | 0.271 | 0.271 |
| 3.38 | 0.207 | 0.217 | 0.230 | 0.243 | 0.235 | 0.247 |
| 3.62 | 0.180 | 0.192 | 0.213 | 0.222 | 0.209 | 0.219 |
| 3.88 | 0.146 | 0.177 | 0.198 | 0.198 | 0.191 | 0.183 |
| 4.12 | 0.158 | 0.172 | 0.187 | 0.175 | 0.161 | 0.147 |
| 4.38 | 0.229 | 0.177 | 0.166 | 0.153 | 0.136 | 0.131 |
| 4.62 | 0.218 | 0.166 | 0.137 | 0.132 | 0.122 | 0.119 |
| 4.88 | 0.134 | 0.129 | 0.111 | 0.115 | 0.111 | 0.104 |
| 5.12 | 0.074 | 0.102 | 0.104 | 0.114 | 0.111 | 0.096 |
| 5.38 | 0.073 | 0.114 | 0.109 | 0.118 | 0.112 | 0.092 |
| 5.62 | 0.129 | 0.129 | 0.113 | 0.099 | 0.098 | 0.081 |
| 5.88 | 0.133 | 0.110 | 0.098 | 0.073 | 0.077 | 0.066 |
| 6.12 | 0.099 | 0.074 | 0.069 | 0.057 | 0.061 | 0.055 |
| 6.38 | 0.081 | 0.050 | 0.056 | 0.051 | 0.052 | 0.051 |
| 6.62 | 0.027 | 0.048 | 0.056 | 0.050 | 0.049 | 0.051 |
| 6.88 | 0.034 | 0.057 | 0.060 | 0.052 | 0.048 | 0.048 |
| 7.12 | 0.056 | 0.068 | 0.059 | 0.052 | 0.045 | 0.042 |
| 7.38 | 0.084 | 0.070 | 0.051 | 0.044 | 0.040 | 0.037 |
| 7.62 | 0.088 | 0.055 | 0.041 | 0.034 | 0.033 | 0.031 |
| 7.88 | 0.071 | 0.039 | 0.034 | 0.027 | 0.027 | 0.025 |
| 8.12 | 0.048 | 0.031 | 0.028 | 0.023 | 0.023 | 0.021 |
| 8.38 | 0.038 | 0.023 | 0.022 | 0.018 | 0.018 | 0.017 |
| 8.62 | 0.031 | 0.015 | 0.015 | 0.013 | 0.014 | 0.014 |
| 8.88 | 0.019 | 0.009 | 0.010 | 0.009 | 0.011 | 0.012 |
| 9.12 | 0.006 | 0.006 | 0.007 | 0.007 | 0.009 | 0.009 |
| 9.38 | 0.000 | 0.004 | 0.005 | 0.005 | 0.007 | 0.008 |
| 9.62 | 0.000 | 0.003 | 0.004 | 0.005 | 0.006 | 0.006 |
| 9.88 | 0.000 | 0.002 | 0.004 | 0.004 | 0.005 | 0.005 |
| 10.12 | 0.000 | 0.002 | 0.003 | 0.004 | 0.005 | 0.005 |
| 10.38 | 0.000 | 0.002 | 0.003 | 0.003 | 0.004 | 0.004 |

The spectrum of Cd in 1/THz, smoothed by a Gaussian of σ = 0.15 THz, up to 10.4 THz and without the empty rows:

| THz | Harmonic | 300 K | 475 K | 650 K | 850 K | 1025 K |
| --- | --- | --- | --- | --- | --- | --- |
| 0.12 | 0.019 | 0.002 | 0.003 | 0.004 | 0.006 | 0.008 |
| 0.38 | 0.014 | 0.017 | 0.018 | 0.021 | 0.030 | 0.036 |
| 0.62 | 0.055 | 0.061 | 0.063 | 0.075 | 0.096 | 0.117 |
| 0.88 | 0.094 | 0.116 | 0.127 | 0.156 | 0.178 | 0.226 |
| 1.12 | 0.124 | 0.162 | 0.179 | 0.212 | 0.243 | 0.308 |
| 1.38 | 0.191 | 0.204 | 0.211 | 0.241 | 0.293 | 0.334 |
| 1.62 | 0.254 | 0.243 | 0.252 | 0.270 | 0.324 | 0.321 |
| 1.88 | 0.250 | 0.286 | 0.297 | 0.306 | 0.326 | 0.319 |
| 2.12 | 0.271 | 0.315 | 0.322 | 0.328 | 0.315 | 0.309 |
| 2.38 | 0.306 | 0.319 | 0.339 | 0.327 | 0.303 | 0.283 |
| 2.62 | 0.307 | 0.328 | 0.322 | 0.300 | 0.272 | 0.243 |
| 2.88 | 0.329 | 0.318 | 0.274 | 0.256 | 0.229 | 0.197 |
| 3.12 | 0.288 | 0.260 | 0.228 | 0.220 | 0.197 | 0.171 |
| 3.38 | 0.239 | 0.195 | 0.184 | 0.187 | 0.162 | 0.149 |
| 3.62 | 0.132 | 0.155 | 0.163 | 0.158 | 0.136 | 0.126 |
| 3.88 | 0.109 | 0.140 | 0.153 | 0.140 | 0.123 | 0.105 |
| 4.12 | 0.202 | 0.134 | 0.129 | 0.122 | 0.101 | 0.081 |
| 4.38 | 0.176 | 0.118 | 0.102 | 0.098 | 0.079 | 0.066 |
| 4.62 | 0.100 | 0.096 | 0.084 | 0.076 | 0.064 | 0.057 |
| 4.88 | 0.071 | 0.072 | 0.071 | 0.056 | 0.050 | 0.048 |
| 5.12 | 0.069 | 0.053 | 0.057 | 0.043 | 0.042 | 0.041 |
| 5.38 | 0.042 | 0.048 | 0.044 | 0.034 | 0.037 | 0.038 |
| 5.62 | 0.056 | 0.040 | 0.036 | 0.030 | 0.034 | 0.035 |
| 5.88 | 0.027 | 0.027 | 0.031 | 0.029 | 0.031 | 0.031 |
| 6.12 | 0.021 | 0.023 | 0.029 | 0.029 | 0.029 | 0.028 |
| 6.38 | 0.012 | 0.025 | 0.029 | 0.030 | 0.027 | 0.027 |
| 6.62 | 0.011 | 0.028 | 0.028 | 0.030 | 0.027 | 0.027 |
| 6.88 | 0.025 | 0.030 | 0.028 | 0.028 | 0.028 | 0.027 |
| 7.12 | 0.032 | 0.031 | 0.027 | 0.024 | 0.027 | 0.026 |
| 7.38 | 0.045 | 0.026 | 0.023 | 0.021 | 0.024 | 0.024 |
| 7.62 | 0.039 | 0.021 | 0.020 | 0.021 | 0.021 | 0.023 |
| 7.88 | 0.020 | 0.020 | 0.020 | 0.020 | 0.019 | 0.021 |
| 8.12 | 0.018 | 0.020 | 0.019 | 0.016 | 0.018 | 0.019 |
| 8.38 | 0.017 | 0.016 | 0.016 | 0.014 | 0.017 | 0.017 |
| 8.62 | 0.012 | 0.010 | 0.012 | 0.012 | 0.014 | 0.015 |
| 8.88 | 0.005 | 0.006 | 0.009 | 0.009 | 0.011 | 0.012 |
| 9.12 | 0.002 | 0.004 | 0.006 | 0.007 | 0.009 | 0.010 |
| 9.38 | 0.000 | 0.003 | 0.005 | 0.005 | 0.007 | 0.009 |
| 9.62 | 0.000 | 0.003 | 0.004 | 0.005 | 0.005 | 0.007 |
| 9.88 | 0.000 | 0.002 | 0.003 | 0.004 | 0.004 | 0.006 |
| 10.12 | 0.000 | 0.002 | 0.003 | 0.004 | 0.004 | 0.005 |
| 10.38 | 0.000 | 0.002 | 0.003 | 0.003 | 0.003 | 0.004 |

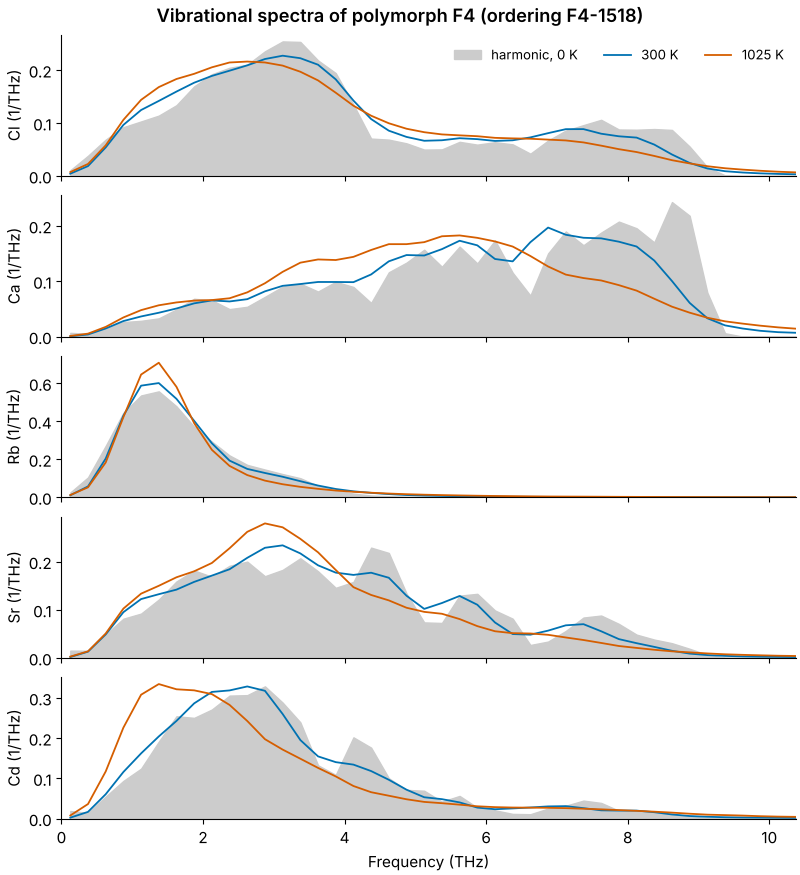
Each element's vibrational spectrum in polymorph F4 (ordering F4-1518), from its velocities at 300 and 1025 K, over the harmonic spectrum of the same box at 0 K (grey). Each curve has an area of 1.

Each element's mean frequency is the first moment of its spectrum before smoothing, from 0.2 THz to a quarter above the highest harmonic mode. Broad tails count in it, so it can rise while the peaks fall. The table has it in THz, with the error from the scatter between parts of the run, and its change from the harmonic one.

| Element | Harmonic | 300 K | 475 K | 650 K | 850 K | 1025 K |
| --- | --- | --- | --- | --- | --- | --- |
| Cl | 4.04 | 3.98 ± 0.05 (−1.6%) | 4.01 ± 0.03 (−0.9%) | 3.88 ± 0.03 (−4.0%) | 3.86 ± 0.02 (−4.4%) | 3.82 ± 0.03 (−5.4%) |
| Ca | 6.00 | 5.72 ± 0.01 (−4.7%) | 5.72 ± 0.02 (−4.6%) | 5.51 ± 0.02 (−8.2%) | 5.41 ± 0.04 (−9.7%) | 5.27 ± 0.02 (−12.1%) |
| Rb | 1.70 | 1.78 ± 0.01 (+4.9%) | 1.76 ± 0.01 (+3.7%) | 1.74 ± 0.01 (+2.7%) | 1.77 ± 0.02 (+4.5%) | 1.75 ± 0.01 (+3.4%) |
| Sr | 3.97 | 3.84 ± 0.04 (−3.2%) | 3.78 ± 0.06 (−4.8%) | 3.68 ± 0.03 (−7.2%) | 3.66 ± 0.02 (−7.8%) | 3.56 ± 0.01 (−10.3%) |
| Cd | 3.11 | 3.05 ± 0.02 (−1.9%) | 3.03 ± 0.04 (−2.5%) | 2.94 ± 0.03 (−5.6%) | 2.85 ± 0.02 (−8.3%) | 2.78 ± 0.03 (−10.7%) |

### Over the orderings

Averaged over these orderings, with their spread and their mean error in quadrature, the volume at 300 K is 30.306 ± 0.032 Å³ per atom, the volume's expansion is 100 ± 9 × 10⁻⁶/K and the heat capacity is 3.25 ± 0.04 k per atom.

## The melt of Rb3SrCaCdCl9

Classical molecular dynamics of the melt in a learned interatomic potential, with diffusion from mean squared displacements and viscosity from the Green–Kubo relation. A melt has no memory of a polymorph, so this holds for the composition. The box holds 240 atoms for 82 ps, so the melt cannot part into two liquids or lose a gas as a real one might, and diffusion in so small a box is somewhat too slow. The nuclei are classical, and the potential has no explicit electrons.

A box of 240 atoms was melted at 1791 K and drawn out into a cube. Copies were run at 1.05, 1.2 and 1.35 times 1140 K, from which a slab of polymorph F4 showed signs of melting beside its melt in the runs on the crystal. The melting point may lie well below that. Each settled for 12 ps and was measured for 20 ps at zero pressure, and then ran for 50 ps at its mean volume with a weak thermostat. The time step was 3 fs.

A run is left out if it swelled to over 2.5 times the volume of the crystal at rest, as when something boils off, or if its volume drifted steadily by over 6% from the first three tenths of the measured stretch to the last three. So is any run hotter than one that swelled.

| T (K) | Volume over the crystal's | Drift (%) | Kept |
| --- | --- | --- | --- |
| 1200 | 1.33 ± 0.02 | 1.5 | yes |
| 1370 | 1.41 ± 0.02 | -0.9 | yes |
| 1540 | 1.45 ± 0.02 | -0.5 | yes |

### Density and heat capacity

The enthalpy is measured from the crystal at rest, whose volume is 29.63 Å³ per atom. Errors are from five blocks, and are doubled, since a melt's blocks are correlated. The density is 1.66054 × 54.371/V, where 54.371 is the mean atomic mass.

| T set (K) | T found (K) | Enthalpy (meV/atom) | V (Å³/atom) | Density (g/cm³) |
| --- | --- | --- | --- | --- |
| 1200 | 1188 | 435.3 ± 4.7 | 39.33 ± 0.50 | 2.295 ± 0.029 |
| 1370 | 1374 | 501.1 ± 9.4 | 41.64 ± 0.72 | 2.168 ± 0.038 |
| 1540 | 1506 | 548.3 ± 7.2 | 42.89 ± 0.71 | 2.105 ± 0.035 |

A melt that is still settling, or boiling, shows a drift. These are successive tenths of each measured stretch, as the enthalpy and V.

| Tenth | 1200 K | 1370 K | 1540 K |
| --- | --- | --- | --- |
| 1 | 427.9, 38.77 | 523.9, 43.70 | 563.0, 43.26 |
| 2 | 440.5, 39.99 | 505.8, 42.06 | 559.5, 42.96 |
| 3 | 439.3, 39.30 | 507.7, 40.62 | 550.4, 44.29 |
| 4 | 432.4, 38.38 | 506.7, 41.27 | 546.0, 43.09 |
| 5 | 425.9, 38.54 | 486.8, 41.60 | 537.1, 41.94 |
| 6 | 432.7, 38.86 | 494.9, 40.93 | 541.5, 41.75 |
| 7 | 434.4, 39.64 | 489.5, 40.99 | 543.8, 41.77 |
| 8 | 432.7, 40.27 | 491.9, 41.19 | 551.2, 42.85 |
| 9 | 447.6, 39.90 | 504.3, 41.64 | 538.8, 43.42 |
| 10 | 439.5, 39.68 | 499.9, 42.40 | 552.0, 43.57 |

A straight line's slope is Σ (T − T̄) y / Σ (T − T̄)², with the temperatures found, and its error is from the points' errors or their scatter, whichever is larger. With y = ln V the expansion is 14.02/51048 = 275 ± 64 × 10⁻⁶/K, and with y the enthalpy the heat capacity is 18141/51048 = 0.3554 meV/K per atom, or 4.12 ± 0.31 k.

### Structure

g(r) is the density of one element's atoms at a distance r from another's, over their mean density. It was gathered in steps of 0.05 Å, and is printed in steps of 0.1 Å from the first that isn't empty.

At 1200 K:

| r (Å) | Cl–Cl | Cl–Ca | Cl–Rb | Cl–Sr | Cl–Cd | Ca–Ca | Ca–Rb | Ca–Sr | Ca–Cd | Rb–Rb | Rb–Sr | Rb–Cd | Sr–Sr | Sr–Cd | Cd–Cd |
| --- | --- | --- | --- | --- | --- | --- | --- | --- | --- | --- | --- | --- | --- | --- | --- |
| 2.15 | 0 | 0 | 0 | 0 | 0.24 | 0 | 0 | 0 | 0 | 0 | 0 | 0 | 0 | 0 | 0 |
| 2.25 | 0 | 0.02 | 0 | 0 | 2.05 | 0 | 0 | 0 | 0 | 0 | 0 | 0 | 0 | 0 | 0 |
| 2.35 | 0 | 0.55 | 0 | 0 | 6.45 | 0 | 0 | 0 | 0 | 0 | 0 | 0 | 0 | 0 | 0 |
| 2.45 | 0 | 2.46 | 0 | 0.17 | 8.25 | 0 | 0 | 0 | 0 | 0 | 0 | 0 | 0 | 0 | 0 |
| 2.55 | 0 | 5.35 | 0.01 | 1.15 | 7.00 | 0 | 0 | 0 | 0 | 0 | 0 | 0 | 0 | 0 | 0 |
| 2.65 | 0 | 6.98 | 0.08 | 3.09 | 4.13 | 0 | 0 | 0 | 0 | 0 | 0 | 0 | 0 | 0 | 0 |
| 2.75 | 0.01 | 6.41 | 0.47 | 5.17 | 2.58 | 0 | 0 | 0 | 0 | 0 | 0 | 0 | 0 | 0 | 0 |
| 2.85 | 0.03 | 4.79 | 1.04 | 6.19 | 1.45 | 0 | 0 | 0 | 0 | 0 | 0 | 0 | 0 | 0 | 0 |
| 2.95 | 0.10 | 3.43 | 1.85 | 5.53 | 0.99 | 0 | 0 | 0 | 0 | 0.01 | 0 | 0.01 | 0 | 0 | 0 |
| 3.05 | 0.23 | 2.20 | 2.41 | 4.25 | 0.72 | 0 | 0 | 0 | 0.03 | 0.02 | 0 | 0.02 | 0 | 0 | 0.05 |
| 3.15 | 0.44 | 1.38 | 2.73 | 2.81 | 0.43 | 0 | 0 | 0 | 0 | 0.02 | 0 | 0.02 | 0 | 0.07 | 0 |
| 3.25 | 0.75 | 0.98 | 2.82 | 2.09 | 0.37 | 0.13 | 0.01 | 0 | 0.09 | 0.04 | 0 | 0.09 | 0 | 0.04 | 0.22 |
| 3.35 | 1.02 | 0.70 | 2.53 | 1.51 | 0.35 | 0 | 0.01 | 0.06 | 0.29 | 0.08 | 0.01 | 0.18 | 0 | 0.18 | 0.17 |
| 3.45 | 1.36 | 0.48 | 2.21 | 1.07 | 0.31 | 0.35 | 0.05 | 0.14 | 0.41 | 0.13 | 0.05 | 0.30 | 0.12 | 0.45 | 0.47 |
| 3.55 | 1.57 | 0.38 | 1.91 | 0.75 | 0.27 | 0.51 | 0.15 | 0.22 | 0.55 | 0.24 | 0.04 | 0.39 | 0.11 | 0.55 | 0.44 |
| 3.65 | 1.77 | 0.41 | 1.64 | 0.60 | 0.28 | 0.77 | 0.25 | 0.47 | 0.66 | 0.27 | 0.12 | 0.68 | 0.24 | 0.85 | 0.52 |
| 3.75 | 1.85 | 0.34 | 1.41 | 0.48 | 0.32 | 0.89 | 0.41 | 0.70 | 0.82 | 0.36 | 0.26 | 0.87 | 0.23 | 0.90 | 0.98 |
| 3.85 | 1.84 | 0.27 | 1.22 | 0.44 | 0.31 | 1.09 | 0.57 | 1.23 | 1.20 | 0.45 | 0.41 | 1.03 | 0.37 | 1.03 | 1.16 |
| 3.95 | 1.76 | 0.30 | 1.06 | 0.37 | 0.38 | 1.78 | 0.82 | 1.57 | 1.42 | 0.60 | 0.61 | 1.34 | 0.59 | 1.41 | 0.92 |
| 4.05 | 1.72 | 0.30 | 0.94 | 0.39 | 0.38 | 1.55 | 1.14 | 1.71 | 1.41 | 0.71 | 0.75 | 1.60 | 1.21 | 1.78 | 0.90 |
| 4.15 | 1.59 | 0.27 | 0.87 | 0.35 | 0.38 | 1.75 | 1.27 | 2.13 | 1.42 | 0.86 | 0.90 | 1.75 | 1.34 | 1.82 | 0.91 |
| 4.25 | 1.49 | 0.30 | 0.77 | 0.35 | 0.46 | 1.79 | 1.48 | 2.39 | 1.30 | 0.96 | 1.00 | 1.93 | 1.51 | 1.69 | 1.08 |
| 4.35 | 1.37 | 0.35 | 0.74 | 0.37 | 0.46 | 1.44 | 1.65 | 2.54 | 1.14 | 1.05 | 1.18 | 2.03 | 1.93 | 1.83 | 0.81 |
| 4.45 | 1.27 | 0.37 | 0.69 | 0.41 | 0.54 | 1.56 | 2.00 | 2.47 | 1.39 | 1.30 | 1.55 | 1.86 | 2.22 | 1.69 | 1.00 |
| 4.55 | 1.17 | 0.39 | 0.66 | 0.41 | 0.56 | 1.23 | 2.17 | 2.57 | 1.18 | 1.22 | 1.59 | 1.97 | 2.41 | 1.61 | 0.92 |
| 4.65 | 1.06 | 0.44 | 0.63 | 0.40 | 0.59 | 1.15 | 1.99 | 2.07 | 1.28 | 1.31 | 1.65 | 1.95 | 2.20 | 1.58 | 0.94 |
| 4.75 | 1.00 | 0.48 | 0.65 | 0.52 | 0.61 | 1.13 | 1.98 | 1.98 | 1.16 | 1.32 | 1.77 | 1.97 | 1.97 | 1.44 | 0.78 |
| 4.85 | 0.92 | 0.55 | 0.63 | 0.48 | 0.67 | 1.00 | 1.99 | 2.01 | 0.99 | 1.28 | 1.76 | 1.79 | 2.20 | 1.44 | 0.75 |
| 4.95 | 0.90 | 0.60 | 0.64 | 0.57 | 0.77 | 0.98 | 1.88 | 1.77 | 1.08 | 1.41 | 1.87 | 1.94 | 1.60 | 1.58 | 0.58 |
| 5.05 | 0.89 | 0.68 | 0.67 | 0.64 | 0.79 | 1.05 | 1.79 | 1.60 | 1.04 | 1.41 | 1.62 | 1.63 | 1.69 | 1.20 | 0.73 |
| 5.15 | 0.88 | 0.71 | 0.67 | 0.69 | 0.89 | 1.15 | 1.79 | 1.68 | 0.89 | 1.37 | 1.61 | 1.74 | 1.71 | 1.47 | 0.56 |
| 5.25 | 0.86 | 0.81 | 0.70 | 0.72 | 0.99 | 0.92 | 1.73 | 1.65 | 0.83 | 1.39 | 1.54 | 1.64 | 1.53 | 1.19 | 0.54 |
| 5.35 | 0.89 | 0.87 | 0.73 | 0.80 | 0.97 | 0.81 | 1.60 | 1.41 | 0.72 | 1.40 | 1.56 | 1.53 | 1.61 | 1.07 | 0.52 |
| 5.45 | 0.90 | 0.94 | 0.74 | 0.87 | 1.04 | 0.51 | 1.44 | 1.28 | 0.60 | 1.21 | 1.50 | 1.47 | 1.34 | 0.82 | 0.76 |
| 5.55 | 0.89 | 0.98 | 0.77 | 0.96 | 1.18 | 0.62 | 1.46 | 1.25 | 0.46 | 1.27 | 1.44 | 1.34 | 1.55 | 0.83 | 0.57 |
| 5.65 | 0.89 | 1.08 | 0.82 | 1.01 | 1.15 | 0.77 | 1.43 | 1.00 | 0.63 | 1.15 | 1.35 | 1.24 | 1.04 | 0.67 | 0.62 |
| 5.75 | 0.89 | 1.14 | 0.86 | 1.04 | 1.18 | 0.62 | 1.30 | 0.96 | 0.51 | 1.24 | 1.27 | 1.21 | 1.24 | 0.73 | 0.73 |
| 5.85 | 0.87 | 1.21 | 0.93 | 1.18 | 1.21 | 0.56 | 1.23 | 0.83 | 0.50 | 1.20 | 1.29 | 1.04 | 1.13 | 0.62 | 0.63 |
| 5.95 | 0.89 | 1.27 | 1.01 | 1.25 | 1.25 | 0.37 | 1.13 | 0.63 | 0.50 | 1.15 | 1.22 | 0.97 | 0.94 | 0.60 | 0.51 |

At 1370 K:

| r (Å) | Cl–Cl | Cl–Ca | Cl–Rb | Cl–Sr | Cl–Cd | Ca–Ca | Ca–Rb | Ca–Sr | Ca–Cd | Rb–Rb | Rb–Sr | Rb–Cd | Sr–Sr | Sr–Cd | Cd–Cd |
| --- | --- | --- | --- | --- | --- | --- | --- | --- | --- | --- | --- | --- | --- | --- | --- |
| 2.05 | 0 | 0 | 0 | 0 | 0.01 | 0 | 0 | 0 | 0 | 0 | 0 | 0 | 0 | 0 | 0 |
| 2.15 | 0 | 0 | 0 | 0 | 0.37 | 0 | 0 | 0 | 0 | 0 | 0 | 0 | 0 | 0 | 0 |
| 2.25 | 0 | 0.09 | 0 | 0 | 2.65 | 0 | 0 | 0 | 0 | 0 | 0 | 0 | 0 | 0 | 0 |
| 2.35 | 0 | 0.74 | 0 | 0.01 | 6.52 | 0 | 0 | 0 | 0 | 0 | 0 | 0 | 0 | 0 | 0 |
| 2.45 | 0 | 2.89 | 0 | 0.25 | 8.33 | 0 | 0 | 0 | 0 | 0 | 0 | 0 | 0 | 0 | 0 |
| 2.55 | 0 | 5.38 | 0.02 | 1.61 | 6.71 | 0 | 0 | 0 | 0 | 0 | 0 | 0 | 0 | 0 | 0 |
| 2.65 | 0 | 6.96 | 0.14 | 3.45 | 4.36 | 0 | 0 | 0 | 0 | 0 | 0 | 0 | 0 | 0 | 0 |
| 2.75 | 0.02 | 6.50 | 0.51 | 5.44 | 2.74 | 0 | 0 | 0 | 0 | 0 | 0 | 0 | 0 | 0 | 0 |
| 2.85 | 0.04 | 4.64 | 1.11 | 5.80 | 1.53 | 0 | 0 | 0 | 0 | 0 | 0 | 0 | 0 | 0 | 0 |
| 2.95 | 0.11 | 3.38 | 1.92 | 5.20 | 1.04 | 0 | 0 | 0 | 0.03 | 0 | 0 | 0.01 | 0 | 0 | 0.06 |
| 3.05 | 0.25 | 2.23 | 2.44 | 4.22 | 0.71 | 0 | 0.01 | 0 | 0.03 | 0.01 | 0 | 0.04 | 0 | 0.03 | 0.05 |
| 3.15 | 0.51 | 1.60 | 2.71 | 2.89 | 0.56 | 0 | 0 | 0 | 0.07 | 0.04 | 0.01 | 0.04 | 0 | 0 | 0.15 |
| 3.25 | 0.76 | 1.06 | 2.54 | 2.05 | 0.41 | 0 | 0.02 | 0.02 | 0.35 | 0.08 | 0.02 | 0.09 | 0 | 0.09 | 0.19 |
| 3.35 | 1.06 | 0.80 | 2.43 | 1.48 | 0.35 | 0.22 | 0.04 | 0.04 | 0.26 | 0.11 | 0.02 | 0.20 | 0 | 0.11 | 0.17 |
| 3.45 | 1.30 | 0.60 | 2.12 | 1.09 | 0.30 | 0.17 | 0.10 | 0.08 | 0.39 | 0.16 | 0.05 | 0.26 | 0.04 | 0.12 | 0.16 |
| 3.55 | 1.51 | 0.49 | 1.86 | 0.76 | 0.33 | 0.47 | 0.12 | 0.23 | 0.64 | 0.19 | 0.14 | 0.43 | 0.04 | 0.46 | 0.70 |
| 3.65 | 1.66 | 0.39 | 1.65 | 0.66 | 0.31 | 0.74 | 0.21 | 0.48 | 0.82 | 0.35 | 0.18 | 0.73 | 0.07 | 0.86 | 0.55 |
| 3.75 | 1.79 | 0.40 | 1.35 | 0.53 | 0.35 | 1.25 | 0.42 | 0.68 | 1.31 | 0.37 | 0.26 | 0.75 | 0.31 | 0.90 | 0.83 |
| 3.85 | 1.80 | 0.30 | 1.19 | 0.51 | 0.36 | 1.22 | 0.53 | 1.09 | 1.49 | 0.58 | 0.30 | 1.05 | 0.63 | 1.11 | 1.02 |
| 3.95 | 1.74 | 0.30 | 1.04 | 0.41 | 0.37 | 1.38 | 0.81 | 1.38 | 1.25 | 0.57 | 0.48 | 1.41 | 0.88 | 1.52 | 0.75 |
| 4.05 | 1.67 | 0.32 | 0.95 | 0.34 | 0.38 | 1.94 | 1.01 | 1.94 | 1.51 | 0.73 | 0.66 | 1.50 | 1.10 | 1.43 | 0.90 |
| 4.15 | 1.56 | 0.29 | 0.87 | 0.35 | 0.38 | 2.27 | 1.28 | 2.17 | 1.36 | 0.79 | 0.92 | 1.68 | 1.59 | 1.49 | 1.02 |
| 4.25 | 1.48 | 0.40 | 0.82 | 0.34 | 0.42 | 1.65 | 1.43 | 1.96 | 1.30 | 0.92 | 1.18 | 1.85 | 1.52 | 1.57 | 0.97 |
| 4.35 | 1.38 | 0.39 | 0.79 | 0.38 | 0.46 | 2.43 | 1.46 | 2.40 | 1.46 | 1.03 | 1.30 | 1.92 | 1.76 | 1.76 | 0.80 |
| 4.45 | 1.27 | 0.41 | 0.76 | 0.39 | 0.52 | 2.08 | 1.59 | 2.46 | 1.37 | 1.13 | 1.52 | 1.76 | 1.83 | 1.51 | 0.84 |
| 4.55 | 1.16 | 0.46 | 0.71 | 0.44 | 0.47 | 1.65 | 1.76 | 2.09 | 1.49 | 1.15 | 1.49 | 1.88 | 1.87 | 1.47 | 0.92 |
| 4.65 | 1.11 | 0.50 | 0.69 | 0.43 | 0.56 | 1.60 | 1.84 | 2.17 | 1.25 | 1.30 | 1.88 | 1.82 | 1.77 | 1.58 | 0.86 |
| 4.75 | 1.03 | 0.50 | 0.65 | 0.51 | 0.61 | 1.61 | 1.65 | 1.82 | 1.19 | 1.22 | 1.71 | 1.86 | 1.67 | 1.66 | 0.98 |
| 4.85 | 1.00 | 0.59 | 0.67 | 0.51 | 0.70 | 1.64 | 1.71 | 1.84 | 1.01 | 1.34 | 1.88 | 1.75 | 1.92 | 1.44 | 0.81 |
| 4.95 | 0.93 | 0.59 | 0.67 | 0.55 | 0.78 | 1.40 | 1.90 | 1.91 | 1.17 | 1.41 | 1.85 | 1.71 | 1.64 | 1.45 | 1.02 |
| 5.05 | 0.95 | 0.72 | 0.70 | 0.64 | 0.79 | 1.40 | 1.63 | 1.71 | 1.03 | 1.32 | 1.74 | 1.67 | 1.65 | 1.24 | 0.92 |
| 5.15 | 0.93 | 0.73 | 0.68 | 0.59 | 0.83 | 1.14 | 1.73 | 1.53 | 0.82 | 1.35 | 1.71 | 1.64 | 1.23 | 1.11 | 0.81 |
| 5.25 | 0.88 | 0.82 | 0.72 | 0.71 | 0.92 | 1.26 | 1.65 | 1.44 | 0.66 | 1.28 | 1.60 | 1.61 | 1.49 | 1.09 | 0.48 |
| 5.35 | 0.89 | 0.87 | 0.74 | 0.78 | 0.97 | 1.13 | 1.70 | 1.21 | 0.78 | 1.26 | 1.68 | 1.56 | 1.35 | 1.01 | 0.70 |
| 5.45 | 0.91 | 0.96 | 0.77 | 0.86 | 1.05 | 1.22 | 1.56 | 1.28 | 0.53 | 1.26 | 1.66 | 1.48 | 1.42 | 0.82 | 0.61 |
| 5.55 | 0.89 | 1.01 | 0.78 | 0.92 | 1.02 | 0.81 | 1.46 | 1.07 | 0.57 | 1.37 | 1.50 | 1.34 | 1.11 | 0.66 | 0.48 |
| 5.65 | 0.89 | 1.11 | 0.83 | 0.94 | 1.13 | 0.78 | 1.43 | 1.08 | 0.51 | 1.21 | 1.37 | 1.22 | 1.09 | 0.69 | 0.86 |
| 5.75 | 0.86 | 1.10 | 0.90 | 1.05 | 1.13 | 0.67 | 1.29 | 0.84 | 0.48 | 1.28 | 1.40 | 1.20 | 1.09 | 0.67 | 0.64 |
| 5.85 | 0.86 | 1.23 | 0.90 | 1.15 | 1.17 | 0.61 | 1.16 | 0.79 | 0.51 | 1.12 | 1.35 | 1.09 | 0.86 | 0.59 | 0.59 |
| 5.95 | 0.88 | 1.31 | 0.99 | 1.17 | 1.22 | 0.49 | 1.16 | 0.65 | 0.51 | 1.11 | 1.24 | 1.05 | 0.79 | 0.52 | 0.70 |

At 1540 K:

| r (Å) | Cl–Cl | Cl–Ca | Cl–Rb | Cl–Sr | Cl–Cd | Ca–Ca | Ca–Rb | Ca–Sr | Ca–Cd | Rb–Rb | Rb–Sr | Rb–Cd | Sr–Sr | Sr–Cd | Cd–Cd |
| --- | --- | --- | --- | --- | --- | --- | --- | --- | --- | --- | --- | --- | --- | --- | --- |
| 2.05 | 0 | 0 | 0 | 0 | 0.01 | 0 | 0 | 0 | 0 | 0 | 0 | 0 | 0 | 0 | 0 |
| 2.15 | 0 | 0.02 | 0 | 0 | 0.46 | 0 | 0 | 0 | 0 | 0 | 0 | 0 | 0 | 0 | 0 |
| 2.25 | 0 | 0.16 | 0 | 0 | 3.01 | 0 | 0 | 0 | 0 | 0 | 0 | 0 | 0 | 0 | 0 |
| 2.35 | 0 | 1.00 | 0 | 0.02 | 6.58 | 0 | 0 | 0 | 0 | 0 | 0 | 0 | 0 | 0 | 0 |
| 2.45 | 0 | 3.61 | 0 | 0.42 | 8.27 | 0 | 0 | 0 | 0 | 0 | 0 | 0 | 0 | 0 | 0 |
| 2.55 | 0 | 5.88 | 0.04 | 1.68 | 6.53 | 0 | 0 | 0 | 0 | 0 | 0 | 0 | 0 | 0 | 0 |
| 2.65 | 0 | 6.37 | 0.25 | 4.02 | 4.38 | 0 | 0 | 0 | 0 | 0 | 0 | 0 | 0 | 0 | 0 |
| 2.75 | 0.03 | 5.96 | 0.65 | 5.64 | 2.60 | 0 | 0 | 0 | 0.03 | 0 | 0 | 0 | 0 | 0 | 0 |
| 2.85 | 0.06 | 4.67 | 1.34 | 5.56 | 1.67 | 0 | 0 | 0 | 0 | 0 | 0 | 0.01 | 0 | 0 | 0 |
| 2.95 | 0.16 | 3.27 | 1.92 | 4.74 | 1.13 | 0 | 0.02 | 0 | 0 | 0.01 | 0 | 0.01 | 0 | 0 | 0.12 |
| 3.05 | 0.33 | 2.12 | 2.41 | 3.98 | 0.77 | 0 | 0.01 | 0 | 0.05 | 0.08 | 0.01 | 0.01 | 0 | 0.03 | 0 |
| 3.15 | 0.54 | 1.45 | 2.68 | 2.86 | 0.57 | 0.05 | 0.02 | 0 | 0.08 | 0.06 | 0.03 | 0.07 | 0 | 0.03 | 0.26 |
| 3.25 | 0.82 | 1.01 | 2.48 | 1.93 | 0.46 | 0.19 | 0.05 | 0.02 | 0.19 | 0.11 | 0.05 | 0.14 | 0 | 0.12 | 0.24 |
| 3.35 | 1.05 | 0.78 | 2.28 | 1.53 | 0.42 | 0.04 | 0.05 | 0.07 | 0.18 | 0.10 | 0.04 | 0.27 | 0.04 | 0.29 | 0.68 |
| 3.45 | 1.28 | 0.60 | 2.02 | 1.01 | 0.43 | 0.30 | 0.06 | 0.21 | 0.42 | 0.19 | 0.07 | 0.35 | 0 | 0.13 | 0.42 |
| 3.55 | 1.45 | 0.50 | 1.80 | 0.81 | 0.31 | 0.40 | 0.20 | 0.42 | 0.62 | 0.32 | 0.13 | 0.59 | 0.04 | 0.52 | 1.04 |
| 3.65 | 1.60 | 0.45 | 1.59 | 0.69 | 0.35 | 0.53 | 0.35 | 0.45 | 0.76 | 0.27 | 0.25 | 0.76 | 0 | 0.81 | 1.36 |
| 3.75 | 1.69 | 0.40 | 1.36 | 0.59 | 0.35 | 0.96 | 0.41 | 0.73 | 0.77 | 0.47 | 0.35 | 0.96 | 0.46 | 0.78 | 0.79 |
| 3.85 | 1.73 | 0.36 | 1.16 | 0.53 | 0.33 | 1.09 | 0.62 | 0.80 | 1.00 | 0.51 | 0.47 | 1.06 | 0.65 | 0.85 | 1.05 |
| 3.95 | 1.70 | 0.38 | 1.05 | 0.50 | 0.40 | 1.71 | 0.76 | 1.47 | 1.03 | 0.59 | 0.65 | 1.19 | 0.61 | 1.42 | 0.94 |
| 4.05 | 1.61 | 0.41 | 0.92 | 0.40 | 0.37 | 1.51 | 0.95 | 1.72 | 1.21 | 0.73 | 0.72 | 1.59 | 1.05 | 1.17 | 1.17 |
| 4.15 | 1.60 | 0.37 | 0.88 | 0.45 | 0.40 | 2.10 | 1.13 | 1.83 | 1.20 | 0.83 | 1.06 | 1.66 | 1.00 | 1.46 | 1.35 |
| 4.25 | 1.46 | 0.37 | 0.83 | 0.42 | 0.40 | 1.89 | 1.43 | 2.11 | 1.21 | 0.90 | 1.02 | 1.70 | 1.26 | 1.47 | 1.03 |
| 4.35 | 1.38 | 0.34 | 0.78 | 0.42 | 0.43 | 2.08 | 1.49 | 2.21 | 1.24 | 0.89 | 1.37 | 1.55 | 1.22 | 1.50 | 1.15 |
| 4.45 | 1.27 | 0.42 | 0.74 | 0.41 | 0.55 | 2.06 | 1.69 | 2.32 | 1.46 | 1.04 | 1.44 | 1.78 | 1.45 | 1.67 | 1.48 |
| 4.55 | 1.18 | 0.43 | 0.74 | 0.38 | 0.54 | 1.58 | 1.80 | 2.29 | 1.24 | 1.18 | 1.56 | 1.85 | 1.51 | 1.76 | 1.05 |
| 4.65 | 1.14 | 0.50 | 0.70 | 0.46 | 0.58 | 1.75 | 1.84 | 2.14 | 1.07 | 1.18 | 1.73 | 1.76 | 1.79 | 1.56 | 1.05 |
| 4.75 | 1.06 | 0.50 | 0.71 | 0.50 | 0.62 | 1.43 | 1.79 | 2.37 | 1.09 | 1.18 | 1.74 | 1.69 | 1.90 | 1.23 | 0.83 |
| 4.85 | 1.02 | 0.61 | 0.71 | 0.51 | 0.73 | 1.56 | 1.73 | 2.18 | 1.04 | 1.15 | 1.77 | 1.82 | 1.63 | 1.32 | 1.14 |
| 4.95 | 0.97 | 0.67 | 0.73 | 0.54 | 0.73 | 1.50 | 1.60 | 2.02 | 1.10 | 1.39 | 1.72 | 1.72 | 1.83 | 1.17 | 0.86 |
| 5.05 | 0.95 | 0.67 | 0.66 | 0.65 | 0.82 | 1.36 | 1.76 | 1.66 | 0.98 | 1.37 | 1.81 | 1.73 | 1.42 | 1.35 | 0.81 |
| 5.15 | 0.92 | 0.76 | 0.71 | 0.69 | 0.83 | 1.56 | 1.71 | 1.74 | 0.67 | 1.33 | 1.45 | 1.75 | 1.46 | 1.05 | 0.67 |
| 5.25 | 0.94 | 0.84 | 0.71 | 0.76 | 0.90 | 1.08 | 1.54 | 1.62 | 0.81 | 1.19 | 1.77 | 1.50 | 1.22 | 1.22 | 0.93 |
| 5.35 | 0.92 | 0.89 | 0.75 | 0.79 | 0.99 | 1.09 | 1.50 | 1.60 | 0.66 | 1.30 | 1.63 | 1.47 | 1.07 | 0.75 | 0.78 |
| 5.45 | 0.90 | 0.95 | 0.76 | 0.79 | 1.02 | 0.93 | 1.40 | 1.47 | 0.71 | 1.22 | 1.58 | 1.33 | 1.26 | 0.98 | 0.78 |
| 5.55 | 0.90 | 1.06 | 0.82 | 0.91 | 1.08 | 1.06 | 1.45 | 1.37 | 0.64 | 1.28 | 1.40 | 1.34 | 1.15 | 0.81 | 0.52 |
| 5.65 | 0.88 | 1.05 | 0.84 | 0.98 | 1.10 | 0.63 | 1.33 | 1.14 | 0.52 | 1.18 | 1.48 | 1.22 | 1.01 | 0.72 | 0.72 |
| 5.75 | 0.89 | 1.12 | 0.87 | 1.03 | 1.17 | 0.64 | 1.30 | 0.99 | 0.53 | 1.27 | 1.40 | 1.26 | 0.85 | 0.75 | 0.84 |
| 5.85 | 0.87 | 1.19 | 0.94 | 1.10 | 1.20 | 0.75 | 1.13 | 0.95 | 0.52 | 1.19 | 1.29 | 1.01 | 0.82 | 0.76 | 0.83 |
| 5.95 | 0.87 | 1.21 | 1.00 | 1.14 | 1.16 | 0.44 | 1.17 | 0.76 | 0.54 | 1.15 | 1.23 | 0.95 | 0.90 | 0.58 | 0.74 |

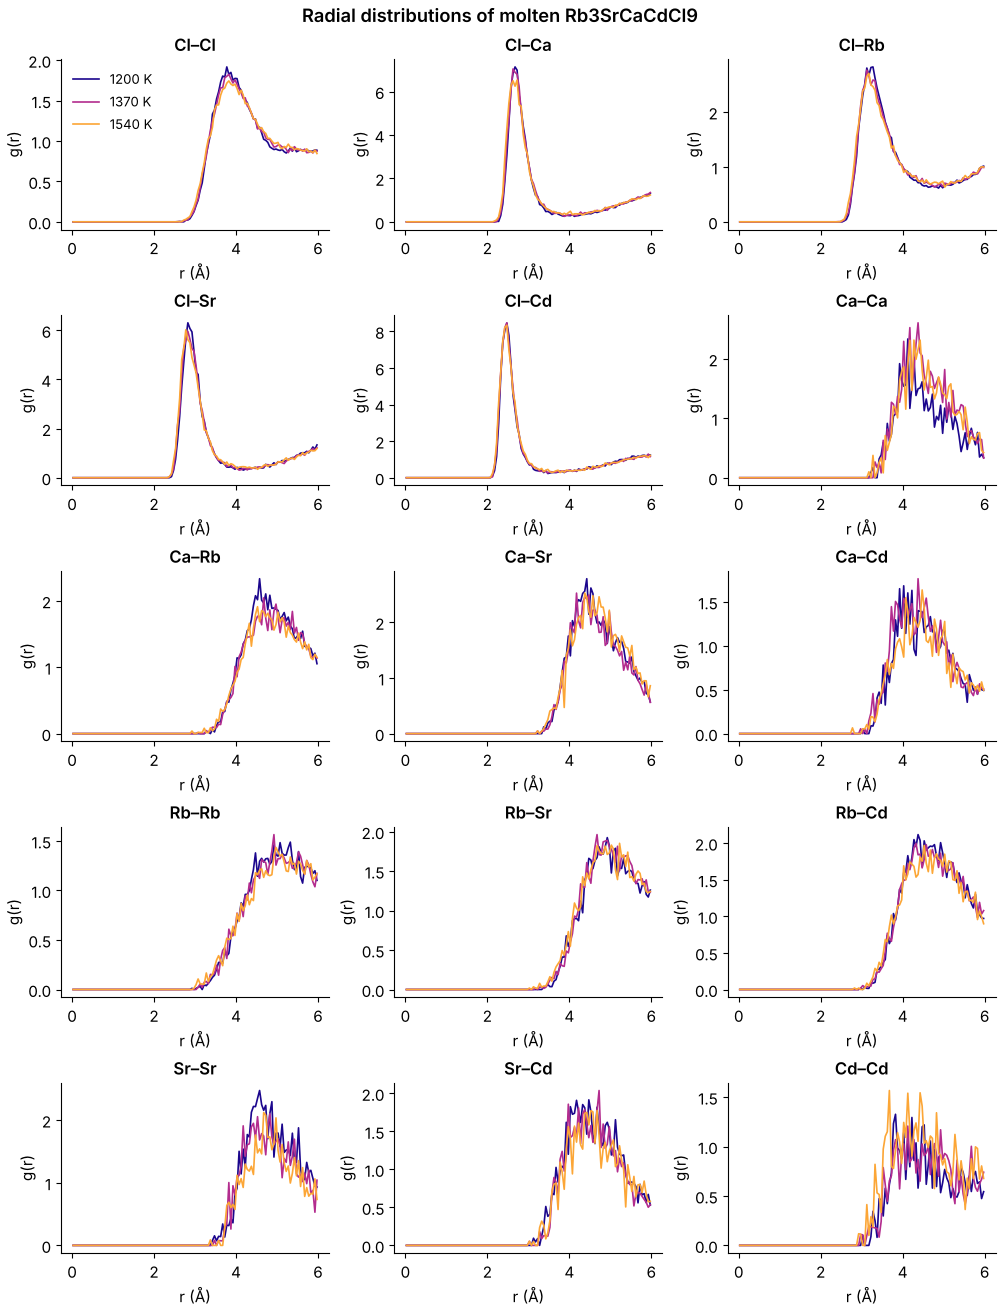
The radial distribution of each pair of elements in molten Rb3SrCaCdCl9, at 1200, 1370 and 1540 K.

The number of neighbours is the integral of 4πr²ρ g(r) out to the minimum after the first peak, on the finer steps. A peak under 0.8 doesn't count, and a pair is left out unless g(r), smoothed, then falls to under 1 and under 0.6 of the peak within the range gathered.

| T (K) | Pair | Peak (Å) | Height | Minimum (Å) | Of the second round the first | Of the first round the second |
| --- | --- | --- | --- | --- | --- | --- |
| 1200 | Cl–Cl | 3.78 | 1.9 | 5.25 | 9.04 | 9.04 |
| 1370 | Cl–Cl | 3.83 | 1.8 | 5.85 | 11.56 | 11.56 |
| 1200 | Cl–Ca | 2.68 | 7.1 | 4.15 | 0.66 | 5.90 |
| 1370 | Cl–Ca | 2.62 | 7.0 | 3.95 | 0.62 | 5.61 |
| 1540 | Cl–Ca | 2.73 | 6.5 | 4.35 | 0.65 | 5.89 |
| 1200 | Cl–Rb | 3.28 | 2.8 | 4.90 | 2.50 | 7.50 |
| 1370 | Cl–Rb | 3.12 | 2.8 | 4.80 | 2.28 | 6.84 |
| 1540 | Cl–Rb | 3.18 | 2.7 | 5.05 | 2.46 | 7.38 |
| 1200 | Cl–Sr | 2.83 | 6.3 | 4.20 | 0.72 | 6.44 |
| 1370 | Cl–Sr | 2.83 | 6.0 | 4.15 | 0.68 | 6.10 |
| 1540 | Cl–Sr | 2.78 | 6.0 | 4.55 | 0.72 | 6.52 |
| 1200 | Cl–Cd | 2.48 | 8.4 | 3.60 | 0.50 | 4.54 |
| 1370 | Cl–Cd | 2.48 | 8.5 | 3.50 | 0.49 | 4.38 |
| 1540 | Cl–Cd | 2.48 | 8.3 | 3.60 | 0.49 | 4.41 |
| 1200 | Ca–Cd | 4.03 | 1.7 | 5.85 | 1.05 | 1.05 |
| 1370 | Ca–Cd | 4.03 | 1.5 | 5.75 | 1.01 | 1.01 |
| 1540 | Sr–Sr | 4.67 | 2.1 | 5.80 | 1.18 | 1.18 |
| 1200 | Cd–Cd | 3.83 | 1.3 | 5.30 | 0.62 | 0.62 |
| 1370 | Cd–Cd | 4.12 | 1.2 | 5.55 | 0.71 | 0.71 |

### Diffusion

The mean squared displacement of Cl, in Å²:

| Time (ps) | 1200 K | 1370 K | 1540 K |
| --- | --- | --- | --- |
| 0.1 | 0.50 | 0.58 | 0.66 |
| 0.2 | 1.07 | 1.27 | 1.49 |
| 0.3 | 1.52 | 1.86 | 2.22 |
| 0.4 | 1.96 | 2.43 | 2.94 |
| 0.7 | 3.12 | 4.00 | 4.98 |
| 1.2 | 4.81 | 6.40 | 8.17 |
| 1.9 | 6.98 | 9.55 | 12.44 |
| 3.1 | 10.47 | 14.52 | 19.49 |
| 5.0 | 15.86 | 22.16 | 30.32 |
| 7.5 | 23.25 | 32.62 | 44.99 |
| 10.0 | 30.50 | 42.91 | 59.18 |
| 12.5 | 37.45 | 53.33 | 73.34 |
| 15.0 | 44.44 | 63.56 | 87.78 |
| 17.5 | 52.12 | 73.53 | 101.38 |
| 20.0 | 58.42 | 83.95 | 116.00 |

The mean squared displacement of Ca, in Å²:

| Time (ps) | 1200 K | 1370 K | 1540 K |
| --- | --- | --- | --- |
| 0.1 | 0.35 | 0.39 | 0.44 |
| 0.2 | 0.68 | 0.78 | 0.92 |
| 0.3 | 0.95 | 1.10 | 1.35 |
| 0.4 | 1.22 | 1.43 | 1.78 |
| 0.7 | 1.94 | 2.37 | 3.02 |
| 1.2 | 3.00 | 3.91 | 4.91 |
| 1.9 | 4.39 | 5.99 | 7.39 |
| 3.1 | 6.57 | 9.09 | 11.53 |
| 5.0 | 10.16 | 14.29 | 18.22 |
| 7.5 | 15.19 | 21.68 | 26.89 |
| 10.0 | 20.30 | 29.09 | 34.56 |
| 12.5 | 24.82 | 35.84 | 40.30 |
| 15.0 | 29.01 | 42.71 | 45.86 |
| 17.5 | 33.41 | 49.14 | 53.78 |
| 20.0 | 38.78 | 54.20 | 60.72 |

The mean squared displacement of Rb, in Å²:

| Time (ps) | 1200 K | 1370 K | 1540 K |
| --- | --- | --- | --- |
| 0.1 | 0.30 | 0.34 | 0.39 |
| 0.2 | 0.92 | 1.07 | 1.23 |
| 0.3 | 1.57 | 1.87 | 2.17 |
| 0.4 | 2.13 | 2.60 | 3.06 |
| 0.7 | 3.46 | 4.46 | 5.42 |
| 1.2 | 5.33 | 7.20 | 9.03 |
| 1.9 | 7.70 | 10.81 | 13.95 |
| 3.1 | 11.52 | 16.78 | 22.38 |
| 5.0 | 17.82 | 26.04 | 35.57 |
| 7.5 | 26.24 | 39.05 | 52.61 |
| 10.0 | 33.88 | 52.46 | 69.45 |
| 12.5 | 41.59 | 65.75 | 86.75 |
| 15.0 | 49.56 | 79.27 | 104.98 |
| 17.5 | 57.46 | 93.63 | 121.35 |
| 20.0 | 66.67 | 106.83 | 138.24 |

The mean squared displacement of Sr, in Å²:

| Time (ps) | 1200 K | 1370 K | 1540 K |
| --- | --- | --- | --- |
| 0.1 | 0.23 | 0.26 | 0.30 |
| 0.2 | 0.57 | 0.65 | 0.77 |
| 0.3 | 0.86 | 1.01 | 1.20 |
| 0.4 | 1.11 | 1.33 | 1.61 |
| 0.7 | 1.82 | 2.25 | 2.83 |
| 1.2 | 2.84 | 3.69 | 4.85 |
| 1.9 | 4.12 | 5.60 | 7.63 |
| 3.1 | 6.24 | 8.69 | 12.47 |
| 5.0 | 9.32 | 13.68 | 20.01 |
| 7.5 | 13.35 | 20.34 | 30.61 |
| 10.0 | 16.88 | 27.27 | 41.46 |
| 12.5 | 20.60 | 34.51 | 52.23 |
| 15.0 | 24.54 | 43.16 | 61.84 |
| 17.5 | 28.69 | 50.87 | 70.19 |
| 20.0 | 32.35 | 57.22 | 79.82 |

The mean squared displacement of Cd, in Å²:

| Time (ps) | 1200 K | 1370 K | 1540 K |
| --- | --- | --- | --- |
| 0.1 | 0.19 | 0.22 | 0.25 |
| 0.2 | 0.56 | 0.64 | 0.75 |
| 0.3 | 0.93 | 1.07 | 1.26 |
| 0.4 | 1.27 | 1.49 | 1.77 |
| 0.7 | 2.17 | 2.68 | 3.32 |
| 1.2 | 3.39 | 4.43 | 5.80 |
| 1.9 | 4.93 | 6.55 | 9.08 |
| 3.1 | 7.74 | 9.81 | 14.11 |
| 5.0 | 12.01 | 14.76 | 22.23 |
| 7.5 | 17.25 | 21.49 | 34.06 |
| 10.0 | 22.24 | 27.81 | 45.32 |
| 12.5 | 26.86 | 34.35 | 57.47 |
| 15.0 | 31.95 | 40.37 | 69.38 |
| 17.5 | 36.88 | 49.42 | 83.08 |
| 20.0 | 41.18 | 55.99 | 94.81 |

D is a sixth of the slope between a tenth and four tenths of the run, with an error from resampling the atoms. The table has it in 10⁻⁵ cm²/s, which is a tenth of an Å²/ps.

| Element | 1200 K | 1370 K | 1540 K |
| --- | --- | --- | --- |
| Cl | 4.73 ± 0.24 | 6.83 ± 0.37 | 9.46 ± 0.51 |
| Ca | 3.11 ± 0.51 | 4.47 ± 0.79 | 4.57 ± 0.59 |
| Rb | 5.33 ± 0.53 | 8.98 ± 0.94 | 11.42 ± 0.90 |
| Sr | 2.55 ± 0.39 | 4.93 ± 0.62 | 6.62 ± 0.69 |
| Cd | 3.24 ± 0.67 | 4.56 ± 0.45 | 8.07 ± 1.12 |

### Ionic conductivity

If the ions moved independently with their nominal charges, σ would be Σ N q² D / (V kT), which is 16.02 S/cm when q is in e, D in Å²/ps, V in Å³ and kT in eV. At 1200 K that is 16.02 × (144 × 1² × 0.4734 + 16 × 2² × 0.3111 + 48 × 1² × 0.5335 + 16 × 2² × 0.2551 + 16 × 2² × 0.3241)/(9440 × 0.1034) = 2.47 S/cm. Ions that are bound in a complex move together and carry less. So the second value uses the growth of the squared total dipole, Σ q r, between 1 and 3 ps, in the place of 6 t Σ N q² D. Its error is from five blocks.

| T (K) | Independent (S/cm) | Dipole's growth over 6 t V (e²/Å ps) | Together (S/cm) |
| --- | --- | --- | --- |
| 1200 | 2.47 ± 0.12 | 9.41e-3 ± 1.25e-3 | 1.46 ± 0.19 |
| 1370 | 3.14 ± 0.13 | 1.19e-2 ± 2.97e-4 | 1.61 ± 0.04 |
| 1540 | 3.69 ± 0.15 | 1.03e-2 ± 4.62e-3 | 1.24 ± 0.56 |

### Viscosity

The viscosity is V/kT times the integral of a shear stress's correlation with itself. Five independent shear stresses were followed, each in two halves of the run, and the error is the standard error of those ten. The table has the integral in mPa s against its upper limit.

| Limit (ps) | 1200 K | 1370 K | 1540 K |
| --- | --- | --- | --- |
| 0.2 | 0.79 ± 0.08 | 0.59 ± 0.02 | 0.52 ± 0.03 |
| 0.4 | 1.02 ± 0.12 | 0.67 ± 0.03 | 0.62 ± 0.05 |
| 0.6 | 1.16 ± 0.15 | 0.71 ± 0.04 | 0.66 ± 0.07 |
| 0.8 | 1.26 ± 0.17 | 0.75 ± 0.05 | 0.68 ± 0.08 |
| 1.0 | 1.37 ± 0.19 | 0.77 ± 0.06 | 0.70 ± 0.10 |
| 1.2 | 1.45 ± 0.20 | 0.78 ± 0.07 | 0.71 ± 0.12 |
| 1.4 | 1.53 ± 0.22 | 0.78 ± 0.08 | 0.72 ± 0.12 |
| 1.6 | 1.56 ± 0.26 | 0.79 ± 0.08 | 0.75 ± 0.13 |
| 1.8 | 1.57 ± 0.27 | 0.79 ± 0.10 | 0.77 ± 0.12 |
| 2.0 | 1.66 ± 0.29 | 0.76 ± 0.13 | 0.78 ± 0.12 |
| 2.2 | 1.76 ± 0.33 | 0.70 ± 0.14 | 0.80 ± 0.12 |
| 2.4 | 1.86 ± 0.36 | 0.68 ± 0.14 | 0.80 ± 0.12 |
| 2.6 | 2.01 ± 0.40 | 0.66 ± 0.14 | 0.80 ± 0.13 |
| 2.8 | 2.10 ± 0.44 | 0.66 ± 0.15 | 0.80 ± 0.14 |
| 3.0 | 2.21 ± 0.48 | 0.62 ± 0.16 | 0.82 ± 0.15 |
| 3.2 | 2.29 ± 0.51 | 0.60 ± 0.16 | 0.78 ± 0.16 |
| 3.4 | 2.40 ± 0.52 | 0.57 ± 0.18 | 0.76 ± 0.15 |
| 3.6 | 2.51 ± 0.54 | 0.57 ± 0.20 | 0.78 ± 0.14 |
| 3.8 | 2.61 ± 0.56 | 0.58 ± 0.21 | 0.78 ± 0.14 |
| 4.0 | 2.72 ± 0.57 | 0.59 ± 0.21 | 0.80 ± 0.14 |

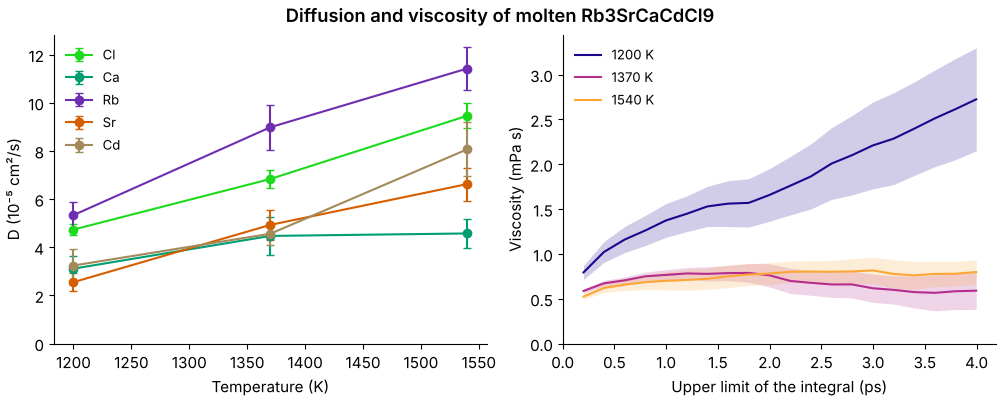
Each element's diffusion coefficient in molten Rb3SrCaCdCl9 against temperature (left), and the Green–Kubo integral of its shear stress with its standard error (right). Its noise grows with the limit, so a viscosity is read from the first stretch that rises by under 15%, if there is one, and leaves out any later drift.

Noise grows with the limit, so the value taken is the mean over the first stretch, from 0.6, 1, 1.4 or 2 ps to twice that, in which the integral rises by under 15%. Half that stretch's change is added to its error in quadrature. Failing such a stretch the last is used, and gives only a lower limit if the rise is larger than the error. At 1200 K it is over 2.19 ± 0.70 mPa s, from 2 to 4 ps. At 1370 K it is 0.75 ± 0.06 mPa s, from 0.6 to 1.2 ps. At 1540 K it is 0.69 ± 0.10 mPa s, from 0.6 to 1.2 ps.

